# Simulated properties of Sn4B6Pb5O18, polymorph F1

The nominal charges in Sn4B6Pb5O18 are Sn +2, B +3, Pb +2 and O -2. A structure search gave the polymorphs and their orderings their names. “The learned potential” is the interatomic potential of that search. Our DFT code, like VASP, is a plane-wave DFT code. These logs supplement a report on the compound, whose other calculations supply the inputs that aren't derived here.

F1-3, an ordering of polymorph F1, as relaxed in r²SCAN+rVV10 with no U, in fractional coordinates:
P1; a 8.226, b 8.722, c 8.724, α 60.0, β 90.0, γ 90.0
Sn 0.769 0.320 0.340
Sn 0.769 0.008 0.005
Sn 0.769 0.672 0.654
Sn 0.077 0.333 0.666
B 0.661 0.667 0.999
B 0.234 0.660 0.663
B 0.619 0.333 0.666
B 0.234 0.329 0.343
B 0.616 0.000 0.333
B 0.233 0.009 0.994
Pb 0.087 0.999 0.334
Pb 0.427 0.660 0.330
Pb 0.085 0.667 0.000
Pb 0.427 0.343 0.994
Pb 0.428 0.996 0.676
O 0.615 0.929 0.223
O 0.245 0.761 0.482
O 0.245 0.148 0.423
O 0.616 0.181 0.262
O 0.658 0.561 0.180
O 0.220 0.412 0.442
O 0.657 0.591 0.894
O 0.243 0.432 0.162
O 0.243 0.828 0.073
O 0.660 0.848 0.924
O 0.611 0.211 0.844
O 0.244 0.090 0.094
O 0.613 0.277 0.544
O 0.220 0.109 0.812
O 0.219 0.479 0.745
O 0.613 0.511 0.610
O 0.616 0.890 0.514
O 0.244 0.739 0.766
Sn has 3 O at 2.06–2.09 Å; B has 3 O at 1.37–1.38 Å; Pb has 3 or 6 O at 2.23–2.68 Å.
By those neighbours, no two Sn share an anion; no two B share an anion; the Pb polyhedra share corners with one another and form sheets. All the bonds between cations and anions together form sheets.

F1-7, an ordering of polymorph F1, as relaxed in r²SCAN+rVV10 with no U, in fractional coordinates:
P1; a 8.205, b 8.722, c 8.728, α 60.2, β 89.7, γ 89.8
Sn 0.777 0.330 0.330
Sn 0.087 0.001 0.339
Sn 0.772 0.996 0.004
Sn 0.090 0.337 0.664
B 0.636 0.663 0.007
B 0.229 0.670 0.660
B 0.638 0.327 0.664
B 0.246 0.327 0.339
B 0.617 0.007 0.328
B 0.221 0.006 0.004
Pb 0.431 0.666 0.333
Pb 0.087 0.660 0.006
Pb 0.433 0.334 0.995
Pb 0.775 0.671 0.660
Pb 0.430 0.999 0.672
O 0.616 0.938 0.215
O 0.225 0.771 0.479
O 0.242 0.146 0.407
O 0.622 0.187 0.258
O 0.644 0.563 0.189
O 0.245 0.394 0.453
O 0.627 0.584 0.906
O 0.261 0.440 0.161
O 0.234 0.826 0.077
O 0.633 0.845 0.929
O 0.637 0.220 0.845
O 0.219 0.082 0.109
O 0.642 0.253 0.557
O 0.223 0.112 0.823
O 0.228 0.488 0.740
O 0.622 0.507 0.592
O 0.603 0.895 0.507
O 0.237 0.749 0.762
Sn has 3 O at 2.06–2.09 Å; B has 3 O at 1.37–1.38 Å; Pb has 3 or 6 O at 2.20–2.61 Å.
By those neighbours, no two Sn share an anion; no two B share an anion; the Pb polyhedra share corners with one another and form chains. All the bonds between cations and anions together form sheets.

F1-1, one ordering of polymorph F1, as relaxed in r²SCAN+rVV10 with no U, in fractional coordinates:
P3; a 8.726, b 8.726, c 8.253, α 90.0, β 90.0, γ 120.0
Sn 1a 0.000 0.000 0.784
Sn 3d 0.339 0.326 0.094
B 3d 0.676 0.004 0.628
B 1c 0.667 0.333 0.246
B 1a 0.000 0.000 0.244
B 1b 0.333 0.667 0.202
Pb 3d 0.663 0.673 0.435
Pb 1b 0.333 0.667 0.775
Pb 1c 0.667 0.333 0.774
O 3d 0.406 0.505 0.618
O 3d 0.557 0.405 0.247
O 3d 0.178 0.122 0.250
O 3d 0.146 0.224 0.642
O 3d 0.757 0.185 0.618
O 3d 0.514 0.772 0.205
Sn has 3 O at 2.06–2.09 Å; B has 3 O at 1.37–1.38 Å; Pb has 3 or 6 O at 2.23–2.68 Å.
By those neighbours, no two Sn share an anion; no two B share an anion; the Pb polyhedra share corners with one another and form sheets. All the bonds between cations and anions together form sheets.

A calculation below may use another cell or other axes, or relax the structure again.

## Charges and bonding of Sn4B6Pb5O18 in polymorph F1

Values are weighted means over 2 orderings of this polymorph, ordering F1-3 (P1) (69%) and ordering F1-7 (P1) (16%), which together stand for 85% of its weight at 300 K. Each one's share includes the orderings that it stands for, which have no DFT of their own.

Bader's analysis divides space at the surfaces across which the electron density has no gradient, so that each nucleus has a basin. The basins were found in the density of all electrons, rebuilt from the projector-augmented waves, with the weights of Yu and Trinkle in critic2. The smooth valence density was then added up in them, since a grid can't resolve the cusps at the nuclei.

### Ordering F1-3 (P1)

The cell has 33 atoms, and these vectors in Å, which fix the axes x, y and z and all fractional coordinates: a₁ = (8.2262, -0.0038, 0.0032); a₂ = (0.0041, 8.7239, -0.0004); a₃ = (0.0045, 4.3597, 7.5543). The density is that of r²SCAN+rVV10 in VASP at 600 eV, on a 2×3×3 mesh of k-points, and is tabulated on a grid of 120×128×128 points.

```
       N       E                     dE             d eps       ncg     rms          rms(c)
DAV:   1    -0.586368445604E+03   -0.58637E+03   -0.67847E+00  5848   0.344E+01    0.244E+00
DAV:   2    -0.586425053979E+03   -0.56608E-01   -0.82620E-01  6480   0.949E+00    0.125E+00
DAV:   3    -0.586442407745E+03   -0.17354E-01   -0.15827E-01  6464   0.624E+00    0.483E-01
DAV:   4    -0.586448191572E+03   -0.57838E-02   -0.41636E-02  6464   0.178E+00    0.433E-01
DAV:   5    -0.586449181785E+03   -0.99021E-03   -0.69867E-03  6480   0.788E-01    0.280E-01
DAV:   6    -0.586448959737E+03    0.22205E-03   -0.37149E-03  6392   0.100E+00    0.504E-02
DAV:   7    -0.586448968354E+03   -0.86176E-05   -0.82526E-04  5976   0.279E-01    0.209E-02
DAV:   8    -0.586448886751E+03    0.81603E-04   -0.18497E-04  4320   0.144E-01    0.157E-02
DAV:   9    -0.586448845161E+03    0.41590E-04   -0.61983E-05  3536   0.109E-01    0.318E-03
DAV:  10    -0.586448843500E+03    0.16608E-05   -0.17311E-05  2976   0.793E-02
   1 F= -.58644884E+03 E0= -.58644884E+03  d E =-.167926-110
```

This is critic2's table, with the atoms in order of atomic number. Volumes are in bohr³, each of 0.14818 Å³. The last column has the valence electrons in each basin, and the columns cp, ncp and mult, which label the sites, aren't used. Nor are Pop and Lap, the sums of the whole density and its Laplacian, which the cusps spoil.

```
* Integrated atomic properties
# Integrable properties 1 to 4
# Id   cp   ncp   Name  Z   mult     Volume            Pop             Lap          electrons
  1    1    1      B    5   --   1.19139081E+01  2.61515161E+00 -2.30228424E-01  6.24753769E-01
  2    2    2      B    5   --   1.19442982E+01  2.62064485E+00 -1.83718928E-03  6.26387779E-01
  3    3    3      B    5   --   1.19723229E+01  2.61373317E+00  6.79942915E-02  6.20816315E-01
  4    4    4      B    5   --   1.19377285E+01  2.64077673E+00  6.43880532E-01  6.25469675E-01
  5    5    5      B    5   --   1.21003103E+01  2.62007061E+00  1.67575242E-02  6.24212385E-01
  6    6    6      B    5   --   1.19377240E+01  2.62317442E+00  2.99422323E-01  6.25628584E-01
  7    7    7      O    8   --   1.08913367E+02  9.49133585E+00 -8.80552092E-01  7.50131063E+00
  8    8    8      O    8   --   1.08158749E+02  9.44110035E+00  7.80846317E-02  7.47226183E+00
  9    9    9      O    8   --   1.08153575E+02  9.47380494E+00 -8.22755671E-01  7.47231927E+00
  10   10   10     O    8   --   1.08827242E+02  9.49901251E+00 -6.02495378E-01  7.50198583E+00
  11   11   11     O    8   --   1.14528048E+02  9.64807259E+00  1.16934272E+00  7.50606017E+00
  12   12   12     O    8   --   1.09333965E+02  9.46122651E+00 -5.87647660E-01  7.50196322E+00
  13   13   13     O    8   --   1.14348240E+02  9.51238302E+00  2.39982282E-01  7.50532114E+00
  14   14   14     O    8   --   1.10526331E+02  9.50444384E+00  2.23840155E+00  7.47565456E+00
  15   15   15     O    8   --   1.10653813E+02  9.50439851E+00 -8.83397136E-02  7.47575065E+00
  16   16   16     O    8   --   1.14636768E+02  9.49392220E+00  1.07844869E+00  7.50594956E+00
  17   17   17     O    8   --   1.07811399E+02  9.51385343E+00  6.54763082E-01  7.50409442E+00
  18   18   18     O    8   --   1.08197589E+02  9.45722898E+00 -8.00482685E-01  7.47176419E+00
  19   19   19     O    8   --   1.07914910E+02  9.46846273E+00 -2.82810232E-01  7.50441097E+00
  20   20   20     O    8   --   1.09246832E+02  9.50516571E+00  2.74066370E-01  7.50208750E+00
  21   21   21     O    8   --   1.09385433E+02  9.47815953E+00 -1.69190466E+00  7.50205881E+00
  22   22   22     O    8   --   1.08131614E+02  9.46733615E+00  1.22702509E-01  7.50471192E+00
  23   23   23     O    8   --   1.08864339E+02  9.55665612E+00 -4.32455896E-01  7.50176501E+00
  24   24   24     O    8   --   1.10399917E+02  9.46083132E+00  1.24380449E+00  7.47484274E+00
  25   25   25     Sn   50  --   1.94971055E+02  4.69338879E+01 -1.20581988E-01  1.26239917E+01
  26   26   26     Sn   50  --   1.95019463E+02  4.72595748E+01 -5.74393739E-01  1.26243714E+01
  27   27   27     Sn   50  --   1.94921051E+02  4.71501103E+01 -1.72101214E-01  1.26238769E+01
  28   28   28     Sn   50  --   1.91718062E+02  4.70651222E+01  2.04274408E-01  1.26297401E+01
  29   29   29     Pb   82  --   1.98802239E+02  7.49927058E+01  5.56871018E-02  1.47079131E+01
  30   30   30     Pb   82  --   1.43955336E+02  7.58380081E+01  1.14815973E-01  1.44909801E+01
  31   31   31     Pb   82  --   2.01468887E+02  8.10888680E+01 -1.12716157E-01  1.46855513E+01
  32   32   32     Pb   82  --   1.43926868E+02  8.77413966E+01 -6.61086876E-01  1.44910056E+01
  33   33   33     Pb   82  --   1.43943380E+02  7.50655447E+01 -4.40038915E-01  1.44909893E+01
------------------------------------------------------------------------------------------------
  Sum                            3.65856477E+03  7.69806164E+02 -2.06790640E-10  2.62000000E+02
```

critic2 took 4.7 s, reading the grids included, with 16 threads (Intel(R) Xeon(R) Processor).

The basins hold 262.000 of the cell's 262 valence electrons, and fill 542.14 of its 542.14 Å³. An atom's charge is the valence count that the calculation gives it, less the electrons N in its basin. Its radius is that of a sphere of the basin's volume.

| Site | Atoms | Fractional position | Valence | N | Charge (e) | Volume (Å³) | Radius (Å) |
| --- | --- | --- | --- | --- | --- | --- | --- |
| Sn1 | 1 | 0.231 0.660 0.680 | 14 | 12.624 | +1.376 | 28.89 | 1.90 |
| Sn2 | 1 | 0.231 0.995 0.992 | 14 | 12.624 | +1.376 | 28.90 | 1.90 |
| Sn3 | 1 | 0.231 0.346 0.328 | 14 | 12.624 | +1.376 | 28.88 | 1.90 |
| Sn4 | 1 | 0.923 0.334 0.667 | 14 | 12.630 | +1.370 | 28.41 | 1.89 |
| B1 | 1 | 0.339 0.001 0.333 | 3 | 0.625 | +2.375 | 1.77 | 0.75 |
| B2 | 1 | 0.766 0.337 0.340 | 3 | 0.626 | +2.374 | 1.77 | 0.75 |
| B3 | 1 | 0.381 0.334 0.667 | 3 | 0.621 | +2.379 | 1.77 | 0.75 |
| B4 | 1 | 0.766 0.657 0.671 | 3 | 0.625 | +2.375 | 1.77 | 0.75 |
| B5 | 1 | 0.384 0.667 0.000 | 3 | 0.624 | +2.376 | 1.79 | 0.75 |
| B6 | 1 | 0.767 0.006 0.991 | 3 | 0.626 | +2.374 | 1.77 | 0.75 |
| Pb1 | 1 | 0.913 0.666 0.001 | 16 | 14.708 | +1.292 | 29.46 | 1.92 |
| Pb2 | 1 | 0.573 0.670 0.340 | 16 | 14.491 | +1.509 | 21.33 | 1.72 |
| Pb3 | 1 | 0.915 0.000 0.333 | 16 | 14.686 | +1.314 | 29.85 | 1.92 |
| Pb4 | 1 | 0.573 0.006 0.657 | 16 | 14.491 | +1.509 | 21.33 | 1.72 |
| Pb5 | 1 | 0.572 0.324 0.004 | 16 | 14.491 | +1.509 | 21.33 | 1.72 |
| O1 | 1 | 0.385 0.777 0.071 | 6 | 7.501 | -1.501 | 16.14 | 1.57 |
| O2 | 1 | 0.755 0.518 0.239 | 6 | 7.472 | -1.472 | 16.03 | 1.56 |
| O3 | 1 | 0.755 0.577 0.852 | 6 | 7.472 | -1.472 | 16.03 | 1.56 |
| O4 | 1 | 0.384 0.738 0.819 | 6 | 7.502 | -1.502 | 16.13 | 1.57 |
| O5 | 1 | 0.342 0.820 0.439 | 6 | 7.506 | -1.506 | 16.97 | 1.59 |
| O6 | 1 | 0.780 0.558 0.588 | 6 | 7.502 | -1.502 | 16.20 | 1.57 |
| O7 | 1 | 0.343 0.106 0.409 | 6 | 7.505 | -1.505 | 16.94 | 1.59 |
| O8 | 1 | 0.757 0.838 0.568 | 6 | 7.476 | -1.476 | 16.38 | 1.58 |
| O9 | 1 | 0.757 0.927 0.172 | 6 | 7.476 | -1.476 | 16.40 | 1.58 |
| O10 | 1 | 0.340 0.076 0.152 | 6 | 7.506 | -1.506 | 16.99 | 1.59 |
| O11 | 1 | 0.389 0.156 0.789 | 6 | 7.504 | -1.504 | 15.98 | 1.56 |
| O12 | 1 | 0.756 0.906 0.910 | 6 | 7.472 | -1.472 | 16.03 | 1.56 |
| O13 | 1 | 0.387 0.456 0.723 | 6 | 7.504 | -1.504 | 15.99 | 1.56 |
| O14 | 1 | 0.780 0.188 0.891 | 6 | 7.502 | -1.502 | 16.19 | 1.57 |
| O15 | 1 | 0.781 0.255 0.521 | 6 | 7.502 | -1.502 | 16.21 | 1.57 |
| O16 | 1 | 0.387 0.390 0.489 | 6 | 7.505 | -1.505 | 16.02 | 1.56 |
| O17 | 1 | 0.384 0.486 0.110 | 6 | 7.502 | -1.502 | 16.13 | 1.57 |
| O18 | 1 | 0.756 0.234 0.261 | 6 | 7.475 | -1.475 | 16.36 | 1.57 |

For an error bar the charges were found again in r²SCAN with lighter settings: 500 eV, a 2×2×2 mesh, a grid of 100×108×108 points and no rVV10.

```
* Integrated atomic properties
# Integrable properties 1 to 4
# Id   cp   ncp   Name  Z   mult     Volume            Pop             Lap          electrons
  1    1    1      B    5   --   1.22590584E+01  2.66753875E+00 -1.97932943E+00  6.37412786E-01
  2    2    2      B    5   --   1.22952742E+01  2.62448281E+00 -5.73465136E-01  6.39767310E-01
  3    3    3      B    5   --   1.23270137E+01  2.66784321E+00 -1.09375432E+00  6.34032616E-01
  4    4    4      B    5   --   1.23027699E+01  2.62340740E+00  3.95361459E-01  6.39982607E-01
  5    5    5      B    5   --   1.24602309E+01  2.63405099E+00 -1.08458812E+00  6.36751980E-01
  6    6    6      B    5   --   1.22947295E+01  2.62684051E+00 -4.56322840E-01  6.39548969E-01
  7    7    7      O    8   --   1.08868669E+02  9.43439089E+00  8.01568149E-01  7.49865304E+00
  8    8    8      O    8   --   1.08085030E+02  9.42450199E+00 -4.54837499E-01  7.46850348E+00
  9    9    9      O    8   --   1.08060373E+02  9.41780442E+00 -9.50995614E-01  7.46790840E+00
  10   10   10     O    8   --   1.08703210E+02  9.42594651E+00  2.03966943E-01  7.49823016E+00
  11   11   11     O    8   --   1.14469290E+02  9.48932623E+00  4.87530196E-01  7.50274473E+00
  12   12   12     O    8   --   1.09226976E+02  9.52351248E+00  1.10287796E+00  7.49820037E+00
  13   13   13     O    8   --   1.14300973E+02  9.46067728E+00  5.07470461E-01  7.50225588E+00
  14   14   14     O    8   --   1.10380095E+02  9.43351307E+00  9.78469060E-01  7.47198793E+00
  15   15   15     O    8   --   1.10547811E+02  9.43539194E+00  1.10021749E+00  7.47243788E+00
  16   16   16     O    8   --   1.14543448E+02  9.50758108E+00 -3.40998921E-01  7.50249661E+00
  17   17   17     O    8   --   1.07636600E+02  9.61171094E+00  1.56345734E-01  7.50042929E+00
  18   18   18     O    8   --   1.08142188E+02  9.44580153E+00 -1.60820020E-01  7.46853461E+00
  19   19   19     O    8   --   1.07768605E+02  9.49186852E+00  8.83353190E-01  7.50069676E+00
  20   20   20     O    8   --   1.09096743E+02  9.49869469E+00  3.29242722E+00  7.49775266E+00
  21   21   21     O    8   --   1.09232201E+02  9.50034869E+00  2.97603831E-01  7.49819669E+00
  22   22   22     O    8   --   1.07985735E+02  9.51803319E+00  4.10962758E-01  7.50106177E+00
  23   23   23     O    8   --   1.08736006E+02  9.42912182E+00  3.64887929E-01  7.49830616E+00
  24   24   24     O    8   --   1.10333308E+02  9.40636823E+00  2.88755317E-01  7.47198606E+00
  25   25   25     Sn   50  --   1.95028713E+02  4.72038107E+01 -2.03073604E-01  1.26235296E+01
  26   26   26     Sn   50  --   1.95089056E+02  4.72453790E+01  4.23432659E-01  1.26240326E+01
  27   27   27     Sn   50  --   1.95008335E+02  4.72817821E+01  1.28042547E-01  1.26237007E+01
  28   28   28     Sn   50  --   1.91704024E+02  4.94025871E+01  2.26457580E-02  1.26290149E+01
  29   29   29     Pb   82  --   1.98690204E+02  8.79675976E+01 -2.52994578E-01  1.47048838E+01
  30   30   30     Pb   82  --   1.43874745E+02  7.58734499E+01 -1.75942551E+00  1.44880261E+01
  31   31   31     Pb   82  --   2.01249896E+02  7.61728437E+01 -7.42764236E-02  1.46819302E+01
  32   32   32     Pb   82  --   1.43943386E+02  7.57782846E+01 -3.75242296E-01  1.44886192E+01
  33   33   33     Pb   82  --   1.43920067E+02  7.56048982E+01 -2.08579436E+00  1.44883872E+01
------------------------------------------------------------------------------------------------
  Sum                            3.65856477E+03  7.68829390E+02 -3.06208392E-10  2.62000003E+02
```

critic2 took 5.4 s, reading the grids included, with 16 threads (AMD EPYC).

Then they were found with those settings in the hybrid HSE06.

```
       N       E                     dE             d eps       ncg     rms          rms(c)
DAV:   1    -0.271370822966E+03   -0.27137E+03   -0.14539E+01  3980   0.424E+01    0.299E+00
DAV:   2    -0.271453364447E+03   -0.82541E-01   -0.21498E+00  4728   0.155E+01    0.247E+00
DAV:   3    -0.271341299899E+03    0.11206E+00   -0.21735E-01  4064   0.568E+00    0.163E+00
DAV:   4    -0.271301072207E+03    0.40228E-01   -0.10658E-01  4132   0.362E+00    0.107E+00
DAV:   5    -0.271287026660E+03    0.14046E-01   -0.37449E-02  3628   0.194E+00    0.717E-01
DAV:   6    -0.271281625553E+03    0.54011E-02   -0.13803E-02  2812   0.126E+00    0.484E-01
DAV:   7    -0.271279634443E+03    0.19911E-02   -0.64497E-03  2604   0.772E-01    0.336E-01
DAV:   8    -0.271278889526E+03    0.74492E-03   -0.28996E-03  2148   0.591E-01    0.239E-01
DAV:   9    -0.271278540687E+03    0.34884E-03   -0.97918E-04  1592   0.481E-01    0.173E-01
DAV:  10    -0.271278390403E+03    0.15028E-03   -0.66089E-04  1484   0.449E-01    0.129E-01
DAV:  11    -0.271278352129E+03    0.38274E-04   -0.72939E-04  1488   0.440E-01    0.951E-02
DAV:  12    -0.271278364821E+03   -0.12692E-04   -0.60818E-04  1460   0.436E-01    0.701E-02
DAV:  13    -0.271278401959E+03   -0.37138E-04   -0.56754E-04  1412   0.409E-01    0.525E-02
DAV:  14    -0.271278448227E+03   -0.46268E-04   -0.51860E-04  1420   0.404E-01
   1 F= -.27127845E+03 E0= -.27127845E+03  d E =-.264203E-95
```

```
* Integrated atomic properties
# Integrable properties 1 to 4
# Id   cp   ncp   Name  Z   mult     Volume            Pop             Lap          electrons
  1    1    1      B    5   --   1.25123955E+01  2.68363855E+00 -2.05886271E+00  6.53344553E-01
  2    2    2      B    5   --   1.25299147E+01  2.64032988E+00 -6.25021723E-01  6.55447940E-01
  3    3    3      B    5   --   1.25734385E+01  2.68359936E+00 -1.12160781E+00  6.49619790E-01
  4    4    4      B    5   --   1.25383584E+01  2.63925687E+00  2.96995681E-01  6.55666290E-01
  5    5    5      B    5   --   1.26978163E+01  2.64970720E+00 -1.25445901E+00  6.52261014E-01
  6    6    6      B    5   --   1.25295208E+01  2.64269424E+00 -4.76367334E-01  6.55235480E-01
  7    7    7      O    8   --   1.09263739E+02  9.44051929E+00  8.14715011E-01  7.50465132E+00
  8    8    8      O    8   --   1.08759345E+02  9.43479418E+00 -8.06262465E-01  7.47851982E+00
  9    9    9      O    8   --   1.08734258E+02  9.42812066E+00 -1.32468511E+00  7.47794629E+00
  10   10   10     O    8   --   1.09101505E+02  9.43215096E+00  2.50644232E-01  7.50429771E+00
  11   11   11     O    8   --   1.14961508E+02  9.49602230E+00  2.73488871E-01  7.50938762E+00
  12   12   12     O    8   --   1.09633849E+02  9.52993878E+00  1.39901428E+00  7.50445856E+00
  13   13   13     O    8   --   1.14790419E+02  9.46738067E+00  4.34365427E-01  7.50887760E+00
  14   14   14     O    8   --   1.11218747E+02  9.44531246E+00  1.22472226E+00  7.48351275E+00
  15   15   15     O    8   --   1.11393341E+02  9.44717643E+00  8.18608945E-01  7.48395095E+00
  16   16   16     O    8   --   1.15036155E+02  9.51430790E+00 -2.51873662E-01  7.50917496E+00
  17   17   17     O    8   --   1.08008050E+02  9.61785344E+00  2.23808498E-01  7.50644997E+00
  18   18   18     O    8   --   1.08817902E+02  9.45610951E+00 -4.69930790E-01  7.47857341E+00
  19   19   19     O    8   --   1.08136234E+02  9.49799589E+00  9.16705491E-01  7.50665592E+00
  20   20   20     O    8   --   1.09505224E+02  9.50516389E+00  3.60536125E+00  7.50404001E+00
  21   21   21     O    8   --   1.09638731E+02  9.50682469E+00  4.96580230E-01  7.50449085E+00
  22   22   22     O    8   --   1.08355650E+02  9.52414414E+00  4.62834243E-01  7.50700972E+00
  23   23   23     O    8   --   1.09127372E+02  9.43530841E+00  3.29685672E-01  7.50434874E+00
  24   24   24     O    8   --   1.11173385E+02  9.41818776E+00  8.10032205E-02  7.48351830E+00
  25   25   25     Sn   50  --   1.94981485E+02  4.71900991E+01 -1.28075652E-01  1.26106265E+01
  26   26   26     Sn   50  --   1.95036906E+02  4.72315699E+01  5.00336674E-01  1.26110417E+01
  27   27   27     Sn   50  --   1.94960635E+02  4.72680377E+01  1.99257144E-01  1.26108000E+01
  28   28   28     Sn   50  --   1.91560677E+02  4.93891334E+01  4.14161108E-02  1.26158284E+01
  29   29   29     Pb   82  --   1.96879393E+02  8.79358343E+01 -9.98100150E-02  1.46743934E+01
  30   30   30     Pb   82  --   1.41531360E+02  7.58339852E+01 -1.39624317E+00  1.44486106E+01
  31   31   31     Pb   82  --   1.99396164E+02  7.61394997E+01 -8.83497052E-02  1.46492536E+01
  32   32   32     Pb   82  --   1.41600287E+02  7.57387228E+01 -3.26383073E-01  1.44491092E+01
  33   33   33     Pb   82  --   1.41581002E+02  7.55654128E+01 -1.94161100E+00  1.44489001E+01
------------------------------------------------------------------------------------------------
  Sum                            3.65856477E+03  7.68828832E+02 -2.36584752E-10  2.62000003E+02
```

The error bar is the root of the sum of the squares of the two changes in each element's mean. It covers the settings and the choice between these two functionals, and not the choice of how to divide space.

| Element | First run (e) | Lighter settings (e) | HSE06 (e) | ± |
| --- | --- | --- | --- | --- |
| Sn | +1.374 | +1.375 | +1.388 | 0.013 |
| B | +2.375 | +2.362 | +2.346 | 0.021 |
| Pb | +1.427 | +1.430 | +1.466 | 0.036 |
| O | -1.494 | -1.490 | -1.498 | 0.009 |

Hirshfeld's rule divides space otherwise. It shares the density at each point among the atoms in proportion to their free, neutral densities, and usually gives smaller charges. Here it was applied to the smooth valence density of the first run.

```
* Integrated atomic properties
# Integrable properties 1 to 4
# Id   cp   ncp   Name  Z   mult     Volume            Pop             Lap          electrons
  1    1    1      B    5   --   8.09254773E+01  4.79404995E+00  4.04359967E+00  2.82381999E+00
  2    2    2      B    5   --   7.90512091E+01  4.80038611E+00  4.02891794E+00  2.82571527E+00
  3    3    3      B    5   --   7.93856671E+01  4.78250244E+00  4.02240751E+00  2.80923418E+00
  4    4    4      B    5   --   7.90765966E+01  4.82132930E+00  4.03636201E+00  2.82558789E+00
  5    5    5      B    5   --   7.86249015E+01  4.78815066E+00  4.02155474E+00  2.81199713E+00
  6    6    6      B    5   --   7.90813557E+01  4.80364774E+00  4.03708229E+00  2.82567869E+00
  7    7    7      O    8   --   5.97622172E+01  8.29938322E+00 -2.70510579E+00  6.29960669E+00
  8    8    8      O    8   --   6.02674825E+01  8.28966565E+00 -2.62630141E+00  6.31062874E+00
  9    9    9      O    8   --   6.02750991E+01  8.32222767E+00 -2.62873972E+00  6.31056449E+00
  10   10   10     O    8   --   5.97356614E+01  8.30644349E+00 -2.70648497E+00  6.29967057E+00
  11   11   11     O    8   --   6.15742867E+01  8.45871781E+00 -2.70032659E+00  6.30683855E+00
  12   12   12     O    8   --   5.98168912E+01  8.27103076E+00 -2.69951304E+00  6.30192274E+00
  13   13   13     O    8   --   6.15293987E+01  8.32355996E+00 -2.67874258E+00  6.30663745E+00
  14   14   14     O    8   --   6.07172973E+01  8.35211465E+00 -2.64013438E+00  6.31336168E+00
  15   15   15     O    8   --   6.07442356E+01  8.35196167E+00 -2.63626590E+00  6.31335361E+00
  16   16   16     O    8   --   6.16396234E+01  8.30492105E+00 -2.67318098E+00  6.30707874E+00
  17   17   17     O    8   --   5.92731296E+01  8.32023525E+00 -2.71483791E+00  6.30067328E+00
  18   18   18     O    8   --   6.02986425E+01  8.30628257E+00 -2.62716971E+00  6.31061977E+00
  19   19   19     O    8   --   5.92971297E+01  8.27445220E+00 -2.70651951E+00  6.30058049E+00
  20   20   20     O    8   --   5.98002261E+01  8.31483578E+00 -2.70687177E+00  6.30191400E+00
  21   21   21     O    8   --   5.98400531E+01  8.28793082E+00 -2.70308555E+00  6.30197366E+00
  22   22   22     O    8   --   5.93544607E+01  8.27328126E+00 -2.70652437E+00  6.30082948E+00
  23   23   23     O    8   --   5.97443947E+01  8.36429803E+00 -2.71279447E+00  6.29964347E+00
  24   24   24     O    8   --   6.06899808E+01  8.30917523E+00 -2.62960611E+00  6.31322691E+00
  25   25   25     Sn   50  --   2.40696375E+02  4.78899297E+01  2.68177510E+00  1.35875023E+01
  26   26   26     Sn   50  --   2.40704131E+02  4.82149761E+01  2.67557948E+00  1.35872258E+01
  27   27   27     Sn   50  --   2.40674392E+02  4.81062916E+01  2.67928637E+00  1.35875304E+01
  28   28   28     Sn   50  --   2.40449289E+02  4.80257060E+01  2.66326472E+00  1.35977549E+01
  29   29   29     Pb   82  --   2.55334156E+02  7.57948156E+01  2.21557258E+00  1.55175418E+01
  30   30   30     Pb   82  --   2.07900644E+02  7.67455557E+01  2.94160861E+00  1.54036246E+01
  31   31   31     Pb   82  --   2.56760682E+02  8.18869792E+01  2.26850509E+00  1.54911179E+01
  32   32   32     Pb   82  --   2.07779778E+02  8.86486680E+01  2.94509994E+00  1.54033614E+01
  33   33   33     Pb   82  --   2.07759900E+02  7.59726589E+01  2.94158875E+00  1.54031839E+01
------------------------------------------------------------------------------------------------
  Sum                            3.65856477E+03  7.69806164E+02  1.11706200E-11  2.62000000E+02
```

critic2 took 14.1 s, reading the grids included, with 16 threads (Intel(R) Xeon(R) Processor).

| Element | Valence | Mean N | Hirshfeld charge (e) | Bader charge (e) |
| --- | --- | --- | --- | --- |
| Sn | 14 | 13.590 | +0.410 | +1.374 |
| B | 3 | 2.820 | +0.180 | +2.375 |
| Pb | 16 | 15.444 | +0.556 | +1.427 |
| O | 6 | 6.306 | -0.306 | -1.494 |

The nominal charges are oxidation states that were assumed with the composition, and not calculated, so they need not be this structure's. Against them the mean Bader charges are Sn +1.37 for +2 (69%), B +2.38 for +3 (79%), Pb +1.43 for +2 (71%) and O -1.49 for -2 (75%).

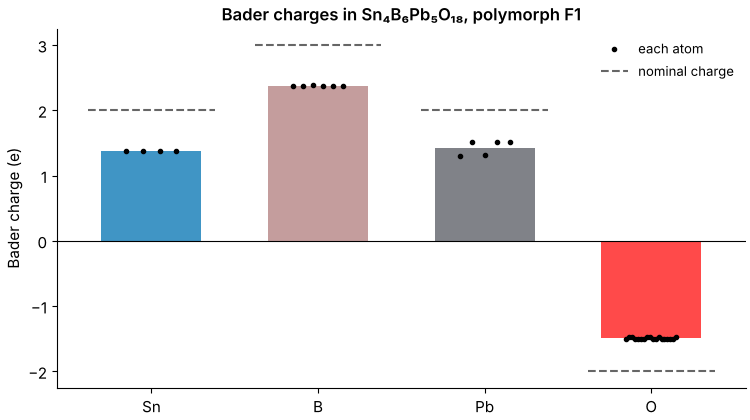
Ordering F1-3 (P1). The Bader charge of each atom (dots) and each element's mean (bars), with the assumed nominal charges (dashed).

Neighbours are pairs with no third atom in the sphere that they span, and within 1.2 times either atom's nearest distance, with each distance scaled by the two covalent radii. A contact with under a fifth of the density of the densest one between the same elements is left out, as is one whose line dips twice. Along each pair's straight line the density of all electrons was interpolated, and its least value found. That lies close to the bond critical point of an unbent bond. It is low where closed shells touch, and higher where electrons are shared. Its place divides the distance into two radii.

| Pair | Distance (Å) | In the cell | Least density (e/Å³) | First radius (Å) | Second radius (Å) |
| --- | --- | --- | --- | --- | --- |
| B1–O10 | 1.373 | 1 | 1.402 | 0.45 | 0.92 |
| B2–O2 | 1.373 | 1 | 1.413 | 0.45 | 0.92 |
| B4–O3 | 1.373 | 1 | 1.412 | 0.45 | 0.92 |
| B6–O12 | 1.373 | 1 | 1.412 | 0.45 | 0.92 |
| B1–O5 | 1.374 | 1 | 1.401 | 0.45 | 0.92 |
| B1–O7 | 1.374 | 1 | 1.400 | 0.45 | 0.92 |
| B2–O18 | 1.376 | 1 | 1.398 | 0.45 | 0.92 |
| B4–O8 | 1.376 | 1 | 1.399 | 0.45 | 0.92 |
| B6–O9 | 1.376 | 1 | 1.398 | 0.45 | 0.92 |
| B3–O16 | 1.377 | 1 | 1.388 | 0.45 | 0.92 |
| B5–O4 | 1.377 | 1 | 1.393 | 0.45 | 0.92 |
| B5–O1 | 1.377 | 1 | 1.393 | 0.45 | 0.92 |
| B5–O17 | 1.377 | 1 | 1.394 | 0.45 | 0.92 |
| B3–O11 | 1.378 | 1 | 1.387 | 0.45 | 0.92 |
| B3–O13 | 1.378 | 1 | 1.388 | 0.45 | 0.92 |
| B2–O15 | 1.379 | 1 | 1.382 | 0.46 | 0.92 |
| B4–O6 | 1.379 | 1 | 1.381 | 0.46 | 0.92 |
| B6–O14 | 1.379 | 1 | 1.381 | 0.46 | 0.92 |
| Sn1–O5 | 2.064 | 1 | 0.655 | 1.05 | 1.01 |
| Sn3–O7 | 2.064 | 1 | 0.655 | 1.05 | 1.01 |
| Sn2–O10 | 2.065 | 1 | 0.653 | 1.05 | 1.01 |
| Sn1–O13 | 2.070 | 1 | 0.638 | 1.06 | 1.01 |
| Sn3–O16 | 2.070 | 1 | 0.638 | 1.06 | 1.01 |
| Sn2–O11 | 2.071 | 1 | 0.637 | 1.06 | 1.01 |
| Sn4–O15 | 2.080 | 1 | 0.630 | 1.06 | 1.02 |
| Sn4–O6 | 2.081 | 1 | 0.630 | 1.06 | 1.02 |
| Sn4–O14 | 2.081 | 1 | 0.630 | 1.06 | 1.02 |
| Sn1–O4 | 2.091 | 1 | 0.615 | 1.07 | 1.02 |
| Sn2–O1 | 2.091 | 1 | 0.615 | 1.07 | 1.02 |
| Sn3–O17 | 2.091 | 1 | 0.615 | 1.07 | 1.02 |
| Pb3–O8 | 2.231 | 1 | 0.528 | 1.18 | 1.05 |
| Pb3–O9 | 2.231 | 1 | 0.529 | 1.18 | 1.05 |
| Pb3–O18 | 2.231 | 1 | 0.529 | 1.18 | 1.05 |
| Pb1–O12 | 2.234 | 1 | 0.525 | 1.18 | 1.05 |
| Pb1–O2 | 2.235 | 1 | 0.523 | 1.18 | 1.05 |
| Pb1–O3 | 2.235 | 1 | 0.523 | 1.18 | 1.05 |
| Pb2–O2 | 2.441 | 1 | 0.333 | 1.29 | 1.15 |
| Pb5–O3 | 2.441 | 1 | 0.332 | 1.29 | 1.15 |
| Pb4–O12 | 2.442 | 1 | 0.331 | 1.29 | 1.15 |
| Pb2–O9 | 2.486 | 1 | 0.304 | 1.32 | 1.17 |
| Pb4–O8 | 2.486 | 1 | 0.304 | 1.32 | 1.17 |
| Pb5–O18 | 2.486 | 1 | 0.304 | 1.32 | 1.17 |
| Pb2–O6 | 2.538 | 1 | 0.273 | 1.35 | 1.19 |
| Pb4–O15 | 2.540 | 1 | 0.272 | 1.35 | 1.19 |
| Pb5–O14 | 2.540 | 1 | 0.272 | 1.35 | 1.19 |
| Pb2–O1 | 2.562 | 1 | 0.260 | 1.36 | 1.20 |
| Pb4–O4 | 2.563 | 1 | 0.259 | 1.36 | 1.20 |
| Pb5–O17 | 2.564 | 1 | 0.259 | 1.36 | 1.21 |
| Pb5–O13 | 2.612 | 1 | 0.237 | 1.38 | 1.23 |
| Pb4–O11 | 2.613 | 1 | 0.237 | 1.38 | 1.23 |
| Pb2–O16 | 2.614 | 1 | 0.237 | 1.39 | 1.23 |
| Pb2–O5 | 2.677 | 1 | 0.207 | 1.45 | 1.23 |
| Pb4–O7 | 2.678 | 1 | 0.207 | 1.45 | 1.23 |
| Pb5–O10 | 2.683 | 1 | 0.205 | 1.45 | 1.23 |

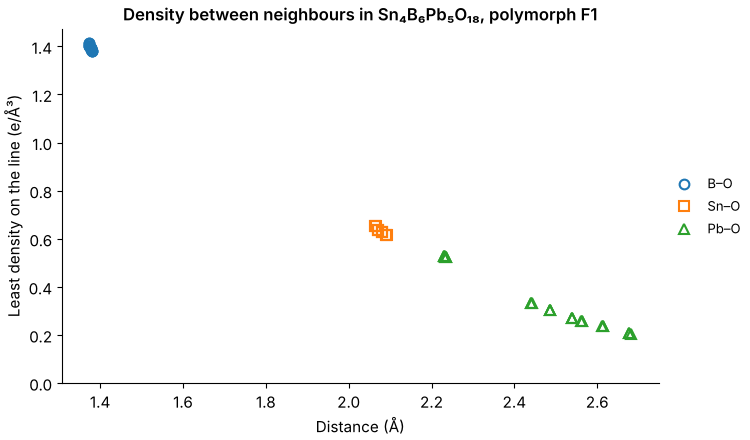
Ordering F1-3 (P1). The least electron density on the straight line between each pair of neighbours, against their distance.

This is the density in e/Å³ along the densest contact of each pair of elements, against the share of the way from the first atom to the second.

| Share | B–O, 1.37 Å | Sn–O, 2.06 Å | Pb–O, 2.23 Å |
| --- | --- | --- | --- |
| 0.15 | 11.8 | 32.1 | 47.4 |
| 0.20 | 4.18 | 21 | 19.4 |
| 0.25 | 2.01 | 11.3 | 9.78 |
| 0.30 | 1.47 | 5.27 | 4.72 |
| 0.35 | 1.43 | 2.46 | 2.3 |
| 0.40 | 1.57 | 1.26 | 1.21 |
| 0.45 | 1.8 | 0.793 | 0.732 |
| 0.50 | 2.11 | 0.658 | 0.552 |
| 0.55 | 2.52 | 0.703 | 0.54 |
| 0.60 | 3.06 | 0.892 | 0.659 |
| 0.65 | 3.76 | 1.27 | 0.944 |
| 0.70 | 4.64 | 1.9 | 1.48 |
| 0.75 | 5.68 | 2.89 | 2.37 |
| 0.80 | 7.01 | 4.35 | 3.8 |
| 0.85 | 11.3 | 6.22 | 5.75 |

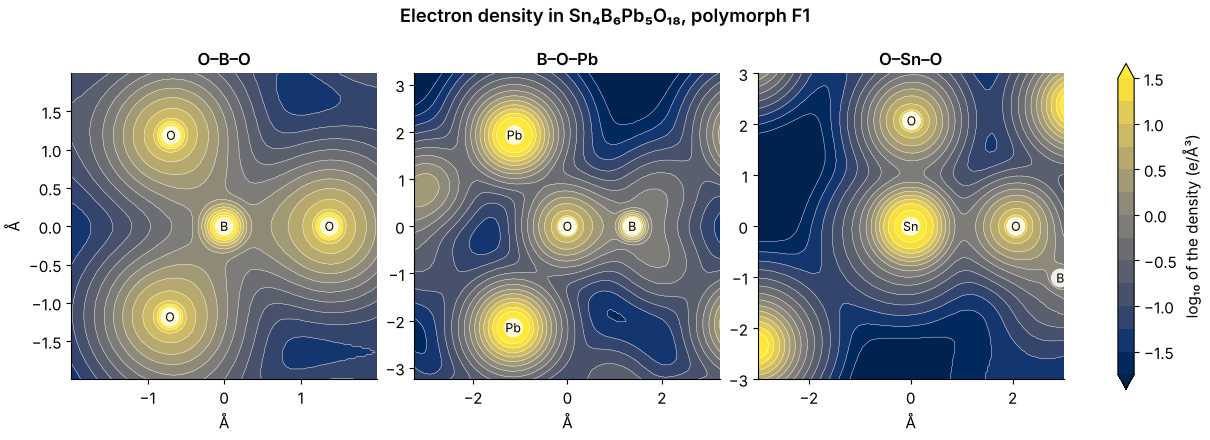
Ordering F1-3 (P1). The density of all electrons in planes through O–B–O, B–O–Pb and O–Sn–O, with contours a quarter of a decade apart. Atoms within 0.35 Å of a plane are labelled.

The electron localisation function, ELF, is near 1 where electrons pair, 0.5 in a uniform gas, and near 0 between closed shells. It was found from the smooth valence orbitals on a grid of 50×54×54 points, so it is only qualitative near a nucleus, and means nothing inside the cores. These are its values along the same lines.

| Share | B–O | Sn–O | Pb–O |
| --- | --- | --- | --- |
| 0.25 | 0.46 | 0.04 | 0.15 |
| 0.30 | 0.68 | 0.10 | 0.15 |
| 0.35 | 0.79 | 0.17 | 0.24 |
| 0.40 | 0.85 | 0.22 | 0.31 |
| 0.45 | 0.88 | 0.23 | 0.28 |
| 0.50 | 0.88 | 0.26 | 0.22 |
| 0.55 | 0.88 | 0.40 | 0.27 |
| 0.60 | 0.86 | 0.62 | 0.48 |
| 0.65 | 0.82 | 0.78 | 0.71 |
| 0.70 | 0.76 | 0.84 | 0.82 |
| 0.75 | 0.66 | 0.83 | 0.84 |

| Pair | Mean ELF where the density is least |
| --- | --- |
| B–O | 0.75 |
| Sn–O | 0.27 |
| Pb–O | 0.15 |

Only the outer shell of B counts in this ELF, which raises it beside that element even where a bond is ionic. A high value there doesn't show covalent bonding.

Its maxima above 0.6 that lie over 0.45 Å from every nucleus mark bonding pairs, lone pairs, or the closed outer shell of an anion or a cation. One this close to a heavy atom can lie inside its core. In a void with almost no density the function is unreliable. Those over 0.5 Å beyond the nearest atom's covalent radius aren't listed. This is the highest beside each site.

| Nearest site | ELF | Fractional position | Distance (Å) | Next nearest | Its distance (Å) |
| --- | --- | --- | --- | --- | --- |
| O7 | 0.88 | 0.340 0.056 0.370 | 0.67 | B1 | 0.70 |
| O1 | 0.88 | 0.380 0.722 0.037 | 0.68 | B5 | 0.70 |
| O5 | 0.88 | 0.340 0.907 0.389 | 0.67 | B1 | 0.71 |
| O4 | 0.88 | 0.380 0.704 0.907 | 0.67 | B5 | 0.71 |
| O17 | 0.88 | 0.380 0.574 0.056 | 0.67 | B5 | 0.71 |
| O10 | 0.88 | 0.340 0.037 0.241 | 0.67 | B1 | 0.71 |
| B4 | 0.88 | 0.780 0.611 0.630 | 0.67 | O6 | 0.72 |
| B6 | 0.88 | 0.780 0.093 0.944 | 0.66 | O14 | 0.72 |
| B2 | 0.88 | 0.760 0.426 0.296 | 0.67 | O2 | 0.70 |
| O16 | 0.88 | 0.380 0.370 0.574 | 0.68 | B3 | 0.71 |
| O13 | 0.88 | 0.380 0.389 0.704 | 0.69 | B3 | 0.70 |
| O11 | 0.88 | 0.380 0.241 0.722 | 0.68 | B3 | 0.71 |
| O2 | 0.88 | 0.780 0.556 0.278 | 0.61 | B2 | 1.71 |
| O6 | 0.88 | 0.800 0.593 0.519 | 0.55 | B4 | 1.70 |
| O12 | 0.88 | 0.780 0.944 0.833 | 0.61 | B6 | 1.71 |
| O3 | 0.88 | 0.780 0.500 0.889 | 0.61 | B4 | 1.70 |
| O15 | 0.88 | 0.800 0.185 0.556 | 0.55 | B2 | 1.70 |
| O14 | 0.88 | 0.800 0.222 0.926 | 0.55 | B6 | 1.70 |
| O18 | 0.88 | 0.760 0.278 0.185 | 0.58 | B2 | 1.67 |
| O9 | 0.88 | 0.760 0.852 0.204 | 0.57 | B6 | 1.66 |
| O8 | 0.88 | 0.760 0.870 0.611 | 0.57 | B4 | 1.66 |
| Sn2 | 0.84 | 0.060 0.926 0.056 | 1.52 | B6 | 2.50 |
| Sn3 | 0.84 | 0.060 0.352 0.259 | 1.52 | B2 | 2.50 |
| Sn1 | 0.84 | 0.060 0.722 0.685 | 1.52 | B4 | 2.50 |
| Sn4 | 0.83 | 0.100 0.333 0.685 | 1.47 | B3 | 2.32 |

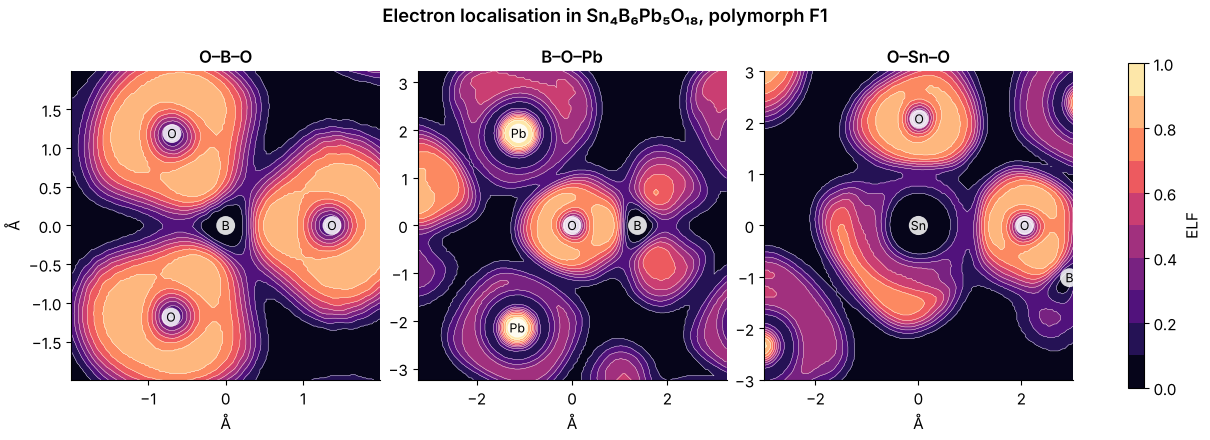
Ordering F1-3 (P1). The electron localisation function of the valence electrons in planes through O–B–O, B–O–Pb and O–Sn–O. Atoms within 0.35 Å of a plane are labelled, and values inside their cores mean nothing. Any specks or ragged edges where the density is low are numerical noise.

VASP averages an electron's electrostatic energy in the smooth density over a small sphere round each nucleus. Between atoms of one element, a lower energy tends to bind the core electrons more tightly. It isn't a core level, which also feels exchange and correlation, and the true shape of the atom's own shells inside its sphere. So calculated core levels can split by more or less. These are VASP's values in eV, with the atoms in order of atomic number.

```
 average (electrostatic) potential at core
       1 -31.4149       2 -31.3632       3 -31.5729       4 -31.3636       5 -31.5602
       6 -31.3632       7-121.7012       8-121.4793       9-121.4799      10-121.7000
      11-121.5980      12-121.5984      13-121.5981      14-121.5237      15-121.5266
      16-121.5963      17-121.6553      18-121.4790      19-121.6570      20-121.5975
      21-121.5998      22-121.6573      23-121.7000      24-121.5241      25 -83.1810
      26 -83.1835      27 -83.1806      28 -83.0530      29 -58.5134      30 -58.2111
      31 -58.5976      32 -58.2125      33 -58.2133
```

| Site | Energy at the core (eV) | Below the element's mean (eV) | Madelung potential of the Bader charges (V) | Of the nominal charges (V) |
| --- | --- | --- | --- | --- |
| Sn1 | -83.181 | +0.03 | -13.26 | -18.54 |
| Sn2 | -83.183 | +0.03 | -13.24 | -18.53 |
| Sn3 | -83.181 | +0.03 | -13.26 | -18.54 |
| Sn4 | -83.053 | -0.10 | -13.07 | -18.46 |
| B1 | -31.415 | -0.02 | -35.05 | -45.41 |
| B2 | -31.363 | -0.08 | -35.00 | -45.94 |
| B3 | -31.573 | +0.13 | -35.12 | -45.69 |
| B4 | -31.364 | -0.08 | -35.02 | -45.95 |
| B5 | -31.560 | +0.12 | -35.28 | -45.93 |
| B6 | -31.363 | -0.08 | -35.01 | -45.94 |
| Pb1 | -58.513 | +0.16 | -10.93 | -16.31 |
| Pb2 | -58.211 | -0.14 | -17.07 | -23.39 |
| Pb3 | -58.598 | +0.25 | -11.55 | -16.96 |
| Pb4 | -58.212 | -0.14 | -17.06 | -23.39 |
| Pb5 | -58.213 | -0.14 | -17.07 | -23.39 |
| O1 | -121.701 | +0.11 | +18.86 | +24.46 |
| O2 | -121.479 | -0.11 | +18.53 | +24.24 |
| O3 | -121.480 | -0.11 | +18.53 | +24.24 |
| O4 | -121.700 | +0.11 | +18.87 | +24.47 |
| O5 | -121.598 | +0.01 | +19.32 | +25.20 |
| O6 | -121.598 | +0.01 | +19.17 | +24.79 |
| O7 | -121.598 | +0.01 | +19.30 | +25.18 |
| O8 | -121.524 | -0.07 | +18.66 | +24.39 |
| O9 | -121.527 | -0.07 | +18.66 | +24.39 |
| O10 | -121.596 | 0.00 | +19.34 | +25.24 |
| O11 | -121.655 | +0.06 | +18.97 | +24.53 |
| O12 | -121.479 | -0.11 | +18.54 | +24.26 |
| O13 | -121.657 | +0.06 | +18.99 | +24.55 |
| O14 | -121.597 | 0.00 | +19.17 | +24.79 |
| O15 | -121.600 | +0.01 | +19.19 | +24.83 |
| O16 | -121.657 | +0.06 | +19.01 | +24.57 |
| O17 | -121.700 | +0.11 | +18.87 | +24.48 |
| O18 | -121.524 | -0.07 | +18.64 | +24.37 |

The Madelung potentials are Ewald sums over point charges at the other nuclei. A higher one binds electrons more tightly, but it leaves out the atom's own charge and the shapes of its neighbours, so it need not follow small shifts. Their energy, E = ½ Σ qV, is -18.00 eV per atom with the Bader charges and -31.30 with the nominal ones.

### Ordering F1-7 (P1)

The cell has 33 atoms, and these vectors in Å, which fix the axes x, y and z and all fractional coordinates: a₁ = (8.2046, 0.0010, 0.0015); a₂ = (0.0225, 8.7218, -0.0024); a₃ = (0.0496, 4.3450, 7.5697). The density is that of r²SCAN+rVV10 in VASP at 600 eV, on a 2×3×3 mesh of k-points, and is tabulated on a grid of 120×128×128 points.

```
       N       E                     dE             d eps       ncg     rms          rms(c)
DAV:   1    -0.586316658265E+03   -0.58632E+03   -0.66183E+00  5840   0.342E+01    0.247E+00
DAV:   2    -0.586372637855E+03   -0.55980E-01   -0.84417E-01  6480   0.977E+00    0.128E+00
DAV:   3    -0.586390471850E+03   -0.17834E-01   -0.16656E-01  6448   0.660E+00    0.489E-01
DAV:   4    -0.586395912792E+03   -0.54409E-02   -0.43554E-02  6480   0.192E+00    0.465E-01
DAV:   5    -0.586397075586E+03   -0.11628E-02   -0.75258E-03  6480   0.762E-01    0.280E-01
DAV:   6    -0.586396767294E+03    0.30829E-03   -0.43259E-03  6392   0.113E+00    0.460E-02
DAV:   7    -0.586396776934E+03   -0.96406E-05   -0.84085E-04  6008   0.315E-01    0.227E-02
DAV:   8    -0.586396700681E+03    0.76254E-04   -0.18161E-04  4240   0.130E-01    0.165E-02
DAV:   9    -0.586396655435E+03    0.45245E-04   -0.63589E-05  3632   0.112E-01    0.542E-03
DAV:  10    -0.586396644218E+03    0.11217E-04   -0.18632E-05  2952   0.767E-02    0.263E-03
DAV:  11    -0.586396644898E+03   -0.67982E-06   -0.77223E-06  2608   0.582E-02
   1 F= -.58639664E+03 E0= -.58639664E+03  d E =-.332263-127
```

This is critic2's table, with the atoms in order of atomic number. Volumes are in bohr³, each of 0.14818 Å³. The last column has the valence electrons in each basin, and the columns cp, ncp and mult, which label the sites, aren't used. Nor are Pop and Lap, the sums of the whole density and its Laplacian, which the cusps spoil.

```
* Integrated atomic properties
# Integrable properties 1 to 4
# Id   cp   ncp   Name  Z   mult     Volume            Pop             Lap          electrons
  1    1    1      B    5   --   1.20116859E+01  2.62049058E+00 -1.38210462E-01  6.26605624E-01
  2    2    2      B    5   --   1.20502417E+01  2.61462089E+00  4.78427290E-01  6.27536618E-01
  3    3    3      B    5   --   1.18636510E+01  2.61527264E+00  4.79263082E-02  6.22362299E-01
  4    4    4      B    5   --   1.19664504E+01  2.61129261E+00  3.34957861E-01  6.23647084E-01
  5    5    5      B    5   --   1.19681114E+01  2.63501512E+00  1.63186640E-01  6.23113473E-01
  6    6    6      B    5   --   1.18670682E+01  2.61080883E+00  1.88296689E-01  6.23290657E-01
  7    7    7      O    8   --   1.08581654E+02  9.51091507E+00 -7.52936751E-02  7.50174356E+00
  8    8    8      O    8   --   1.09423853E+02  9.53553496E+00  1.82133758E-01  7.50092009E+00
  9    9    9      O    8   --   1.07754156E+02  9.57256442E+00 -6.39590409E-01  7.50204863E+00
  10   10   10     O    8   --   1.07902306E+02  9.53184709E+00  1.24715359E-01  7.50116895E+00
  11   11   11     O    8   --   1.10011643E+02  9.52087048E+00  2.00838904E-01  7.50311835E+00
  12   12   12     O    8   --   1.08415136E+02  9.46758450E+00 -7.69029877E-01  7.50213223E+00
  13   13   13     O    8   --   1.11415689E+02  9.48032724E+00  7.20048341E-01  7.47858842E+00
  14   14   14     O    8   --   1.08233801E+02  9.44671063E+00 -1.02902893E+00  7.47543855E+00
  15   15   15     O    8   --   1.10595854E+02  9.48515130E+00  4.43762506E-01  7.47580950E+00
  16   16   16     O    8   --   1.11082239E+02  9.65040345E+00  2.49596928E-01  7.50293760E+00
  17   17   17     O    8   --   1.10636679E+02  9.48512064E+00 -5.88714282E-01  7.50341371E+00
  18   18   18     O    8   --   1.10988202E+02  9.47860777E+00  7.61559735E-01  7.50082117E+00
  19   19   19     O    8   --   1.10811713E+02  9.49774987E+00 -2.06638905E-01  7.50244549E+00
  20   20   20     O    8   --   1.10943937E+02  9.48564304E+00 -1.49289822E+00  7.50260620E+00
  21   21   21     O    8   --   1.10821954E+02  9.47152556E+00 -5.84922321E-02  7.50347725E+00
  22   22   22     O    8   --   1.09920181E+02  9.45606959E+00 -1.39460721E-01  7.47486987E+00
  23   23   23     O    8   --   1.08436739E+02  9.43811180E+00 -7.59754133E-01  7.47582025E+00
  24   24   24     O    8   --   1.11407704E+02  9.44220977E+00  1.26408630E+00  7.47787172E+00
  25   25   25     Sn   50  --   1.91383312E+02  4.69773786E+01  8.89586314E-02  1.26287863E+01
  26   26   26     Sn   50  --   1.91612661E+02  4.66782217E+01  5.91681160E-02  1.26295946E+01
  27   27   27     Sn   50  --   1.95023217E+02  4.67434359E+01 -7.61351989E-03  1.26233457E+01
  28   28   28     Sn   50  --   1.94919012E+02  5.02093494E+01  7.07523641E-02  1.26235661E+01
  29   29   29     Pb   82  --   1.42917115E+02  7.64168291E+01 -1.35598066E-02  1.44856238E+01
  30   30   30     Pb   82  --   2.01855885E+02  7.45312384E+01 -9.61261099E-02  1.47007990E+01
  31   31   31     Pb   82  --   1.43537957E+02  8.31213581E+01 -3.98993679E-02  1.44871837E+01
  32   32   32     Pb   82  --   2.02026547E+02  7.84052294E+01 -3.97038515E-01  1.47019987E+01
  33   33   33     Pb   82  --   1.43653417E+02  7.88477076E+01  1.07293343E+00  1.44873166E+01
------------------------------------------------------------------------------------------------
  Sum                            3.65603977E+03  7.68595196E+02 -2.17730278E-10  2.62000002E+02
```

critic2 took 7.8 s, reading the grids included, with 16 threads (AMD EPYC).

The basins hold 262.000 of the cell's 262 valence electrons, and fill 541.77 of its 541.77 Å³. An atom's charge is the valence count that the calculation gives it, less the electrons N in its basin. Its radius is that of a sphere of the basin's volume.

| Site | Atoms | Fractional position | Valence | N | Charge (e) | Volume (Å³) | Radius (Å) |
| --- | --- | --- | --- | --- | --- | --- | --- |
| Sn1 | 1 | 0.777 0.330 0.330 | 14 | 12.629 | +1.371 | 28.36 | 1.89 |
| Sn2 | 1 | 0.087 0.001 0.339 | 14 | 12.630 | +1.370 | 28.39 | 1.89 |
| Sn3 | 1 | 0.772 0.996 0.004 | 14 | 12.623 | +1.377 | 28.90 | 1.90 |
| Sn4 | 1 | 0.090 0.337 0.664 | 14 | 12.624 | +1.376 | 28.88 | 1.90 |
| B1 | 1 | 0.636 0.663 0.007 | 3 | 0.627 | +2.373 | 1.78 | 0.75 |
| B2 | 1 | 0.229 0.670 0.660 | 3 | 0.627 | +2.373 | 1.79 | 0.75 |
| B3 | 1 | 0.638 0.327 0.664 | 3 | 0.622 | +2.378 | 1.76 | 0.75 |
| B4 | 1 | 0.246 0.327 0.339 | 3 | 0.624 | +2.376 | 1.77 | 0.75 |
| B5 | 1 | 0.617 0.006 0.328 | 3 | 0.623 | +2.377 | 1.77 | 0.75 |
| B6 | 1 | 0.221 0.006 0.004 | 3 | 0.623 | +2.377 | 1.76 | 0.75 |
| Pb1 | 1 | 0.431 0.666 0.333 | 16 | 14.486 | +1.514 | 21.18 | 1.72 |
| Pb2 | 1 | 0.087 0.660 0.006 | 16 | 14.701 | +1.299 | 29.91 | 1.93 |
| Pb3 | 1 | 0.433 0.334 0.995 | 16 | 14.487 | +1.513 | 21.27 | 1.72 |
| Pb4 | 1 | 0.775 0.671 0.660 | 16 | 14.702 | +1.298 | 29.94 | 1.93 |
| Pb5 | 1 | 0.430 0.999 0.672 | 16 | 14.487 | +1.513 | 21.29 | 1.72 |
| O1 | 1 | 0.616 0.938 0.215 | 6 | 7.502 | -1.502 | 16.09 | 1.57 |
| O2 | 1 | 0.225 0.771 0.479 | 6 | 7.501 | -1.501 | 16.21 | 1.57 |
| O3 | 1 | 0.242 0.146 0.407 | 6 | 7.502 | -1.502 | 15.97 | 1.56 |
| O4 | 1 | 0.622 0.187 0.258 | 6 | 7.501 | -1.501 | 15.99 | 1.56 |
| O5 | 1 | 0.644 0.563 0.189 | 6 | 7.503 | -1.503 | 16.30 | 1.57 |
| O6 | 1 | 0.245 0.394 0.453 | 6 | 7.502 | -1.502 | 16.07 | 1.57 |
| O7 | 1 | 0.627 0.584 0.906 | 6 | 7.479 | -1.479 | 16.51 | 1.58 |
| O8 | 1 | 0.261 0.440 0.161 | 6 | 7.475 | -1.475 | 16.04 | 1.56 |
| O9 | 1 | 0.234 0.826 0.077 | 6 | 7.476 | -1.476 | 16.39 | 1.58 |
| O10 | 1 | 0.633 0.845 0.929 | 6 | 7.503 | -1.503 | 16.46 | 1.58 |
| O11 | 1 | 0.637 0.220 0.845 | 6 | 7.503 | -1.503 | 16.39 | 1.58 |
| O12 | 1 | 0.219 0.082 0.109 | 6 | 7.501 | -1.501 | 16.45 | 1.58 |
| O13 | 1 | 0.642 0.253 0.557 | 6 | 7.502 | -1.502 | 16.42 | 1.58 |
| O14 | 1 | 0.223 0.112 0.823 | 6 | 7.503 | -1.503 | 16.44 | 1.58 |
| O15 | 1 | 0.228 0.488 0.740 | 6 | 7.503 | -1.503 | 16.42 | 1.58 |
| O16 | 1 | 0.622 0.507 0.592 | 6 | 7.475 | -1.475 | 16.29 | 1.57 |
| O17 | 1 | 0.603 0.895 0.507 | 6 | 7.476 | -1.476 | 16.07 | 1.57 |
| O18 | 1 | 0.237 0.749 0.762 | 6 | 7.478 | -1.478 | 16.51 | 1.58 |

For an error bar the charges were found again in r²SCAN with lighter settings: 500 eV, a 2×2×2 mesh, a grid of 100×108×108 points and no rVV10.

```
* Integrated atomic properties
# Integrable properties 1 to 4
# Id   cp   ncp   Name  Z   mult     Volume            Pop             Lap          electrons
  1    1    1      B    5   --   1.23927115E+01  2.62324387E+00  1.73592896E-01  6.41918040E-01
  2    2    2      B    5   --   1.24252745E+01  2.63251607E+00 -1.09920190E-01  6.42042589E-01
  3    3    3      B    5   --   1.22182402E+01  2.63246467E+00 -2.78077335E-01  6.36493586E-01
  4    4    4      B    5   --   1.23265239E+01  2.62200716E+00  3.76276578E-01  6.37553075E-01
  5    5    5      B    5   --   1.23375005E+01  2.62507157E+00 -1.18974829E-01  6.37786992E-01
  6    6    6      B    5   --   1.22104499E+01  2.63224629E+00 -7.04580248E-01  6.36396005E-01
  7    7    7      O    8   --   1.08516754E+02  9.41771161E+00  6.79898361E-01  7.49821721E+00
  8    8    8      O    8   --   1.09316035E+02  9.44815240E+00 -1.97541691E+00  7.49713213E+00
  9    9    9      O    8   --   1.07636449E+02  9.57570761E+00 -7.72414344E-02  7.49814839E+00
  10   10   10     O    8   --   1.07788778E+02  9.56201956E+00 -8.76672462E-01  7.49724924E+00
  11   11   11     O    8   --   1.09889668E+02  9.44237992E+00  1.33121609E+00  7.49907022E+00
  12   12   12     O    8   --   1.08355144E+02  9.42095585E+00  1.13250222E+00  7.49885340E+00
  13   13   13     O    8   --   1.11316271E+02  9.51448459E+00  1.96917321E-01  7.47464048E+00
  14   14   14     O    8   --   1.08090546E+02  9.47194815E+00 -1.30423042E+00  7.47157788E+00
  15   15   15     O    8   --   1.10512411E+02  9.39617491E+00 -2.91426310E-01  7.47230435E+00
  16   16   16     O    8   --   1.10975107E+02  9.44136301E+00  2.57019537E-02  7.49868649E+00
  17   17   17     O    8   --   1.10491958E+02  9.51649192E+00  9.30491502E-01  7.49919618E+00
  18   18   18     O    8   --   1.10841624E+02  9.54188357E+00  1.10472209E+00  7.49749043E+00
  19   19   19     O    8   --   1.10661160E+02  9.48112717E+00  7.77030155E-01  7.49879108E+00
  20   20   20     O    8   --   1.10810524E+02  9.51944701E+00  6.32631793E-01  7.49884617E+00
  21   21   21     O    8   --   1.10708383E+02  9.50156379E+00  2.03536036E-01  7.49967131E+00
  22   22   22     O    8   --   1.09843714E+02  9.52021296E+00 -9.98810817E-01  7.47113174E+00
  23   23   23     O    8   --   1.08288449E+02  9.40456789E+00  1.78111995E-01  7.47145378E+00
  24   24   24     O    8   --   1.11315568E+02  9.45557467E+00  3.49433500E-01  7.47395042E+00
  25   25   25     Sn   50  --   1.91420704E+02  4.65133656E+01  2.41829085E-02  1.26281384E+01
  26   26   26     Sn   50  --   1.91652536E+02  4.67857078E+01  2.17683526E-01  1.26290169E+01
  27   27   27     Sn   50  --   1.94967899E+02  4.70836950E+01 -4.50284752E-01  1.26223806E+01
  28   28   28     Sn   50  --   1.94870148E+02  4.82780661E+01 -3.74363307E-01  1.26225870E+01
  29   29   29     Pb   82  --   1.42811239E+02  1.06942505E+02  1.79841425E+00  1.44824214E+01
  30   30   30     Pb   82  --   2.01810521E+02  7.65778704E+01 -4.82224425E-02  1.46980159E+01
  31   31   31     Pb   82  --   1.43570957E+02  7.38795731E+01 -1.34275991E+00  1.44847606E+01
  32   32   32     Pb   82  --   2.01995337E+02  7.35001407E+01 -1.47337925E-01  1.46992686E+01
  33   33   33     Pb   82  --   1.43671185E+02  7.78419601E+01 -1.03402387E+00  1.44848039E+01
------------------------------------------------------------------------------------------------
  Sum                            3.65603977E+03  7.83802200E+02 -3.66238151E-11  2.61999995E+02
```

critic2 took 3.8 s, reading the grids included, with 16 threads (AMD EPYC).

Then they were found with those settings in the hybrid HSE06.

```
       N       E                     dE             d eps       ncg     rms          rms(c)
DAV:   1    -0.271314872380E+03   -0.27131E+03   -0.14525E+01  4000   0.429E+01    0.299E+00
DAV:   2    -0.271398903339E+03   -0.84031E-01   -0.21687E+00  4728   0.155E+01    0.247E+00
DAV:   3    -0.271286622323E+03    0.11228E+00   -0.21624E-01  4032   0.581E+00    0.163E+00
DAV:   4    -0.271246369692E+03    0.40253E-01   -0.10732E-01  4136   0.368E+00    0.107E+00
DAV:   5    -0.271232247069E+03    0.14123E-01   -0.36905E-02  3628   0.200E+00    0.717E-01
DAV:   6    -0.271226899653E+03    0.53474E-02   -0.14056E-02  2924   0.127E+00    0.484E-01
DAV:   7    -0.271224861481E+03    0.20382E-02   -0.57407E-03  2492   0.806E-01    0.336E-01
DAV:   8    -0.271224067995E+03    0.79349E-03   -0.25336E-03  2076   0.597E-01    0.239E-01
DAV:   9    -0.271223723933E+03    0.34406E-03   -0.10887E-03  1580   0.493E-01    0.173E-01
DAV:  10    -0.271223584138E+03    0.13980E-03   -0.74975E-04  1492   0.484E-01    0.130E-01
DAV:  11    -0.271223549262E+03    0.34876E-04   -0.75317E-04  1480   0.462E-01    0.947E-02
DAV:  12    -0.271223564557E+03   -0.15296E-04   -0.61909E-04  1436   0.468E-01    0.719E-02
DAV:  13    -0.271223601916E+03   -0.37359E-04   -0.57105E-04  1388   0.429E-01    0.516E-02
DAV:  14    -0.271223647612E+03   -0.45696E-04   -0.50777E-04  1376   0.430E-01
   1 F= -.27122365E+03 E0= -.27122365E+03  d E =-.629976E-85
```

```
* Integrated atomic properties
# Integrable properties 1 to 4
# Id   cp   ncp   Name  Z   mult     Volume            Pop             Lap          electrons
  1    1    1      B    5   --   1.26326541E+01  2.63914983E+00  1.56190187E-01  6.57653073E-01
  2    2    2      B    5   --   1.26619550E+01  2.64836786E+00 -2.58742958E-01  6.57726484E-01
  3    3    3      B    5   --   1.24620762E+01  2.64838817E+00 -2.05140833E-01  6.52239204E-01
  4    4    4      B    5   --   1.25653437E+01  2.63775429E+00  5.71046855E-01  6.53133201E-01
  5    5    5      B    5   --   1.25765501E+01  2.64083649E+00  2.76366196E-02  6.53380723E-01
  6    6    6      B    5   --   1.24547123E+01  2.64818956E+00 -5.86674735E-01  6.52164056E-01
  7    7    7      O    8   --   1.08942357E+02  9.42428877E+00  5.83703465E-01  7.50464508E+00
  8    8    8      O    8   --   1.09710577E+02  9.45457139E+00 -2.23179727E+00  7.50341407E+00
  9    9    9      O    8   --   1.07964845E+02  9.58133661E+00 -1.87968687E-01  7.50367608E+00
  10   10   10     O    8   --   1.08121318E+02  9.56768288E+00 -7.99731628E-01  7.50280294E+00
  11   11   11     O    8   --   1.10291156E+02  9.44880686E+00  1.49016416E+00  7.50536822E+00
  12   12   12     O    8   --   1.08770433E+02  9.42750199E+00  8.80840408E-01  7.50522982E+00
  13   13   13     O    8   --   1.12097089E+02  9.52526506E+00  2.95883868E-01  7.48533688E+00
  14   14   14     O    8   --   1.08825527E+02  9.48258319E+00 -1.61306288E+00  7.48204469E+00
  15   15   15     O    8   --   1.11271902E+02  9.40706557E+00 -1.97788690E-01  7.48302522E+00
  16   16   16     O    8   --   1.11468742E+02  9.44832815E+00  1.31552115E-01  7.50555923E+00
  17   17   17     O    8   --   1.10933078E+02  9.52312251E+00  9.09210728E-01  7.50574760E+00
  18   18   18     O    8   --   1.11224894E+02  9.54790033E+00  9.66427979E-01  7.50342966E+00
  19   19   19     O    8   --   1.11033976E+02  9.48704436E+00  8.57076020E-01  7.50460208E+00
  20   20   20     O    8   --   1.11254544E+02  9.52602244E+00  5.19628187E-01  7.50533625E+00
  21   21   21     O    8   --   1.11184044E+02  9.50839287E+00  3.74299442E-01  7.50641054E+00
  22   22   22     O    8   --   1.10596973E+02  9.53098557E+00 -8.50295976E-01  7.48179432E+00
  23   23   23     O    8   --   1.09011316E+02  9.41503860E+00 -2.52610446E-02  7.48174580E+00
  24   24   24     O    8   --   1.12104604E+02  9.46644483E+00  3.79916403E-01  7.48471017E+00
  25   25   25     Sn   50  --   1.91336330E+02  4.65002523E+01  7.86477136E-02  1.26155683E+01
  26   26   26     Sn   50  --   1.91563754E+02  4.67725693E+01  1.49104052E-01  1.26162942E+01
  27   27   27     Sn   50  --   1.94877717E+02  4.70695861E+01 -5.61739643E-01  1.26088595E+01
  28   28   28     Sn   50  --   1.94794701E+02  4.82641735E+01 -5.10647338E-01  1.26092917E+01
  29   29   29     Pb   82  --   1.40453878E+02  1.06901308E+02  2.12258041E+00  1.44425862E+01
  30   30   30     Pb   82  --   2.00060534E+02  7.65465705E+01 -8.51737673E-02  1.46671861E+01
  31   31   31     Pb   82  --   1.41220785E+02  7.38402401E+01 -1.22724722E+00  1.44451494E+01
  32   32   32     Pb   82  --   2.00252568E+02  7.34692779E+01 -1.78427052E-01  1.46686148E+01
  33   33   33     Pb   82  --   1.41318838E+02  7.78025007E+01 -9.74208889E-01  1.44452688E+01
------------------------------------------------------------------------------------------------
  Sum                            3.65603977E+03  7.83801547E+02 -8.05167044E-11  2.61999995E+02
```

The error bar is the root of the sum of the squares of the two changes in each element's mean. It covers the settings and the choice between these two functionals, and not the choice of how to divide space.

| Element | First run (e) | Lighter settings (e) | HSE06 (e) | ± |
| --- | --- | --- | --- | --- |
| Sn | +1.374 | +1.374 | +1.387 | 0.013 |
| B | +2.376 | +2.361 | +2.346 | 0.021 |
| Pb | +1.427 | +1.430 | +1.466 | 0.036 |
| O | -1.494 | -1.490 | -1.497 | 0.009 |

Hirshfeld's rule divides space otherwise. It shares the density at each point among the atoms in proportion to their free, neutral densities, and usually gives smaller charges. Here it was applied to the smooth valence density of the first run.

```
* Integrated atomic properties
# Integrable properties 1 to 4
# Id   cp   ncp   Name  Z   mult     Volume            Pop             Lap          electrons
  1    1    1      B    5   --   7.91500246E+01  4.79794173E+00  4.04852730E+00  2.82385581E+00
  2    2    2      B    5   --   7.90997250E+01  4.79030685E+00  4.02193070E+00  2.82300374E+00
  3    3    3      B    5   --   8.00700553E+01  4.79431668E+00  4.03451801E+00  2.82120777E+00
  4    4    4      B    5   --   7.88675296E+01  4.78477507E+00  4.03946407E+00  2.81669428E+00
  5    5    5      B    5   --   7.89387288E+01  4.80895383E+00  4.03183037E+00  2.81660123E+00
  6    6    6      B    5   --   8.02363180E+01  4.78953714E+00  4.03947537E+00  2.82187164E+00
  7    7    7      O    8   --   5.94695886E+01  8.31936346E+00 -2.71716103E+00  6.30049372E+00
  8    8    8      O    8   --   5.99318107E+01  8.34519718E+00 -2.70978808E+00  6.30077806E+00
  9    9    9      O    8   --   5.92706076E+01  8.37970502E+00 -2.72987829E+00  6.29934796E+00
  10   10   10     O    8   --   5.93406398E+01  8.33971833E+00 -2.71806375E+00  6.29921988E+00
  11   11   11     O    8   --   6.01578869E+01  8.32965480E+00 -2.70440583E+00  6.30208472E+00
  12   12   12     O    8   --   5.93865171E+01  8.27562053E+00 -2.71045622E+00  6.30042175E+00
  13   13   13     O    8   --   6.10928329E+01  8.32632394E+00 -2.62839466E+00  6.31447199E+00
  14   14   14     O    8   --   6.02797477E+01  8.29332805E+00 -2.62873482E+00  6.31206696E+00
  15   15   15     O    8   --   6.10125111E+01  8.33450022E+00 -2.62287108E+00  6.31494645E+00
  16   16   16     O    8   --   6.02536096E+01  8.45964895E+00 -2.72393625E+00  6.30246995E+00
  17   17   17     O    8   --   6.01744615E+01  8.29449006E+00 -2.69996226E+00  6.30294224E+00
  18   18   18     O    8   --   6.04305090E+01  8.28994801E+00 -2.69196600E+00  6.30225769E+00
  19   19   19     O    8   --   6.03390328E+01  8.30774278E+00 -2.69804723E+00  6.30252292E+00
  20   20   20     O    8   --   6.02928014E+01  8.29599185E+00 -2.69680533E+00  6.30310288E+00
  21   21   21     O    8   --   6.02292912E+01  8.28061138E+00 -2.69370855E+00  6.30282723E+00
  22   22   22     O    8   --   6.08094344E+01  8.30543023E+00 -2.61600859E+00  6.31405657E+00
  23   23   23     O    8   --   6.03583113E+01  8.28443216E+00 -2.62273765E+00  6.31211056E+00
  24   24   24     O    8   --   6.10941602E+01  8.28851731E+00 -2.62060340E+00  6.31408329E+00
  25   25   25     Sn   50  --   2.39226423E+02  4.79368090E+01  2.67289653E+00  1.35956526E+01
  26   26   26     Sn   50  --   2.39262693E+02  4.76366541E+01  2.67061014E+00  1.35954375E+01
  27   27   27     Sn   50  --   2.41243861E+02  4.76988605E+01  2.67984648E+00  1.35861386E+01
  28   28   28     Sn   50  --   2.41182844E+02  5.11657215E+01  2.67010824E+00  1.35873464E+01
  29   29   29     Pb   82  --   2.07001253E+02  7.73256316E+01  2.95098301E+00  1.53994022E+01
  30   30   30     Pb   82  --   2.55901869E+02  7.53285800E+01  2.24215929E+00  1.55058072E+01
  31   31   31     Pb   82  --   2.07836837E+02  8.40289481E+01  2.94632061E+00  1.53997725E+01
  32   32   32     Pb   82  --   2.56061213E+02  7.92027656E+01  2.23901262E+00  1.55072129E+01
  33   33   33     Pb   82  --   2.08036642E+02  7.97551702E+01  2.94584628E+00  1.53997926E+01
------------------------------------------------------------------------------------------------
  Sum                            3.65603977E+03  7.68595196E+02 -1.90707894E-10  2.62000002E+02
```

critic2 took 15.8 s, reading the grids included, with 16 threads (AMD EPYC).

| Element | Valence | Mean N | Hirshfeld charge (e) | Bader charge (e) |
| --- | --- | --- | --- | --- |
| Sn | 14 | 13.591 | +0.409 | +1.374 |
| B | 3 | 2.821 | +0.179 | +2.376 |
| Pb | 16 | 15.442 | +0.558 | +1.427 |
| O | 6 | 6.306 | -0.306 | -1.494 |

The nominal charges are oxidation states that were assumed with the composition, and not calculated, so they need not be this structure's. Against them the mean Bader charges are Sn +1.37 for +2 (69%), B +2.38 for +3 (79%), Pb +1.43 for +2 (71%) and O -1.49 for -2 (75%).

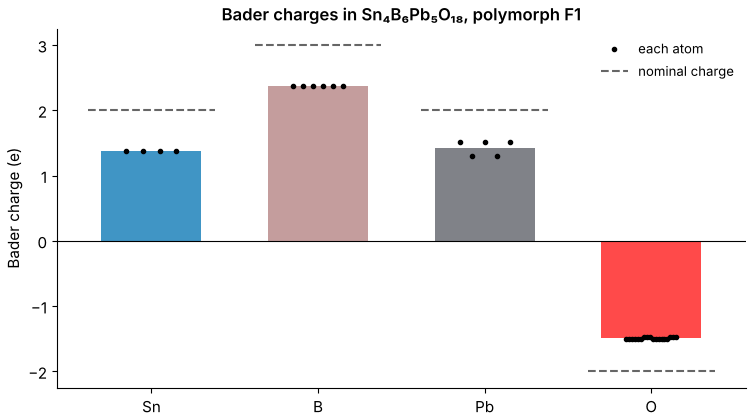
Ordering F1-7 (P1). The Bader charge of each atom (dots) and each element's mean (bars), with the assumed nominal charges (dashed).

Neighbours are pairs with no third atom in the sphere that they span, and within 1.2 times either atom's nearest distance, with each distance scaled by the two covalent radii. A contact with under a fifth of the density of the densest one between the same elements is left out, as is one whose line dips twice. Along each pair's straight line the density of all electrons was interpolated, and its least value found. That lies close to the bond critical point of an unbent bond. It is low where closed shells touch, and higher where electrons are shared. Its place divides the distance into two radii.

| Pair | Distance (Å) | In the cell | Least density (e/Å³) | First radius (Å) | Second radius (Å) |
| --- | --- | --- | --- | --- | --- |
| B1–O7 | 1.370 | 1 | 1.423 | 0.45 | 0.92 |
| B2–O18 | 1.371 | 1 | 1.422 | 0.45 | 0.92 |
| B6–O9 | 1.371 | 1 | 1.419 | 0.45 | 0.92 |
| B3–O16 | 1.372 | 1 | 1.415 | 0.45 | 0.92 |
| B4–O8 | 1.373 | 1 | 1.414 | 0.45 | 0.92 |
| B5–O17 | 1.373 | 1 | 1.415 | 0.45 | 0.92 |
| B1–O5 | 1.377 | 1 | 1.393 | 0.45 | 0.92 |
| B3–O13 | 1.377 | 1 | 1.389 | 0.45 | 0.92 |
| B6–O12 | 1.377 | 1 | 1.389 | 0.45 | 0.92 |
| B2–O15 | 1.378 | 1 | 1.387 | 0.45 | 0.92 |
| B2–O2 | 1.378 | 1 | 1.390 | 0.45 | 0.92 |
| B3–O11 | 1.378 | 1 | 1.384 | 0.45 | 0.92 |
| B6–O14 | 1.378 | 1 | 1.384 | 0.45 | 0.92 |
| B1–O10 | 1.379 | 1 | 1.385 | 0.46 | 0.92 |
| B4–O3 | 1.379 | 1 | 1.385 | 0.46 | 0.92 |
| B5–O4 | 1.379 | 1 | 1.383 | 0.46 | 0.92 |
| B4–O6 | 1.380 | 1 | 1.377 | 0.46 | 0.92 |
| B5–O1 | 1.381 | 1 | 1.376 | 0.46 | 0.93 |
| Sn2–O12 | 2.064 | 1 | 0.653 | 1.05 | 1.01 |
| Sn1–O13 | 2.065 | 1 | 0.651 | 1.05 | 1.01 |
| Sn4–O14 | 2.066 | 1 | 0.651 | 1.05 | 1.01 |
| Sn3–O11 | 2.068 | 1 | 0.647 | 1.05 | 1.01 |
| Sn4–O6 | 2.082 | 1 | 0.625 | 1.06 | 1.02 |
| Sn1–O4 | 2.084 | 1 | 0.623 | 1.06 | 1.02 |
| Sn2–O3 | 2.084 | 1 | 0.621 | 1.06 | 1.02 |
| Sn3–O1 | 2.085 | 1 | 0.622 | 1.06 | 1.02 |
| Sn1–O5 | 2.086 | 1 | 0.624 | 1.06 | 1.02 |
| Sn3–O10 | 2.086 | 1 | 0.625 | 1.06 | 1.02 |
| Sn4–O15 | 2.086 | 1 | 0.624 | 1.06 | 1.02 |
| Sn2–O2 | 2.091 | 1 | 0.618 | 1.07 | 1.02 |
| Pb2–O9 | 2.202 | 1 | 0.561 | 1.17 | 1.03 |
| Pb4–O16 | 2.204 | 1 | 0.559 | 1.17 | 1.04 |
| Pb4–O17 | 2.230 | 1 | 0.526 | 1.18 | 1.05 |
| Pb2–O8 | 2.232 | 1 | 0.524 | 1.18 | 1.05 |
| Pb4–O7 | 2.232 | 1 | 0.526 | 1.18 | 1.05 |
| Pb2–O18 | 2.234 | 1 | 0.525 | 1.18 | 1.05 |
| Pb5–O18 | 2.490 | 1 | 0.300 | 1.32 | 1.17 |
| Pb3–O7 | 2.493 | 1 | 0.299 | 1.32 | 1.17 |
| Pb5–O17 | 2.495 | 1 | 0.299 | 1.32 | 1.17 |
| Pb3–O8 | 2.499 | 1 | 0.297 | 1.32 | 1.17 |
| Pb1–O16 | 2.533 | 1 | 0.277 | 1.34 | 1.19 |
| Pb3–O4 | 2.537 | 1 | 0.274 | 1.34 | 1.19 |
| Pb5–O3 | 2.538 | 1 | 0.273 | 1.35 | 1.19 |
| Pb1–O2 | 2.540 | 1 | 0.271 | 1.35 | 1.19 |
| Pb1–O9 | 2.540 | 1 | 0.272 | 1.35 | 1.19 |
| Pb1–O5 | 2.560 | 1 | 0.261 | 1.36 | 1.20 |
| Pb1–O6 | 2.562 | 1 | 0.262 | 1.36 | 1.20 |
| Pb1–O1 | 2.564 | 1 | 0.261 | 1.36 | 1.21 |
| Pb5–O10 | 2.576 | 1 | 0.253 | 1.37 | 1.21 |
| Pb3–O15 | 2.580 | 1 | 0.251 | 1.37 | 1.21 |
| Pb5–O13 | 2.593 | 1 | 0.244 | 1.37 | 1.22 |
| Pb3–O12 | 2.594 | 1 | 0.244 | 1.37 | 1.22 |
| Pb3–O11 | 2.603 | 1 | 0.241 | 1.38 | 1.22 |
| Pb5–O14 | 2.608 | 1 | 0.238 | 1.38 | 1.23 |

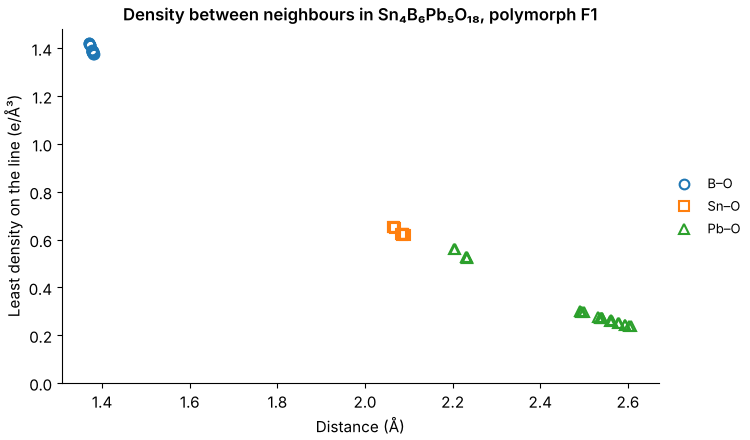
Ordering F1-7 (P1). The least electron density on the straight line between each pair of neighbours, against their distance.

This is the density in e/Å³ along the densest contact of each pair of elements, against the share of the way from the first atom to the second.

| Share | B–O, 1.37 Å | Sn–O, 2.06 Å | Pb–O, 2.20 Å |
| --- | --- | --- | --- |
| 0.15 | 11.9 | 32.2 | 50 |
| 0.20 | 4.22 | 21 | 20.1 |
| 0.25 | 2.03 | 11.2 | 10.2 |
| 0.30 | 1.48 | 5.27 | 4.99 |
| 0.35 | 1.44 | 2.46 | 2.44 |
| 0.40 | 1.58 | 1.26 | 1.29 |
| 0.45 | 1.81 | 0.792 | 0.779 |
| 0.50 | 2.12 | 0.657 | 0.587 |
| 0.55 | 2.53 | 0.701 | 0.572 |
| 0.60 | 3.07 | 0.89 | 0.695 |
| 0.65 | 3.78 | 1.26 | 0.99 |
| 0.70 | 4.66 | 1.89 | 1.53 |
| 0.75 | 5.7 | 2.88 | 2.44 |
| 0.80 | 7.02 | 4.34 | 3.87 |
| 0.85 | 11.5 | 6.21 | 5.8 |

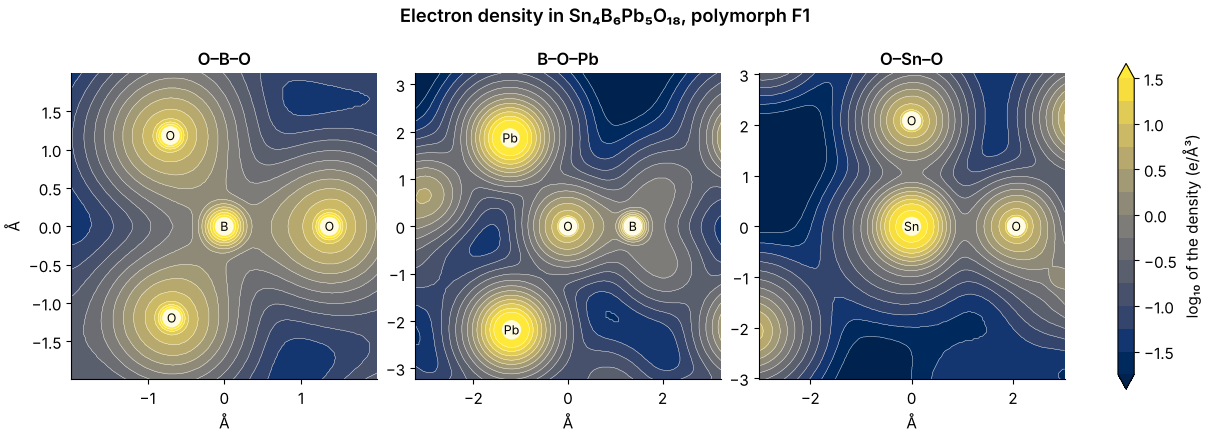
Ordering F1-7 (P1). The density of all electrons in planes through O–B–O, B–O–Pb and O–Sn–O, with contours a quarter of a decade apart. Atoms within 0.35 Å of a plane are labelled.

The electron localisation function, ELF, is near 1 where electrons pair, 0.5 in a uniform gas, and near 0 between closed shells. It was found from the smooth valence orbitals on a grid of 50×54×54 points, so it is only qualitative near a nucleus, and means nothing inside the cores. These are its values along the same lines.

| Share | B–O | Sn–O | Pb–O |
| --- | --- | --- | --- |
| 0.25 | 0.45 | 0.03 | 0.16 |
| 0.30 | 0.65 | 0.10 | 0.15 |
| 0.35 | 0.79 | 0.17 | 0.23 |
| 0.40 | 0.85 | 0.22 | 0.30 |
| 0.45 | 0.87 | 0.23 | 0.29 |
| 0.50 | 0.88 | 0.26 | 0.23 |
| 0.55 | 0.88 | 0.40 | 0.28 |
| 0.60 | 0.86 | 0.62 | 0.48 |
| 0.65 | 0.82 | 0.78 | 0.71 |
| 0.70 | 0.76 | 0.84 | 0.82 |
| 0.75 | 0.66 | 0.83 | 0.83 |

| Pair | Mean ELF where the density is least |
| --- | --- |
| B–O | 0.75 |
| Sn–O | 0.27 |
| Pb–O | 0.15 |

Only the outer shell of B counts in this ELF, which raises it beside that element even where a bond is ionic. A high value there doesn't show covalent bonding.

Its maxima above 0.6 that lie over 0.45 Å from every nucleus mark bonding pairs, lone pairs, or the closed outer shell of an anion or a cation. One this close to a heavy atom can lie inside its core. In a void with almost no density the function is unreliable. Those over 0.5 Å beyond the nearest atom's covalent radius aren't listed. This is the highest beside each site.

| Nearest site | ELF | Fractional position | Distance (Å) | Next nearest | Its distance (Å) |
| --- | --- | --- | --- | --- | --- |
| B4 | 0.88 | 0.240 0.241 0.370 | 0.66 | O3 | 0.72 |
| O10 | 0.88 | 0.640 0.759 0.963 | 0.65 | B1 | 0.73 |
| B5 | 0.88 | 0.620 0.093 0.296 | 0.66 | O4 | 0.72 |
| O15 | 0.88 | 0.220 0.574 0.704 | 0.66 | B2 | 0.73 |
| B2 | 0.88 | 0.220 0.722 0.574 | 0.66 | O2 | 0.72 |
| O5 | 0.88 | 0.660 0.611 0.222 | 0.64 | B1 | 1.71 |
| O14 | 0.88 | 0.220 0.074 0.778 | 0.63 | B6 | 1.75 |
| B1 | 0.88 | 0.640 0.611 0.093 | 0.65 | O5 | 0.73 |
| O12 | 0.88 | 0.220 0.167 0.074 | 0.64 | B6 | 1.79 |
| O11 | 0.88 | 0.640 0.259 0.889 | 0.63 | B3 | 1.75 |
| O2 | 0.88 | 0.220 0.722 0.444 | 0.63 | B2 | 1.70 |
| O6 | 0.88 | 0.240 0.352 0.407 | 0.66 | B4 | 0.73 |
| O1 | 0.88 | 0.620 0.963 0.278 | 0.68 | B5 | 0.71 |
| B3 | 0.88 | 0.640 0.296 0.611 | 0.64 | O13 | 0.74 |
| O13 | 0.88 | 0.640 0.167 0.593 | 0.65 | B3 | 1.79 |
| B6 | 0.88 | 0.220 0.037 0.056 | 0.64 | O12 | 0.74 |
| O17 | 0.88 | 0.620 0.944 0.426 | 0.63 | B5 | 0.75 |
| O7 | 0.88 | 0.640 0.500 0.944 | 0.64 | B1 | 1.76 |
| O4 | 0.88 | 0.640 0.222 0.185 | 0.57 | B5 | 1.67 |
| O3 | 0.88 | 0.220 0.111 0.481 | 0.59 | B4 | 1.67 |
| O18 | 0.88 | 0.240 0.704 0.722 | 0.64 | B2 | 0.74 |
| O16 | 0.88 | 0.640 0.426 0.630 | 0.63 | B3 | 0.76 |
| O9 | 0.88 | 0.220 0.907 0.037 | 0.63 | B6 | 0.76 |
| O8 | 0.88 | 0.240 0.389 0.241 | 0.64 | B4 | 0.76 |
| Sn1 | 0.84 | 0.960 0.352 0.296 | 1.52 | B4 | 2.37 |
| Sn2 | 0.84 | 0.900 0.981 0.352 | 1.54 | B5 | 2.33 |
| Sn4 | 0.83 | 0.920 0.407 0.611 | 1.50 | B3 | 2.39 |
| Sn3 | 0.83 | 0.940 0.926 0.056 | 1.49 | B6 | 2.39 |
| Pb4 | 0.61 | 0.920 0.759 0.685 | 1.49 | O18 | 2.68 |
| Pb2 | 0.61 | 0.940 0.574 0.981 | 1.49 | O7 | 2.65 |

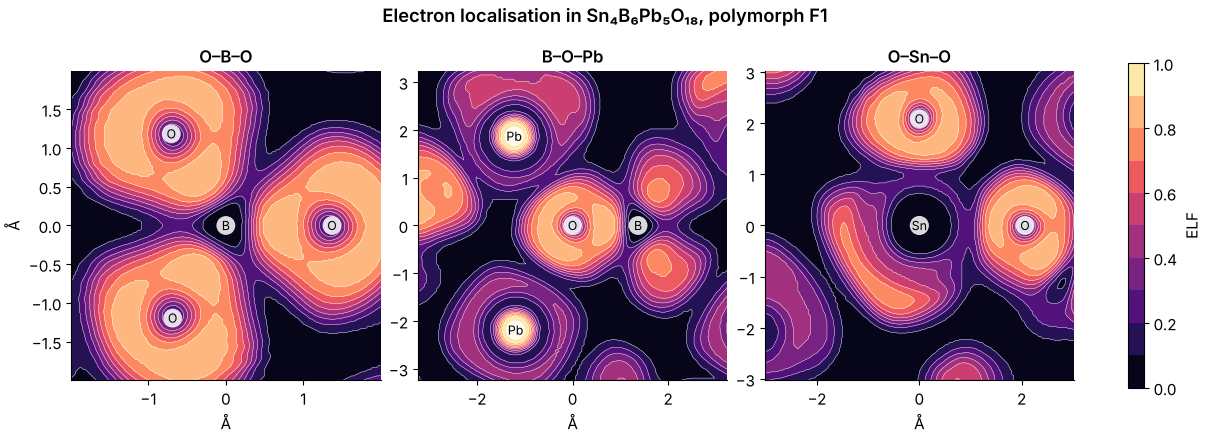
Ordering F1-7 (P1). The electron localisation function of the valence electrons in planes through O–B–O, B–O–Pb and O–Sn–O. Atoms within 0.35 Å of a plane are labelled, and values inside their cores mean nothing. Any specks or ragged edges where the density is low are numerical noise.

VASP averages an electron's electrostatic energy in the smooth density over a small sphere round each nucleus. Between atoms of one element, a lower energy tends to bind the core electrons more tightly. It isn't a core level, which also feels exchange and correlation, and the true shape of the atom's own shells inside its sphere. So calculated core levels can split by more or less. These are VASP's values in eV, with the atoms in order of atomic number.

```
 average (electrostatic) potential at core
       1 -31.4191       2 -31.4271       3 -31.3924       4 -31.4731       5 -31.4687
       6 -31.3800       7-121.6534       8-121.6431       9-121.6377      10-121.6383
      11-121.6296      12-121.6562      13-121.5168      14-121.5152      15-121.4519
      16-121.6540      17-121.6018      18-121.5830      19-121.5828      20-121.5966
      21-121.6504      22-121.4612      23-121.5121      24-121.5252      25 -83.1035
      26 -83.1073      27 -83.1278      28 -83.1249      29 -58.2103      30 -58.5973
      31 -58.2154      32 -58.5936      33 -58.2152
```

| Site | Energy at the core (eV) | Below the element's mean (eV) | Madelung potential of the Bader charges (V) | Of the nominal charges (V) |
| --- | --- | --- | --- | --- |
| Sn1 | -83.103 | -0.01 | -13.04 | -18.37 |
| Sn2 | -83.107 | -0.01 | -13.02 | -18.36 |
| Sn3 | -83.128 | +0.01 | -13.32 | -18.70 |
| Sn4 | -83.125 | +0.01 | -13.31 | -18.68 |
| B1 | -31.419 | -0.01 | -35.07 | -45.73 |
| B2 | -31.427 | 0.00 | -35.08 | -45.77 |
| B3 | -31.392 | -0.03 | -35.06 | -45.78 |
| B4 | -31.473 | +0.05 | -35.12 | -45.93 |
| B5 | -31.469 | +0.04 | -35.14 | -45.97 |
| B6 | -31.380 | -0.05 | -35.05 | -45.77 |
| Pb1 | -58.210 | -0.16 | -17.11 | -23.41 |
| Pb2 | -58.597 | +0.23 | -11.26 | -16.58 |
| Pb3 | -58.215 | -0.15 | -17.10 | -23.41 |
| Pb4 | -58.594 | +0.23 | -11.23 | -16.56 |
| Pb5 | -58.215 | -0.15 | -17.10 | -23.41 |
| O1 | -121.653 | +0.07 | +18.90 | +24.40 |
| O2 | -121.643 | +0.06 | +19.09 | +24.78 |
| O3 | -121.638 | +0.05 | +18.97 | +24.48 |
| O4 | -121.638 | +0.05 | +18.96 | +24.48 |
| O5 | -121.630 | +0.05 | +19.22 | +24.96 |
| O6 | -121.656 | +0.07 | +18.96 | +24.49 |
| O7 | -121.517 | -0.07 | +18.73 | +24.62 |
| O8 | -121.515 | -0.07 | +18.49 | +24.17 |
| O9 | -121.452 | -0.13 | +18.73 | +24.57 |
| O10 | -121.654 | +0.07 | +19.04 | +24.72 |
| O11 | -121.602 | +0.02 | +19.13 | +24.76 |
| O12 | -121.583 | 0.00 | +19.16 | +24.83 |
| O13 | -121.583 | 0.00 | +19.19 | +24.85 |
| O14 | -121.597 | +0.01 | +19.12 | +24.77 |
| O15 | -121.650 | +0.07 | +19.06 | +24.75 |
| O16 | -121.461 | -0.12 | +18.64 | +24.45 |
| O17 | -121.512 | -0.07 | +18.50 | +24.19 |
| O18 | -121.525 | -0.06 | +18.71 | +24.60 |

The Madelung potentials are Ewald sums over point charges at the other nuclei. A higher one binds electrons more tightly, but it leaves out the atom's own charge and the shapes of its neighbours, so it need not follow small shifts. Their energy, E = ½ Σ qV, is -18.00 eV per atom with the Bader charges and -31.30 with the nominal ones.

### Means over the orderings

The weights are scaled to add to one: 0.808 and 0.192. The spread is the weighted standard deviation.

| Element | Bader charge (e) | Spread between orderings (e) | Volume (Å³) |
| --- | --- | --- | --- |
| Sn | +1.374 | 0.000 | 28.74 |
| B | +2.375 | 0.000 | 1.77 |
| Pb | +1.427 | 0.000 | 24.67 |
| O | -1.494 | 0.000 | 16.28 |

| Pair | Distance (Å) | Least density (e/Å³) | Orderings that have it |
| --- | --- | --- | --- |
| B–O | 1.376 | 1.396 | F1-3 (P1) and F1-7 (P1) |
| Sn–O | 2.077 | 0.634 | F1-3 (P1) and F1-7 (P1) |
| Pb–O | 2.473 | 0.333 | F1-3 (P1) and F1-7 (P1) |

## Thermal expansion and heat capacity of polymorph F1

The phonons here are calculated in the learned interatomic potential that was used for the structure search.

A harmonic crystal doesn't expand. A real one does because its frequencies change with strain, so that straining it can lower the phonons' free energy at the cost of some elastic energy. Two routes are taken. The first expands to first order about the static structure, which gives every direction. The second finds the least of the free energy over several volumes, which also gives the bulk modulus against temperature, but it keeps the static shape of the cell at each volume. Neither includes the change of frequency that the phonons' own amplitudes bring.

Polymorph F1 is an ensemble of orderings. The values are for ordering F1-3 (P1, 33 atoms), ordering F1-7 (P1, 33 atoms) and ordering F1-1 (P3, 33 atoms), which stand for 69%, 16% and 15% of its weight at 300 K, each for itself and for any uncalculated orderings that are assigned to it. Its values are their averages with those weights, scaled to add up to one, at every temperature, and a spread is their weighted standard deviation. Each is a periodic ordering, so disorder within a crystal isn't included.

### Ordering F1-3

The ordering (P1, 33 atoms) was taken from DFT and relaxed again in the learned potential, since phonons need a structure at rest in the forces that are used. Its volume went from 16.429 to 16.417 Å³ per atom, a change of −0.1%, and the furthest that an atom moved within the cell was 0.072 Å. The conventional cell is then a = 8.272, b = 8.696 and c = 8.696 Å, with α = 60.0°, β = 90.0° and γ = 90.0°.

The force constants come from moving each of the 33 atoms of the primitive cell by ±0.02 Å along three axes, in a supercell of 2673 atoms whose shortest repeat is 36.0 Å. On a mesh of 8×8×8 wave vectors, which avoids Γ, the frequencies reach 39.91 THz and average 13.13 THz. The lowest is 0.14 THz, so none is imaginary.

The mesh's modes are spread as follows, per atom of the crystal. Each mode is divided among the elements by their shares of its kinetic energy.

| Frequency (THz) | All | B | O | Sn | Pb |
| --- | --- | --- | --- | --- | --- |
| 0.00 to 1.33 | 0.1783 | 0.0044 | 0.0301 | 0.0364 | 0.1073 |
| 1.33 to 2.66 | 0.4835 | 0.0131 | 0.1165 | 0.1283 | 0.2256 |
| 2.66 to 3.99 | 0.3477 | 0.0108 | 0.1437 | 0.1030 | 0.0902 |
| 3.99 to 5.32 | 0.1734 | 0.0090 | 0.1344 | 0.0183 | 0.0116 |
| 5.32 to 6.65 | 0.1722 | 0.0114 | 0.1386 | 0.0166 | 0.0057 |
| 6.65 to 7.98 | 0.0085 | 0.0007 | 0.0068 | 0.0009 | 0.0002 |
| 7.98 to 9.31 | 0.1362 | 0.0123 | 0.1075 | 0.0107 | 0.0058 |
| 9.31 to 10.64 | 0.2023 | 0.0213 | 0.1556 | 0.0209 | 0.0045 |
| 10.64 to 11.97 | 0.1792 | 0.0209 | 0.1364 | 0.0199 | 0.0021 |
| 11.97 to 13.30 | 0.0277 | 0.0051 | 0.0190 | 0.0032 | 0.0004 |
| 17.30 to 18.63 | 0.2242 | 0.0191 | 0.2024 | 0.0021 | 0.0006 |
| 18.63 to 19.96 | 0.1394 | 0.0124 | 0.1244 | 0.0024 | 0.0002 |
| 21.29 to 22.62 | 0.1818 | 0.1367 | 0.0449 | 0.0002 | 0.0001 |
| 27.94 to 29.27 | 0.1818 | 0.0001 | 0.1810 | 0.0005 | 0.0001 |
| 35.92 to 37.25 | 0.1753 | 0.1313 | 0.0439 | 0.0000 | 0.0000 |
| 37.25 to 38.58 | 0.1116 | 0.0820 | 0.0296 | 0.0000 | 0.0000 |
| 38.58 to 39.91 | 0.0767 | 0.0550 | 0.0216 | 0.0000 | 0.0000 |

#### Heat capacity and entropy

With x = hν/kT, a mode adds k·x²eˣ/(eˣ − 1)² to the heat capacity, k[x/(eˣ − 1) − ln(1 − e⁻ˣ)] to the entropy, and hν/2 + kT ln(1 − e⁻ˣ) to the free energy. These are averaged over the mesh, and given per atom. The mean square frequency is 316.66 THz², which corresponds to a Debye temperature of (h/k)·√(5⟨ν²⟩/3) = 1103 K.

| T (K) | Free energy (meV) | Energy (meV) | Entropy (k) | Cv (k) | Cv (J/(g K)) |
| --- | --- | --- | --- | --- | --- |
| 0 | 81.44 | 81.44 | 0.0000 | 0.0000 | 0.0000 |
| 30 | 81.25 | 81.85 | 0.2294 | 0.4270 | 0.0629 |
| 40 | 80.99 | 82.29 | 0.3770 | 0.6022 | 0.0887 |
| 50 | 80.60 | 82.88 | 0.5274 | 0.7472 | 0.1100 |
| 75 | 79.08 | 84.80 | 0.8851 | 1.0185 | 0.1499 |
| 100 | 76.82 | 87.22 | 1.2068 | 1.2196 | 0.1796 |
| 125 | 73.90 | 90.03 | 1.4970 | 1.3830 | 0.2036 |
| 150 | 70.39 | 93.16 | 1.7617 | 1.5219 | 0.2241 |
| 200 | 61.76 | 100.23 | 2.2324 | 1.7522 | 0.2580 |
| 250 | 51.23 | 108.20 | 2.6441 | 1.9391 | 0.2855 |
| 300 | 39.03 | 116.89 | 3.0118 | 2.0944 | 0.3083 |
| 350 | 25.33 | 126.21 | 3.3447 | 2.2241 | 0.3274 |
| 400 | 10.25 | 136.03 | 3.6490 | 2.3327 | 0.3434 |
| 450 | −6.08 | 146.28 | 3.9291 | 2.4233 | 0.3568 |
| 500 | −23.58 | 156.89 | 4.1885 | 2.4990 | 0.3679 |
| 600 | −61.73 | 178.96 | 4.6550 | 2.6155 | 0.3851 |
| 700 | −103.64 | 201.87 | 5.0648 | 2.6983 | 0.3973 |
| 800 | −148.89 | 225.40 | 5.4292 | 2.7583 | 0.4061 |
| 900 | −197.11 | 249.37 | 5.7568 | 2.8028 | 0.4126 |
| 1000 | −248.02 | 273.67 | 6.0539 | 2.8364 | 0.4176 |

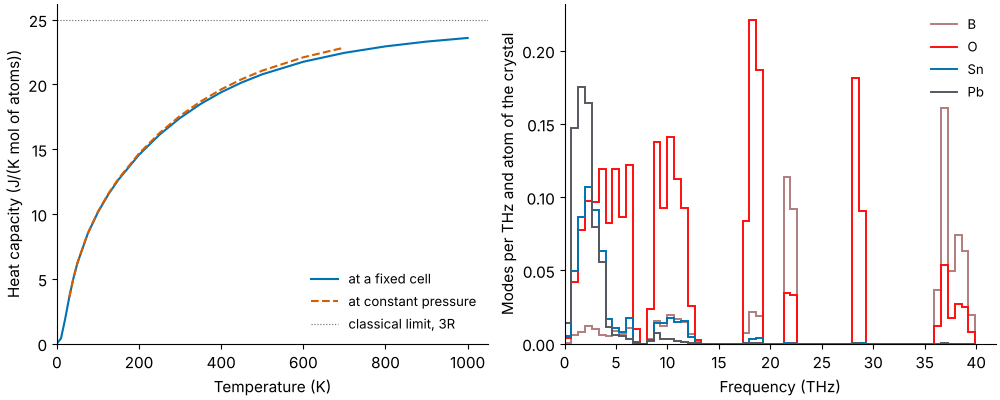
The lattice's heat capacity in ordering F1-3 (left), and the density of the phonons from which it comes, divided among the elements by their shares of each mode's kinetic energy (right). The curve at constant pressure ends before the strain from warming passes 1.7% in the mean or 3% in one direction.

#### Stiffness

The cell was strained by ±0.6% in each of the six Voigt directions, with shears as engineering strains, and its atoms were relaxed each time. x, y and z are the Cartesian axes in which the conventional cell's unit vectors are a = (−1.000, 0.000, 0.000), b = (0.000, −0.500, −0.866), c = (0.000, −1.000, 0.000). Stresses are in GPa, and positive in tension.

| Strain | xx | yy | zz | yz | xz | xy | Energy (meV/atom) | Largest shift (Å) |
| --- | --- | --- | --- | --- | --- | --- | --- | --- |
| +xx | 0.164 | 0.079 | 0.079 | 0.000 | 0.000 | 0.000 | 0.051 | 0.015 |
| −xx | −0.208 | −0.116 | −0.116 | 0.000 | 0.000 | 0.000 | 0.064 | 0.015 |
| +yy | 0.082 | 0.524 | 0.153 | −0.001 | 0.000 | −0.024 | 0.160 | 0.044 |
| −yy | −0.112 | −0.522 | −0.160 | −0.001 | −0.001 | 0.025 | 0.164 | 0.048 |
| +zz | 0.082 | 0.152 | 0.525 | −0.001 | 0.000 | 0.024 | 0.163 | 0.046 |
| −zz | −0.111 | −0.159 | −0.522 | −0.001 | 0.001 | −0.026 | 0.168 | 0.048 |
| +yz | 0.000 | 0.001 | 0.001 | 0.185 | 0.025 | 0.000 | 0.061 | 0.019 |
| −yz | 0.000 | 0.001 | 0.001 | −0.183 | −0.025 | 0.001 | 0.060 | 0.020 |
| +xz | −0.012 | −0.013 | −0.009 | 0.025 | 0.096 | 0.006 | 0.033 | 0.011 |
| −xz | −0.011 | −0.011 | −0.011 | −0.026 | −0.096 | 0.006 | 0.033 | 0.012 |
| +xy | −0.009 | −0.034 | 0.015 | −0.001 | −0.001 | 0.090 | 0.032 | 0.012 |
| −xy | −0.011 | 0.015 | −0.037 | 0.001 | 0.000 | −0.098 | 0.034 | 0.011 |

Each column of the stiffness is the difference between two such stresses over 0.012. So C₁₁ = (0.164 − (−0.208))/0.012 = 30.9 GPa. Making the matrix symmetric and giving it the relaxed structure's symmetry changes no entry by more than 0.3 GPa.

| C (GPa) | xx | yy | zz | yz | xz | xy |
| --- | --- | --- | --- | --- | --- | --- |
| xx | 30.9 | 16.2 | 16.2 | 0.0 | 0.0 | 0.0 |
| yy | 16.2 | 87.2 | 26.0 | 0.0 | −0.1 | −4.2 |
| zz | 16.2 | 26.0 | 87.2 | 0.0 | 0.1 | 4.2 |
| yz | 0.0 | 0.0 | 0.0 | 30.6 | 4.2 | −0.1 |
| xz | 0.0 | −0.1 | 0.1 | 4.2 | 15.8 | 0.0 |
| xy | 0.0 | −4.2 | 4.2 | −0.1 | 0.0 | 15.8 |

Its least eigenvalue is 14.7 GPa, so it resists every strain. Its inverse is the compliance S, and one over the sum of S's upper left nine entries is the static bulk modulus under even pressure, 27.0 GPa.

#### Grüneisen parameters

The force constants were calculated again in each of the twelve strained cells. A mode with eigenvector e and angular frequency ω then has γᵢ = −⟨e|∂D/∂εᵢ|e⟩/(2ω²) = −∂ln ω/∂εᵢ, where D is the dynamical matrix, and its volume parameter is the mean of γ along x, y and z. The optical modes at Γ are these. Each tensor is given the relaxed structure's symmetry, since a supercell can have less. Modes within 0.005 THz share their mean. No separate long-range electric term is added to the phonons, so the splitting of longitudinal from transverse optical modes is missing at Γ and rough near it.

| Mode | THz | Mostly | γ xx | γ yy | γ zz | γ volume |
| --- | --- | --- | --- | --- | --- | --- |
| 4 | 0.93 | Pb 42% | −0.05 | −1.78 | −1.78 | −1.20 |
| 5 | 0.98 | Pb 44% | 2.23 | −6.41 | −6.41 | −3.53 |
| 6 | 0.98 | Pb 45% | 1.38 | −5.96 | −5.96 | −3.51 |
| 7 | 1.37 | Pb 63% | 1.63 | 0.17 | 0.17 | 0.65 |
| 8 | 1.46 | Pb 81% | 1.65 | 0.68 | 0.68 | 1.00 |
| 9 | 1.47 | Pb 82% | 1.60 | 0.55 | 0.55 | 0.90 |
| 10 | 1.62 | Pb 47% | 2.26 | −1.21 | −1.21 | −0.05 |
| 11 | 1.63 | Pb 46% | 2.26 | −1.21 | −1.21 | −0.05 |
| 12 | 1.79 | Sn 40% | 1.71 | 0.50 | 0.50 | 0.91 |
| 13 | 1.81 | Sn 41% | 1.46 | 0.55 | 0.55 | 0.85 |
| 14 | 1.97 | Pb 43% | 1.40 | 1.12 | 1.12 | 1.21 |
| 15 | 1.98 | Pb 43% | 1.33 | 1.05 | 1.05 | 1.14 |
| 16 | 2.07 | Pb 57% | 0.50 | −0.94 | −0.94 | −0.46 |
| 17 | 2.23 | Pb 55% | 0.92 | 0.34 | 0.34 | 0.53 |
| 18 | 2.44 | Pb 60% | 1.51 | 0.71 | 0.71 | 0.97 |
| 19 | 2.52 | O 46% | 1.75 | 2.66 | 2.66 | 2.35 |
| 20 | 2.55 | Pb 52% | 0.84 | −0.01 | −0.01 | 0.27 |
| 21 | 2.56 | Pb 53% | 0.97 | −0.09 | −0.09 | 0.26 |
| 22 | 2.71 | Pb 35% | 1.03 | 0.71 | 0.71 | 0.82 |
| 23 | 2.72 | Pb 36% | 1.03 | 0.71 | 0.71 | 0.82 |
| 24 | 2.82 | Pb 41% | 1.35 | 1.30 | 1.30 | 1.32 |
| 25 | 2.82 | Pb 41% | 1.35 | 1.30 | 1.30 | 1.32 |
| 26 | 2.94 | Sn 56% | 1.97 | 2.79 | 2.79 | 2.52 |
| 27 | 2.97 | Sn 64% | 0.97 | 0.19 | 0.19 | 0.45 |
| 28 | 2.97 | Sn 64% | 1.12 | 0.27 | 0.27 | 0.55 |
| 29 | 3.61 | Pb 42% | 0.61 | −0.19 | −0.19 | 0.07 |
| 30 | 3.61 | Pb 42% | 0.61 | −0.19 | −0.19 | 0.07 |
| 31 | 3.70 | Pb 63% | −0.15 | 0.47 | 0.47 | 0.26 |
| 32 | 3.74 | O 45% | −0.08 | −0.76 | −0.76 | −0.53 |
| 33 | 4.23 | O 75% | 0.77 | −0.92 | −0.92 | −0.36 |
| 34 | 4.24 | O 75% | 0.75 | −0.98 | −0.98 | −0.40 |
| 35 | 4.25 | O 54% | 0.20 | 1.90 | 1.90 | 1.34 |
| 36 | 4.71 | O 89% | 0.60 | 0.42 | 0.42 | 0.48 |
| 37 | 4.71 | O 89% | 0.60 | 0.42 | 0.42 | 0.48 |
| 38 | 4.85 | O 72% | −0.05 | 1.84 | 1.84 | 1.21 |
| 39 | 5.26 | O 80% | 0.17 | −0.06 | −0.06 | 0.02 |
| 40 | 5.75 | O 82% | −0.02 | 1.64 | 1.64 | 1.09 |
| 41 | 5.97 | O 82% | 0.04 | 0.62 | 0.62 | 0.43 |
| 42 | 5.97 | O 82% | 0.04 | 0.62 | 0.62 | 0.43 |
| 43 | 6.12 | O 86% | 0.28 | 0.33 | 0.33 | 0.31 |
| 44 | 6.12 | O 86% | 0.28 | 0.33 | 0.33 | 0.31 |
| 45 | 6.21 | O 79% | 0.22 | 1.12 | 1.12 | 0.82 |
| 46 | 8.77 | O 82% | 0.44 | 0.41 | 0.41 | 0.42 |
| 47 | 8.77 | O 82% | 0.44 | 0.41 | 0.41 | 0.42 |
| 48 | 9.18 | O 80% | 0.24 | 1.18 | 1.18 | 0.87 |
| 49 | 9.18 | O 80% | 0.24 | 1.18 | 1.18 | 0.87 |
| 50 | 9.23 | O 75% | 0.14 | 0.32 | 0.32 | 0.26 |
| 51 | 9.69 | O 75% | 0.38 | 1.34 | 1.34 | 1.02 |
| 52 | 9.69 | O 75% | 0.38 | 1.34 | 1.34 | 1.02 |
| 53 | 9.76 | O 71% | −0.15 | 1.12 | 1.12 | 0.70 |
| 54 | 9.89 | O 70% | 0.15 | 1.54 | 1.54 | 1.08 |
| 55 | 10.32 | O 80% | 0.30 | 0.51 | 0.51 | 0.44 |
| 56 | 10.32 | O 80% | 0.30 | 0.51 | 0.51 | 0.44 |
| 57 | 10.42 | O 78% | 0.19 | 0.31 | 0.31 | 0.27 |
| 58 | 10.64 | O 79% | 0.30 | 0.44 | 0.44 | 0.39 |
| 59 | 10.65 | O 79% | 0.30 | 0.44 | 0.44 | 0.39 |
| 60 | 11.16 | O 78% | 0.19 | 1.31 | 1.31 | 0.93 |
| 61 | 11.22 | O 79% | 0.21 | 0.67 | 0.67 | 0.51 |
| 62 | 11.22 | O 79% | 0.21 | 0.67 | 0.67 | 0.51 |
| 63 | 12.79 | O 64% | 0.06 | 0.78 | 0.78 | 0.54 |
| 64 | 17.83 | O 91% | 0.03 | 0.00 | 0.00 | 0.01 |
| 65 | 17.83 | O 91% | 0.03 | 0.00 | 0.00 | 0.01 |
| 66 | 17.98 | O 91% | −0.01 | −0.17 | −0.17 | −0.12 |
| 67 | 18.10 | O 89% | 0.03 | 0.18 | 0.18 | 0.13 |
| 68 | 18.10 | O 89% | 0.03 | 0.18 | 0.18 | 0.13 |
| 69 | 18.49 | O 89% | 0.06 | 0.12 | 0.12 | 0.10 |
| 70 | 18.50 | O 89% | 0.06 | 0.12 | 0.12 | 0.10 |
| 71 | 18.72 | O 89% | 0.08 | 0.65 | 0.65 | 0.46 |
| 72 | 18.76 | O 91% | 0.10 | 0.49 | 0.49 | 0.36 |
| 73 | 18.76 | O 91% | 0.10 | 0.49 | 0.49 | 0.36 |
| 74 | 19.04 | O 89% | 0.09 | 0.77 | 0.77 | 0.54 |
| 75 | 19.04 | O 89% | 0.08 | 0.78 | 0.78 | 0.55 |
| 76 | 21.68 | B 79% | −0.24 | −0.29 | −0.29 | −0.27 |
| 77 | 21.83 | B 77% | −0.29 | 0.12 | 0.12 | −0.02 |
| 78 | 21.89 | B 77% | −0.25 | 0.09 | 0.09 | −0.02 |
| 79 | 21.89 | B 77% | −0.25 | 0.09 | 0.09 | −0.02 |
| 80 | 22.02 | B 77% | −0.18 | 0.15 | 0.15 | 0.04 |
| 81 | 22.35 | B 68% | −0.16 | 0.18 | 0.18 | 0.07 |
| 82 | 28.23 | O 100% | 0.05 | 0.30 | 0.30 | 0.22 |
| 83 | 28.31 | O 100% | 0.05 | 0.31 | 0.31 | 0.22 |
| 84 | 28.31 | O 100% | 0.05 | 0.31 | 0.31 | 0.22 |
| 85 | 28.47 | O 100% | 0.06 | −0.20 | −0.20 | −0.11 |
| 86 | 28.91 | O 99% | 0.04 | 0.22 | 0.22 | 0.16 |
| 87 | 29.21 | O 99% | 0.09 | 0.37 | 0.37 | 0.27 |
| 88 | 36.32 | B 75% | 0.05 | 0.36 | 0.36 | 0.26 |
| 89 | 36.33 | B 75% | 0.07 | 0.37 | 0.37 | 0.27 |
| 90 | 36.68 | B 75% | 0.09 | 0.35 | 0.35 | 0.26 |
| 91 | 36.69 | B 75% | 0.09 | 0.35 | 0.35 | 0.26 |
| 92 | 36.83 | B 75% | 0.07 | 0.47 | 0.47 | 0.33 |
| 93 | 36.84 | B 75% | 0.07 | 0.47 | 0.47 | 0.33 |
| 94 | 37.70 | B 75% | 0.08 | 0.44 | 0.44 | 0.32 |
| 95 | 37.70 | B 75% | 0.08 | 0.44 | 0.44 | 0.32 |
| 96 | 38.10 | B 73% | 0.06 | 0.15 | 0.15 | 0.12 |
| 97 | 38.39 | B 73% | 0.01 | 0.54 | 0.54 | 0.37 |
| 98 | 38.79 | B 72% | 0.06 | 0.35 | 0.35 | 0.26 |
| 99 | 38.80 | B 72% | 0.06 | 0.35 | 0.35 | 0.26 |

Over the whole mesh, with the branches numbered by frequency at each wave vector:

| Branch | Range (THz) | Mean γ | Its standard deviation | Heat capacity at 300 K (k) | Mostly |
| --- | --- | --- | --- | --- | --- |
| 1 | 0.14 to 0.94 | 0.94 | 1.72 | 0.999 | Pb 64% |
| 2 | 0.22 to 1.01 | −0.09 | 1.71 | 0.999 | Pb 61% |
| 3 | 0.38 to 1.09 | −0.17 | 2.01 | 0.998 | Pb 60% |
| 4 | 0.83 to 1.21 | 0.24 | 1.03 | 0.998 | Pb 59% |
| 5 | 0.97 to 1.32 | 0.76 | 1.04 | 0.997 | Pb 60% |
| 6 | 1.03 to 1.37 | 1.05 | 0.91 | 0.997 | Pb 57% |
| 7 | 1.32 to 1.54 | 0.99 | 0.51 | 0.996 | Pb 58% |
| 8 | 1.41 to 1.58 | 0.67 | 0.49 | 0.995 | Pb 56% |
| 9 | 1.47 to 1.66 | 0.34 | 0.55 | 0.995 | Pb 55% |
| 10 | 1.54 to 1.73 | 0.50 | 0.34 | 0.994 | Pb 52% |
| 11 | 1.56 to 1.82 | 0.66 | 0.49 | 0.994 | Pb 48% |
| 12 | 1.75 to 1.89 | 0.65 | 0.40 | 0.993 | Pb 44% |
| 13 | 1.79 to 2.00 | 0.57 | 0.30 | 0.992 | Pb 44% |
| 14 | 1.92 to 2.08 | 0.42 | 0.29 | 0.992 | Pb 42% |
| 15 | 1.97 to 2.16 | 0.62 | 0.42 | 0.991 | Pb 43% |
| 16 | 2.07 to 2.29 | 0.76 | 0.40 | 0.990 | Pb 51% |
| 17 | 2.20 to 2.33 | 0.70 | 0.29 | 0.989 | Pb 48% |
| 18 | 2.27 to 2.43 | 0.61 | 0.24 | 0.988 | Pb 40% |
| 19 | 2.36 to 2.52 | 0.87 | 0.30 | 0.988 | Pb 41% |
| 20 | 2.41 to 2.56 | 1.01 | 0.28 | 0.987 | Pb 45% |
| 21 | 2.47 to 2.61 | 1.11 | 0.21 | 0.986 | Pb 39% |
| 22 | 2.54 to 2.73 | 0.84 | 0.43 | 0.985 | Pb 34% |
| 23 | 2.62 to 2.79 | 1.06 | 0.34 | 0.984 | Pb 35% |
| 24 | 2.67 to 2.86 | 1.20 | 0.27 | 0.984 | Sn 36% |
| 25 | 2.83 to 2.98 | 0.45 | 0.38 | 0.982 | O 34% |
| 26 | 2.85 to 3.10 | 0.64 | 0.22 | 0.981 | Sn 41% |
| 27 | 2.98 to 3.26 | 0.74 | 0.56 | 0.979 | O 44% |
| 28 | 3.01 to 3.35 | 0.53 | 0.49 | 0.978 | O 49% |
| 29 | 3.33 to 3.59 | 0.46 | 0.27 | 0.975 | O 47% |
| 30 | 3.40 to 3.63 | 0.56 | 0.30 | 0.974 | O 44% |
| 31 | 3.52 to 3.77 | 0.39 | 0.48 | 0.973 | O 48% |
| 32 | 3.62 to 4.13 | 0.47 | 0.37 | 0.971 | O 48% |
| 33 | 3.70 to 4.20 | 0.64 | 0.31 | 0.969 | O 55% |
| 34 | 3.84 to 4.26 | 0.96 | 0.28 | 0.966 | O 56% |
| 35 | 4.00 to 4.55 | 0.57 | 0.43 | 0.961 | O 74% |
| 36 | 4.37 to 4.70 | 0.19 | 0.28 | 0.956 | O 80% |
| 37 | 4.63 to 4.84 | 0.18 | 0.27 | 0.953 | O 82% |
| 38 | 4.79 to 5.03 | 0.34 | 0.21 | 0.950 | O 82% |
| 39 | 4.95 to 5.26 | 0.35 | 0.11 | 0.947 | O 85% |
| 40 | 5.30 to 5.73 | 0.32 | 0.24 | 0.940 | O 81% |
| 41 | 5.67 to 5.89 | 0.53 | 0.05 | 0.933 | O 82% |
| 42 | 5.85 to 6.24 | 0.73 | 0.10 | 0.926 | O 80% |
| 43 | 6.13 to 6.47 | 0.63 | 0.06 | 0.920 | O 80% |
| 44 | 6.20 to 6.60 | 0.46 | 0.10 | 0.914 | O 80% |
| 45 | 6.30 to 6.70 | 0.49 | 0.05 | 0.912 | O 80% |
| 46 | 8.49 to 8.78 | 0.44 | 0.03 | 0.856 | O 79% |
| 47 | 8.64 to 8.85 | 0.51 | 0.04 | 0.852 | O 81% |
| 48 | 8.98 to 9.14 | 1.03 | 0.13 | 0.842 | O 78% |
| 49 | 9.08 to 9.29 | 1.10 | 0.15 | 0.839 | O 80% |
| 50 | 9.22 to 9.40 | 0.78 | 0.12 | 0.834 | O 75% |
| 51 | 9.33 to 9.67 | 0.83 | 0.14 | 0.829 | O 75% |
| 52 | 9.71 to 10.13 | 0.46 | 0.23 | 0.816 | O 77% |
| 53 | 9.83 to 10.25 | 0.47 | 0.21 | 0.811 | O 77% |
| 54 | 10.00 to 10.38 | 0.44 | 0.11 | 0.804 | O 77% |
| 55 | 10.21 to 10.64 | 0.53 | 0.09 | 0.800 | O 77% |
| 56 | 10.35 to 10.74 | 0.60 | 0.11 | 0.794 | O 79% |
| 57 | 10.47 to 10.84 | 0.63 | 0.10 | 0.788 | O 78% |
| 58 | 10.65 to 11.20 | 0.61 | 0.10 | 0.781 | O 77% |
| 59 | 10.68 to 11.31 | 0.59 | 0.15 | 0.775 | O 76% |
| 60 | 11.07 to 11.57 | 0.40 | 0.11 | 0.764 | O 76% |
| 61 | 11.22 to 11.84 | 0.55 | 0.06 | 0.759 | O 76% |
| 62 | 11.28 to 12.43 | 0.58 | 0.10 | 0.748 | O 72% |
| 63 | 11.64 to 12.87 | 0.59 | 0.09 | 0.737 | O 70% |
| 64 | 17.74 to 17.84 | −0.07 | 0.02 | 0.530 | O 92% |
| 65 | 17.84 to 17.93 | −0.01 | 0.01 | 0.526 | O 91% |
| 66 | 17.97 to 18.06 | −0.02 | 0.03 | 0.522 | O 91% |
| 67 | 18.11 to 18.26 | 0.09 | 0.03 | 0.516 | O 89% |
| 68 | 18.12 to 18.34 | 0.06 | 0.04 | 0.513 | O 89% |
| 69 | 18.31 to 18.49 | 0.18 | 0.04 | 0.509 | O 90% |
| 70 | 18.44 to 18.60 | 0.17 | 0.04 | 0.505 | O 89% |
| 71 | 18.58 to 18.71 | 0.42 | 0.03 | 0.500 | O 91% |
| 72 | 18.65 to 18.87 | 0.37 | 0.04 | 0.497 | O 90% |
| 73 | 18.75 to 18.94 | 0.43 | 0.03 | 0.493 | O 89% |
| 74 | 19.02 to 19.13 | 0.53 | 0.02 | 0.486 | O 88% |
| 75 | 19.03 to 19.21 | 0.50 | 0.03 | 0.483 | O 88% |
| 76 | 21.70 to 21.77 | −0.27 | 0.01 | 0.398 | B 78% |
| 77 | 21.82 to 21.95 | −0.01 | 0.01 | 0.393 | B 77% |
| 78 | 21.89 to 21.98 | −0.01 | 0.01 | 0.392 | B 76% |
| 79 | 21.89 to 22.00 | 0.01 | 0.03 | 0.391 | B 75% |
| 80 | 22.02 to 22.39 | 0.04 | 0.01 | 0.386 | B 73% |
| 81 | 22.17 to 22.50 | 0.06 | 0.00 | 0.382 | B 72% |
| 82 | 28.22 to 28.27 | 0.22 | 0.00 | 0.227 | O 100% |
| 83 | 28.27 to 28.31 | 0.22 | 0.00 | 0.227 | O 100% |
| 84 | 28.28 to 28.32 | 0.22 | 0.00 | 0.226 | O 100% |
| 85 | 28.46 to 28.49 | −0.11 | 0.00 | 0.223 | O 100% |
| 86 | 28.91 to 28.94 | 0.16 | 0.00 | 0.214 | O 99% |
| 87 | 29.19 to 29.23 | 0.27 | 0.00 | 0.208 | O 99% |
| 88 | 36.29 to 36.58 | 0.24 | 0.01 | 0.100 | B 75% |
| 89 | 36.35 to 36.70 | 0.23 | 0.01 | 0.098 | B 75% |
| 90 | 36.68 to 36.79 | 0.28 | 0.01 | 0.097 | B 75% |
| 91 | 36.72 to 36.89 | 0.35 | 0.03 | 0.097 | B 75% |
| 92 | 36.82 to 37.20 | 0.26 | 0.03 | 0.095 | B 75% |
| 93 | 36.88 to 37.49 | 0.32 | 0.02 | 0.093 | B 75% |
| 94 | 37.32 to 38.14 | 0.29 | 0.05 | 0.089 | B 74% |
| 95 | 37.55 to 38.29 | 0.26 | 0.05 | 0.085 | B 73% |
| 96 | 37.94 to 38.47 | 0.28 | 0.06 | 0.083 | B 73% |
| 97 | 38.24 to 39.26 | 0.24 | 0.07 | 0.079 | B 72% |
| 98 | 38.73 to 39.46 | 0.28 | 0.03 | 0.076 | B 72% |
| 99 | 38.81 to 39.91 | 0.29 | 0.02 | 0.075 | B 72% |

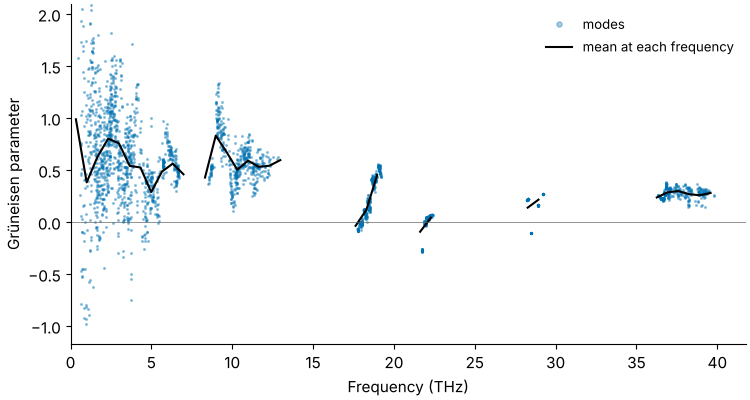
The volume Grüneisen parameters of 2,500 modes of ordering F1-3 picked at random from the mesh, of which 40 lie outside the plot. A positive one softens as the crystal swells. Modes with a negative one hold 10.2% of the heat capacity at 300 K.

#### Expansion to first order

Warming at a fixed cell builds up a thermal pressure, positive in compression, whose slope with temperature is Σ c·γᵢ/V over the modes, where c is a mode's heat capacity. Letting the cell yield turns that into α = S·Σ c·γ/V. At 300 K, Cv = 2.0944 k per atom and V = 16.417 Å³ per atom, so Cv/V = 1.7613 MPa/K.

| Direction | γ, weighted by heat capacity | Thermal pressure's slope (MPa/K) | α (10⁻⁶/K) |
| --- | --- | --- | --- |
| xx | 0.736 | 1.297 | 40.93 |
| yy | 0.436 | 0.767 | 0.93 |
| zz | 0.436 | 0.767 | 0.93 |
| yz | 0.000 | 0.000 | 0.00 |
| xz | 0.000 | 0.000 | 0.00 |
| xy | 0.000 | 0.000 | −0.04 |

The first three add up to a volume coefficient of 42.8×10⁻⁶/K, and the shears are engineering strains. The tensor's principal values are 0.9, 0.9, 40.9×10⁻⁶/K. Zero-point motion alone swells the static cell by 0.58% in volume. The heat capacity at constant pressure adds T·V·α·C·α, which is 0.0194 k per atom at 300 K.

| T (K) | γ = αBV/Cv | α along a (10⁻⁶/K) | along b | along c | α volume | Volume over the static one (%) | Cp (J/(K mol of atoms)) |
| --- | --- | --- | --- | --- | --- | --- | --- |
| 30 | 1.275 | 23.41 | −3.22 | −3.22 | 16.97 | 0.600 | 3.555 |
| 40 | 1.162 | 28.51 | −3.35 | −3.35 | 21.81 | 0.620 | 5.016 |
| 50 | 1.089 | 31.95 | −3.30 | −3.30 | 25.35 | 0.643 | 6.226 |
| 75 | 0.975 | 36.63 | −2.85 | −2.85 | 30.93 | 0.714 | 8.495 |
| 100 | 0.903 | 38.75 | −2.22 | −2.22 | 34.30 | 0.796 | 10.182 |
| 125 | 0.850 | 39.83 | −1.61 | −1.61 | 36.62 | 0.885 | 11.555 |
| 150 | 0.808 | 40.42 | −1.06 | −1.06 | 38.30 | 0.979 | 12.725 |
| 200 | 0.742 | 40.91 | −0.20 | −0.20 | 40.51 | 1.176 | 14.670 |
| 250 | 0.693 | 40.99 | 0.44 | 0.44 | 41.87 | 1.383 | 16.254 |
| 300 | 0.656 | 40.93 | 0.93 | 0.93 | 42.79 | 1.594 | 17.575 |
| 350 | 0.627 | 40.83 | 1.32 | 1.32 | 43.46 | 1.810 | 18.685 |
| 400 | 0.605 | 40.72 | 1.63 | 1.63 | 43.98 | 2.029 | 19.617 |
| 450 | 0.588 | 40.61 | 1.89 | 1.89 | 44.39 | 2.250 | 20.401 |
| 500 | 0.574 | 40.52 | 2.11 | 2.11 | 44.73 | 2.473 | 21.061 |
| 600 | 0.555 | 40.36 | 2.43 | 2.43 | 45.23 | 2.923 | 22.091 |
| 700 | 0.542 | 40.25 | 2.66 | 2.66 | 45.57 | 3.377 | 22.841 |

Under 30 K the mesh is too coarse for the few modes that count. By 800 K the strain from warming has passed 1.7% in the mean or 3% in one direction, and a theory of first order gives no value.

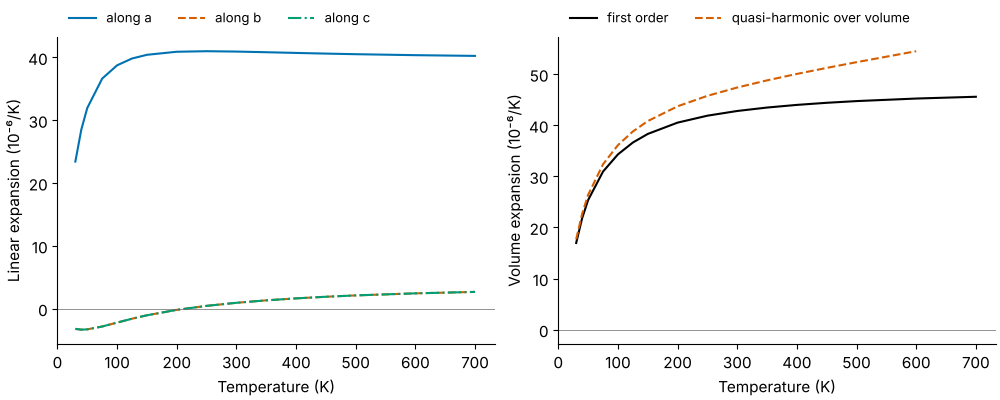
The coefficients of thermal expansion of ordering F1-3, along the conventional cell's axes to first order (left) and of its volume (right). The first-order curves end before the strain from warming passes 1.7% in the mean or 3% in one direction. The quasi-harmonic curve ends where its least free energy leaves the volumes in the fit, or at 1,000 K.

#### The quasi-harmonic approximation over volume

At each of these volumes the cell's shape and the atoms were relaxed in the static potential, and the phonons were calculated again. Energies are in meV per atom, the static one being measured from the static minimum.

| Change (%) | Volume (Å³/atom) | Static energy | Static pressure (GPa) | Lowest mode (THz) | Mean (THz) | Phonons' free energy at 0 K | 300 K | 600 K | 900 K | In the fit |
| --- | --- | --- | --- | --- | --- | --- | --- | --- | --- | --- |
| −3.5 | 15.842 | 1.89 | 1.102 | 0.17 | 13.226 | 82.05 | 40.51 | −59.05 | −193.19 | yes |
| −2.0 | 16.089 | 0.60 | 0.590 | 0.17 | 13.179 | 81.75 | 39.74 | −60.47 | −195.27 | yes |
| −1.0 | 16.253 | 0.15 | 0.293 | 0.16 | 13.152 | 81.59 | 39.32 | −61.23 | −196.39 | yes |
| 0.0 | 16.417 | 0.00 | 0.000 | 0.15 | 13.128 | 81.44 | 39.03 | −61.73 | −197.11 | yes |
| 1.0 | 16.581 | 0.12 | −0.230 | 0.13 | 13.103 | 81.28 | 38.51 | −62.71 | −198.56 | yes |
| 2.0 | 16.745 | 0.46 | −0.425 | 0.10 | 13.083 | 81.16 | 38.11 | −63.46 | −199.66 | yes |
| 3.5 | 16.992 | 1.31 | −0.667 | 0.07 | 13.058 | 81.00 | 37.61 | −64.39 | −201.04 | yes |
| 5.0 | 17.238 | 2.47 | −0.838 | 0.03i | 13.039 | 80.89 | 37.15 | −65.27 | −202.34 | no |
| 7.0 | 17.566 | 4.33 | −0.962 | 0.09i | 13.023 | 80.79 | 36.61 | −66.31 | −203.90 | no |
| 9.5 | 17.977 | 6.88 | −1.016 | 0.14i | 13.014 | 80.73 | 36.13 | −67.24 | −205.26 | no |

Modes that are imaginary or under 0.1 THz are left out of the sums, and take their entropy with them. So the fit uses the longest run of volumes round the static one in which a real lowest mode keeps a third of its frequency, the share that is left out changes by under 0.05%, the cell relaxed, and the results lie on smooth curves.

The static energy is fitted by a third-order Birch–Murnaghan curve, which gives the calculated pressures within 0.02 GPa, and the phonons' free energy by a parabola, which misses it at 300 K by at most 0.104 meV per atom. Their sum F is least at the equilibrium volume. There B = V·∂²F/∂V², α = (∂s/∂V)/B with s the entropy, and Cp = Cv + T·V·B·α².

| T (K) | Volume (Å³/atom) | B (GPa) | α volume (10⁻⁶/K) | The same to first order | Cp (J/(K mol of atoms)) |
| --- | --- | --- | --- | --- | --- |
| 0 | 16.5178 | 24.7 | 0.0 | 0.0 | 0.000 |
| 50 | 16.5290 | 24.4 | 26.4 | 25.4 | 6.258 |
| 75 | 16.5414 | 24.1 | 32.4 | 30.9 | 8.518 |
| 100 | 16.5555 | 23.9 | 36.1 | 34.3 | 10.199 |
| 125 | 16.5710 | 23.6 | 38.8 | 36.6 | 11.568 |
| 150 | 16.5876 | 23.4 | 40.8 | 38.3 | 12.736 |
| 200 | 16.6227 | 22.9 | 43.7 | 40.5 | 14.677 |
| 250 | 16.6600 | 22.3 | 45.8 | 41.9 | 16.259 |
| 300 | 16.6988 | 21.8 | 47.4 | 42.8 | 17.579 |
| 350 | 16.7390 | 21.3 | 48.8 | 43.5 | 18.689 |
| 400 | 16.7804 | 20.8 | 50.0 | 44.0 | 19.622 |
| 450 | 16.8229 | 20.3 | 51.2 | 44.4 | 20.407 |
| 500 | 16.8666 | 19.7 | 52.3 | 44.7 | 21.069 |
| 600 | 16.9571 | 18.7 | 54.5 | 45.2 | 22.102 |

By 700 K the least free energy has left the volumes in the fit, and no value is given.

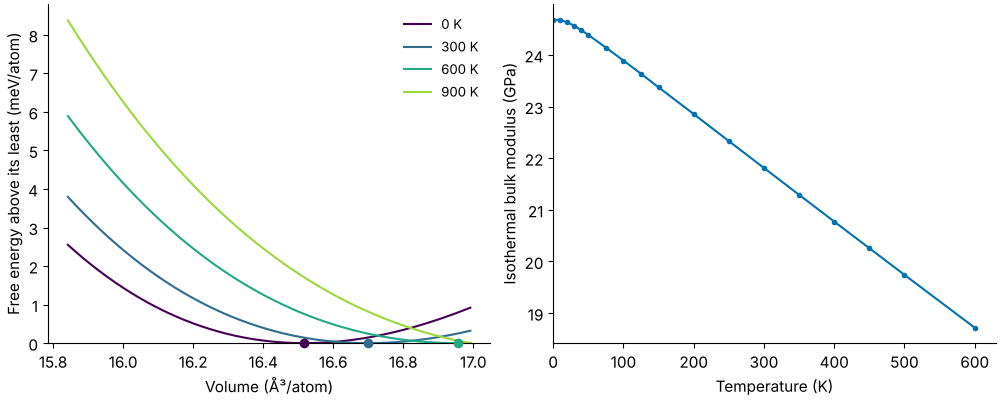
The fitted quasi-harmonic free energy of ordering F1-3 against volume, each curve measured from its own lowest value, with a dot on each minimum that lies inside the range (left). The bulk modulus is the curvature at the minimum (right).

#### Error bars

The first-order calculation was repeated with a supercell of 1089 atoms, a mesh of 6×6×6 and strains of ±1.0%. Its lowest mode is 0.14i THz. At 300 K the two runs give the following.

| Run | α along a (10⁻⁶/K) | along b | along c | α volume | γ = αBV/Cv | Static B (GPa) | Cp (J/(K mol of atoms)) | Entropy (J/(K mol of atoms)) |
| --- | --- | --- | --- | --- | --- | --- | --- | --- |
| Main | 40.93 | 0.93 | 0.93 | 42.79 | 0.66 | 26.99 | 17.58 | 25.04 |
| Repeated | 41.84 | 0.24 | 0.24 | 42.32 | 0.63 | 26.28 | 17.57 | 25.04 |

The fit over volume was repeated without an outer volume.

| Fit | B (GPa) | α volume (10⁻⁶/K) |
| --- | --- | --- |
| All volumes | 21.81 | 47.38 |
| Without the smallest | 20.01 | 52.91 |
| Without the largest | 22.83 | 46.62 |

| Value | Source | Arithmetic | Change |
| --- | --- | --- | --- |
| Volume expansion, first order (10⁻⁶/K) | supercell, mesh and strain | 42.32 − 42.79 | −0.47 |
| Volume expansion, first order (10⁻⁶/K) | the two theories | 47.38 − 42.79 | 4.59 |
| Volume expansion, quasi-harmonic over volume (10⁻⁶/K) | the two theories | 42.79 − 47.38 | −4.59 |
| Volume expansion, quasi-harmonic over volume (10⁻⁶/K) | the fit's range | 52.91 − 47.38 | 5.53 |
| Grüneisen parameter, αBV/Cv | supercell, mesh and strain | 0.63 − 0.66 | −0.03 |
| Grüneisen parameter, αBV/Cv | the two theories | 4.59 × 0.0153, which is BV/Cv in 10⁶ K | 0.07 |
| Cp (J/(K mol of atoms)) | supercell, mesh and strain | 17.57 − 17.58 | −0.01 |
| Cp (J/(K mol of atoms)) | the expansion's bar | 2 × 4.61/42.79 × 0.16, which is Cp − Cv | 0.03 |
| Vibrational entropy (J/(K mol of atoms)) | supercell, mesh and strain | 25.04 − 25.04 | 0.00 |
| Static bulk modulus (GPa) | supercell, mesh and strain | 26.28 − 26.99 | −0.71 |
| Bulk modulus, quasi-harmonic over volume (GPa) | the fit's range | 20.01 − 21.81 | −1.80 |

A value's bar is the root of the sum of the squares of its changes, and at least one in the last place that is printed.

### Ordering F1-7

The ordering (P1, 33 atoms) was taken from DFT and relaxed again in the learned potential, since phonons need a structure at rest in the forces that are used. Its volume went from 16.417 to 16.413 Å³ per atom, a change of 0.0%, and the furthest that an atom moved within the cell was 0.061 Å. The conventional cell is then a = 8.257, b = 8.696 and c = 8.701 Å, with α = 60.1°, β = 89.7° and γ = 89.9°.

The force constants come from moving each of the 33 atoms of the primitive cell by ±0.02 Å along three axes, in a supercell of 2673 atoms whose shortest repeat is 36.1 Å. On a mesh of 8×8×8 wave vectors, which avoids Γ, the frequencies reach 39.75 THz and average 13.11 THz. As interpolated, the lowest is imaginary, at 0.12i THz, and the 0.01% of the modes that are imaginary or under 0.1 THz are left out of every sum.

The softest interpolated modes were calculated again in supercells that hold their wave vectors, which are given in the conventional cell's reciprocal axes.

| q | Atoms in the supercell | Lowest mode as interpolated (THz) | Calculated directly (THz) |
| --- | --- | --- | --- |
| (−1/12, −1/12, 1/12) | 396 | 0.12i | 0.36 |
| (1/2, 0, 0) | 66 | 0.20i | 0.64 |

The mesh's modes are spread as follows, per atom of the crystal. Each mode is divided among the elements by their shares of its kinetic energy.

| Frequency (THz) | All | B | O | Sn | Pb |
| --- | --- | --- | --- | --- | --- |
| 0.00 to 1.33 | 0.1866 | 0.0046 | 0.0335 | 0.0404 | 0.1081 |
| 1.33 to 2.65 | 0.4779 | 0.0132 | 0.1155 | 0.1198 | 0.2293 |
| 2.65 to 3.98 | 0.3434 | 0.0104 | 0.1411 | 0.1089 | 0.0830 |
| 3.98 to 5.30 | 0.1748 | 0.0090 | 0.1343 | 0.0186 | 0.0129 |
| 5.30 to 6.63 | 0.1609 | 0.0107 | 0.1292 | 0.0154 | 0.0056 |
| 6.63 to 7.95 | 0.0200 | 0.0014 | 0.0161 | 0.0020 | 0.0005 |
| 7.95 to 9.28 | 0.1258 | 0.0112 | 0.0994 | 0.0091 | 0.0061 |
| 9.28 to 10.60 | 0.2043 | 0.0210 | 0.1572 | 0.0213 | 0.0048 |
| 10.60 to 11.93 | 0.1836 | 0.0218 | 0.1400 | 0.0193 | 0.0025 |
| 11.93 to 13.25 | 0.0317 | 0.0058 | 0.0219 | 0.0036 | 0.0005 |
| 17.23 to 18.55 | 0.2109 | 0.0178 | 0.1907 | 0.0017 | 0.0008 |
| 18.55 to 19.88 | 0.1527 | 0.0134 | 0.1365 | 0.0027 | 0.0001 |
| 21.20 to 22.53 | 0.1818 | 0.1365 | 0.0451 | 0.0002 | 0.0001 |
| 27.83 to 29.15 | 0.1818 | 0.0001 | 0.1811 | 0.0005 | 0.0001 |
| 35.78 to 37.10 | 0.1605 | 0.1203 | 0.0401 | 0.0000 | 0.0000 |
| 37.10 to 38.43 | 0.1128 | 0.0830 | 0.0298 | 0.0000 | 0.0000 |
| 38.43 to 39.75 | 0.0903 | 0.0652 | 0.0251 | 0.0000 | 0.0000 |

#### Heat capacity and entropy

With x = hν/kT, a mode adds k·x²eˣ/(eˣ − 1)² to the heat capacity, k[x/(eˣ − 1) − ln(1 − e⁻ˣ)] to the entropy, and hν/2 + kT ln(1 − e⁻ˣ) to the free energy. These are averaged over the mesh, and given per atom. The mean square frequency is 316.25 THz², which corresponds to a Debye temperature of (h/k)·√(5⟨ν²⟩/3) = 1102 K.

| T (K) | Free energy (meV) | Energy (meV) | Entropy (k) | Cv (k) | Cv (J/(g K)) |
| --- | --- | --- | --- | --- | --- |
| 0 | 81.35 | 81.35 | 0.0000 | 0.0000 | 0.0000 |
| 30 | 81.15 | 81.77 | 0.2383 | 0.4323 | 0.0636 |
| 40 | 80.88 | 82.22 | 0.3872 | 0.6062 | 0.0892 |
| 50 | 80.48 | 82.80 | 0.5385 | 0.7502 | 0.1104 |
| 75 | 78.93 | 84.73 | 0.8971 | 1.0204 | 0.1502 |
| 100 | 76.65 | 87.15 | 1.2192 | 1.2210 | 0.1798 |
| 125 | 73.70 | 89.96 | 1.5098 | 1.3841 | 0.2038 |
| 150 | 70.16 | 93.10 | 1.7747 | 1.5228 | 0.2242 |
| 200 | 61.47 | 100.17 | 2.2455 | 1.7528 | 0.2581 |
| 250 | 50.89 | 108.14 | 2.6574 | 1.9396 | 0.2856 |
| 300 | 38.64 | 116.84 | 3.0252 | 2.0947 | 0.3084 |
| 350 | 24.87 | 126.16 | 3.3581 | 2.2244 | 0.3275 |
| 400 | 9.74 | 135.98 | 3.6624 | 2.3329 | 0.3435 |
| 450 | −6.65 | 146.23 | 3.9426 | 2.4235 | 0.3568 |
| 500 | −24.20 | 156.84 | 4.2020 | 2.4991 | 0.3679 |
| 600 | −62.47 | 178.91 | 4.6685 | 2.6156 | 0.3851 |
| 700 | −104.50 | 201.83 | 5.0783 | 2.6983 | 0.3972 |
| 800 | −149.86 | 225.35 | 5.4427 | 2.7582 | 0.4061 |
| 900 | −198.20 | 249.32 | 5.7703 | 2.8026 | 0.4126 |
| 1000 | −249.22 | 273.62 | 6.0674 | 2.8362 | 0.4176 |

#### Stiffness

The cell was strained by ±0.6% in each of the six Voigt directions, with shears as engineering strains, and its atoms were relaxed each time. x, y and z are the Cartesian axes in which the conventional cell's unit vectors are a = (1.000, 0.000, 0.000), b = (0.002, 1.000, 0.000), c = (0.005, 0.498, 0.867). Stresses are in GPa, and positive in tension.

| Strain | xx | yy | zz | yz | xz | xy | Energy (meV/atom) | Largest shift (Å) |
| --- | --- | --- | --- | --- | --- | --- | --- | --- |
| +xx | 0.164 | 0.093 | 0.089 | −0.002 | −0.002 | −0.005 | 0.049 | 0.015 |
| −xx | −0.181 | −0.098 | −0.095 | 0.004 | 0.002 | 0.000 | 0.056 | 0.014 |
| +yy | 0.092 | 0.552 | 0.211 | −0.003 | −0.005 | 0.023 | 0.167 | 0.031 |
| −yy | −0.099 | −0.522 | −0.201 | 0.004 | 0.005 | −0.030 | 0.163 | 0.046 |
| +zz | 0.090 | 0.208 | 0.590 | −0.006 | −0.001 | −0.029 | 0.180 | 0.021 |
| −zz | −0.095 | −0.210 | −0.586 | 0.012 | 0.000 | 0.031 | 0.177 | 0.022 |
| +yz | −0.006 | −0.005 | −0.010 | 0.180 | −0.027 | 0.005 | 0.052 | 0.020 |
| −yz | 0.001 | 0.005 | 0.009 | −0.181 | 0.026 | −0.002 | 0.051 | 0.021 |
| +xz | −0.005 | −0.007 | −0.002 | −0.026 | 0.090 | −0.005 | 0.028 | 0.010 |
| −xz | −0.001 | 0.003 | −0.001 | 0.027 | −0.090 | 0.002 | 0.028 | 0.010 |
| +xy | −0.004 | 0.027 | −0.032 | 0.003 | −0.004 | 0.094 | 0.029 | 0.011 |
| −xy | 0.001 | −0.026 | 0.028 | −0.001 | 0.003 | −0.093 | 0.027 | 0.011 |

Each column of the stiffness is the difference between two such stresses over 0.012. So C₁₁ = (0.164 − (−0.181))/0.012 = 28.8 GPa. Making the matrix symmetric and giving it the relaxed structure's symmetry changes no entry by more than 0.3 GPa.

| C (GPa) | xx | yy | zz | yz | xz | xy |
| --- | --- | --- | --- | --- | --- | --- |
| xx | 28.8 | 16.0 | 15.4 | −0.6 | −0.3 | −0.4 |
| yy | 16.0 | 89.5 | 34.5 | −0.8 | −0.8 | 4.4 |
| zz | 15.4 | 34.5 | 98.0 | −1.6 | −0.1 | −5.0 |
| yz | −0.6 | −0.8 | −1.6 | 30.0 | −4.4 | 0.5 |
| xz | −0.3 | −0.8 | −0.1 | −4.4 | 15.1 | −0.6 |
| xy | −0.4 | 4.4 | −5.0 | 0.5 | −0.6 | 15.5 |

Its least eigenvalue is 13.6 GPa, so it resists every strain. Its inverse is the compliance S, and one over the sum of S's upper left nine entries is the static bulk modulus under even pressure, 26.0 GPa.

#### Grüneisen parameters

The force constants were calculated again in each of the twelve strained cells. A mode with eigenvector e and angular frequency ω then has γᵢ = −⟨e|∂D/∂εᵢ|e⟩/(2ω²) = −∂ln ω/∂εᵢ, where D is the dynamical matrix, and its volume parameter is the mean of γ along x, y and z. The optical modes at Γ are these. Modes within 0.005 THz share their mean. No separate long-range electric term is added to the phonons, so the splitting of longitudinal from transverse optical modes is missing at Γ and rough near it.

| Mode | THz | Mostly | γ xx | γ yy | γ zz | γ volume |
| --- | --- | --- | --- | --- | --- | --- |
| 4 | 0.68 | O 34% | 1.54 | −27.29 | −33.78 | −19.84 |
| 5 | 0.81 | Pb 35% | −1.70 | −12.67 | −25.90 | −13.42 |
| 6 | 1.18 | Pb 45% | 1.37 | −4.71 | −7.88 | −3.74 |
| 7 | 1.23 | Pb 72% | 1.41 | −1.36 | −3.44 | −1.13 |
| 8 | 1.43 | Pb 73% | 1.53 | −1.89 | −2.18 | −0.85 |
| 9 | 1.47 | Pb 82% | 1.40 | 1.23 | 0.62 | 1.08 |
| 10 | 1.61 | Pb 50% | 1.99 | −3.45 | −5.61 | −2.36 |
| 11 | 1.67 | Pb 49% | 2.17 | −3.47 | −6.21 | −2.51 |
| 12 | 1.68 | Pb 49% | 0.05 | −1.14 | −2.57 | −1.22 |
| 13 | 1.71 | Pb 39% | 1.04 | 0.20 | −0.46 | 0.26 |
| 14 | 2.00 | Pb 55% | 0.58 | 0.52 | −0.11 | 0.33 |
| 15 | 2.00 | Pb 61% | 0.58 | 0.52 | −0.11 | 0.33 |
| 16 | 2.13 | Pb 56% | −0.02 | 0.14 | −0.13 | −0.01 |
| 17 | 2.18 | Pb 53% | 0.91 | 0.61 | −0.01 | 0.51 |
| 18 | 2.43 | Pb 42% | 1.96 | −1.99 | −1.07 | −0.37 |
| 19 | 2.47 | O 44% | 1.61 | −1.64 | −1.15 | −0.40 |
| 20 | 2.56 | O 41% | 1.20 | 0.36 | −0.76 | 0.27 |
| 21 | 2.58 | Sn 40% | 1.41 | 0.23 | −0.92 | 0.24 |
| 22 | 2.71 | Pb 43% | 0.90 | 1.33 | 0.45 | 0.89 |
| 23 | 2.77 | Sn 51% | −0.25 | −1.13 | −1.09 | −0.82 |
| 24 | 2.77 | Pb 52% | 1.50 | 2.02 | 0.54 | 1.35 |
| 25 | 2.85 | Sn 39% | 1.41 | 0.69 | 0.74 | 0.95 |
| 26 | 2.87 | Pb 42% | 0.62 | −0.49 | −0.91 | −0.26 |
| 27 | 2.92 | Sn 47% | 0.92 | −0.47 | −0.08 | 0.12 |
| 28 | 3.01 | Sn 58% | 0.92 | 0.85 | 0.62 | 0.80 |
| 29 | 3.60 | O 42% | −0.09 | 0.49 | 0.16 | 0.19 |
| 30 | 3.64 | Pb 58% | −0.42 | 0.64 | 0.50 | 0.24 |
| 31 | 3.69 | Sn 43% | 0.11 | −0.60 | −0.68 | −0.39 |
| 32 | 3.96 | O 40% | 0.48 | 0.10 | 0.11 | 0.23 |
| 33 | 3.97 | O 46% | 0.28 | 0.53 | −0.60 | 0.07 |
| 34 | 4.23 | O 76% | 0.90 | −1.42 | −1.21 | −0.58 |
| 35 | 4.31 | O 72% | 0.38 | −0.98 | −1.35 | −0.65 |
| 36 | 4.66 | O 89% | 0.70 | −0.13 | −0.18 | 0.13 |
| 37 | 4.69 | O 89% | 0.67 | 0.57 | −0.12 | 0.37 |
| 38 | 4.81 | O 69% | 0.07 | 1.69 | 1.25 | 1.00 |
| 39 | 5.21 | O 84% | −0.14 | 1.70 | 0.16 | 0.58 |
| 40 | 5.69 | O 78% | 0.08 | 1.27 | 1.13 | 0.83 |
| 41 | 5.97 | O 80% | 0.20 | 0.09 | 0.92 | 0.40 |
| 42 | 6.07 | O 86% | 0.13 | 0.68 | −0.04 | 0.25 |
| 43 | 6.11 | O 87% | 0.28 | 0.32 | −0.40 | 0.06 |
| 44 | 6.19 | O 83% | 0.33 | 0.35 | 0.45 | 0.37 |
| 45 | 6.21 | O 81% | 0.10 | 0.91 | 0.84 | 0.62 |
| 46 | 8.68 | O 84% | 0.32 | 1.10 | 0.99 | 0.80 |
| 47 | 8.82 | O 83% | 0.18 | 1.16 | 1.32 | 0.89 |
| 48 | 9.04 | O 78% | 0.23 | 1.16 | 0.86 | 0.75 |
| 49 | 9.29 | O 78% | 0.27 | 0.93 | 1.05 | 0.75 |
| 50 | 9.41 | O 74% | 0.29 | 0.69 | 1.07 | 0.68 |
| 51 | 9.52 | O 78% | 0.06 | 1.49 | 1.06 | 0.87 |
| 52 | 9.70 | O 77% | 0.26 | 1.25 | 1.36 | 0.96 |
| 53 | 9.71 | O 70% | 0.30 | 0.61 | 1.20 | 0.70 |
| 54 | 9.83 | O 72% | 0.11 | 1.52 | 1.00 | 0.88 |
| 55 | 10.07 | O 78% | 0.24 | 0.99 | 0.35 | 0.53 |
| 56 | 10.40 | O 79% | 0.25 | 0.83 | 0.98 | 0.69 |
| 57 | 10.49 | O 81% | 0.37 | 0.45 | 0.63 | 0.48 |
| 58 | 10.75 | O 79% | 0.22 | 1.25 | 0.47 | 0.65 |
| 59 | 10.79 | O 77% | 0.17 | 0.57 | 0.82 | 0.52 |
| 60 | 10.88 | O 79% | 0.42 | 0.98 | 1.01 | 0.81 |
| 61 | 11.21 | O 78% | 0.16 | 0.18 | 1.16 | 0.50 |
| 62 | 11.24 | O 78% | 0.24 | 0.93 | 0.71 | 0.63 |
| 63 | 12.80 | O 64% | 0.00 | 0.90 | 0.89 | 0.60 |
| 64 | 17.81 | O 90% | 0.04 | 0.04 | 0.08 | 0.05 |
| 65 | 17.88 | O 91% | 0.05 | 0.19 | 0.17 | 0.14 |
| 66 | 17.97 | O 90% | 0.03 | 0.14 | 0.30 | 0.16 |
| 67 | 18.19 | O 89% | 0.07 | 0.11 | 0.62 | 0.27 |
| 68 | 18.27 | O 89% | 0.01 | 0.39 | 0.17 | 0.19 |
| 69 | 18.29 | O 89% | 0.04 | 0.27 | 0.23 | 0.18 |
| 70 | 18.43 | O 92% | 0.08 | 0.14 | 0.44 | 0.22 |
| 71 | 18.68 | O 91% | 0.08 | 0.80 | 0.43 | 0.43 |
| 72 | 18.76 | O 90% | 0.10 | 0.36 | 0.42 | 0.29 |
| 73 | 18.84 | O 89% | 0.08 | 0.82 | 0.23 | 0.38 |
| 74 | 18.95 | O 91% | 0.04 | 0.54 | 0.77 | 0.45 |
| 75 | 18.98 | O 90% | 0.06 | 0.67 | 0.67 | 0.47 |
| 76 | 21.67 | B 77% | −0.30 | −0.14 | −0.03 | −0.16 |
| 77 | 21.79 | B 77% | −0.26 | −0.12 | 0.04 | −0.12 |
| 78 | 21.91 | B 77% | −0.26 | 0.15 | 0.09 | −0.01 |
| 79 | 21.97 | B 78% | −0.20 | 0.17 | 0.09 | 0.02 |
| 80 | 21.97 | B 77% | −0.20 | 0.17 | 0.09 | 0.02 |
| 81 | 22.33 | B 68% | −0.17 | 0.19 | 0.15 | 0.06 |
| 82 | 28.38 | O 100% | 0.02 | 0.31 | 0.23 | 0.19 |
| 83 | 28.39 | O 100% | 0.01 | 0.34 | 0.21 | 0.19 |
| 84 | 28.51 | O 100% | 0.09 | 0.07 | 0.30 | 0.15 |
| 85 | 28.53 | O 100% | 0.09 | 0.07 | 0.29 | 0.15 |
| 86 | 28.73 | O 100% | 0.05 | 0.42 | 0.38 | 0.28 |
| 87 | 28.74 | O 100% | 0.05 | 0.42 | 0.38 | 0.28 |
| 88 | 36.24 | B 75% | 0.05 | 0.32 | 0.54 | 0.30 |
| 89 | 36.41 | B 75% | 0.08 | 0.49 | 0.45 | 0.34 |
| 90 | 36.65 | B 75% | 0.03 | 0.59 | 0.51 | 0.37 |
| 91 | 36.73 | B 75% | 0.12 | 0.25 | 0.46 | 0.28 |
| 92 | 36.75 | B 75% | 0.09 | 0.62 | 0.51 | 0.40 |
| 93 | 36.81 | B 75% | 0.08 | 0.43 | 0.48 | 0.33 |
| 94 | 37.67 | B 75% | 0.06 | 0.54 | 0.48 | 0.36 |
| 95 | 37.69 | B 75% | 0.08 | 0.49 | 0.46 | 0.34 |
| 96 | 38.47 | B 73% | 0.07 | 0.29 | 0.33 | 0.23 |
| 97 | 38.48 | B 72% | 0.03 | 0.31 | 0.47 | 0.27 |
| 98 | 38.52 | B 72% | 0.00 | 0.46 | 0.45 | 0.30 |
| 99 | 38.53 | B 73% | 0.05 | 0.42 | 0.33 | 0.27 |

Over the whole mesh, with the branches numbered by frequency at each wave vector:

| Branch | Range (THz) | Mean γ | Its standard deviation | Heat capacity at 300 K (k) | Mostly |
| --- | --- | --- | --- | --- | --- |
| 1 | 0.12i to 0.92 | −5.76 | 5.36 | 0.987 | Pb 57% |
| 2 | 0.29 to 0.99 | −3.87 | 3.68 | 0.999 | Pb 59% |
| 3 | 0.36 to 1.05 | −2.98 | 2.98 | 0.998 | Pb 59% |
| 4 | 0.69 to 1.17 | −2.42 | 3.06 | 0.998 | Pb 57% |
| 5 | 0.81 to 1.28 | −1.51 | 2.03 | 0.997 | Pb 60% |
| 6 | 1.11 to 1.39 | −1.12 | 0.95 | 0.997 | Pb 57% |
| 7 | 1.23 to 1.48 | −1.16 | 0.91 | 0.996 | Pb 56% |
| 8 | 1.33 to 1.55 | −1.10 | 0.64 | 0.996 | Pb 57% |
| 9 | 1.42 to 1.66 | −0.82 | 0.73 | 0.995 | Pb 56% |
| 10 | 1.52 to 1.74 | −0.76 | 0.59 | 0.994 | Pb 52% |
| 11 | 1.58 to 1.81 | −0.36 | 0.48 | 0.994 | Pb 55% |
| 12 | 1.64 to 1.90 | −0.25 | 0.56 | 0.993 | Pb 56% |
| 13 | 1.76 to 1.97 | −0.12 | 0.47 | 0.992 | Pb 56% |
| 14 | 1.89 to 2.08 | 0.08 | 0.43 | 0.992 | Pb 54% |
| 15 | 1.96 to 2.14 | 0.25 | 0.41 | 0.991 | Pb 54% |
| 16 | 2.06 to 2.24 | 0.30 | 0.35 | 0.990 | Pb 53% |
| 17 | 2.16 to 2.34 | 0.31 | 0.40 | 0.989 | Pb 50% |
| 18 | 2.24 to 2.45 | −0.17 | 0.47 | 0.988 | Pb 37% |
| 19 | 2.35 to 2.51 | −0.08 | 0.39 | 0.988 | O 35% |
| 20 | 2.38 to 2.58 | 0.18 | 0.42 | 0.987 | Sn 35% |
| 21 | 2.43 to 2.66 | 0.17 | 0.45 | 0.986 | Sn 35% |
| 22 | 2.52 to 2.71 | 0.30 | 0.43 | 0.986 | Sn 36% |
| 23 | 2.57 to 2.80 | 0.33 | 0.48 | 0.985 | Pb 36% |
| 24 | 2.65 to 2.87 | 0.32 | 0.43 | 0.984 | Pb 34% |
| 25 | 2.82 to 3.00 | 0.11 | 0.44 | 0.982 | Sn 37% |
| 26 | 2.89 to 3.09 | 0.02 | 0.31 | 0.981 | Sn 40% |
| 27 | 2.94 to 3.28 | 0.39 | 0.38 | 0.979 | O 45% |
| 28 | 3.01 to 3.37 | 0.09 | 0.44 | 0.978 | O 44% |
| 29 | 3.29 to 3.63 | 0.04 | 0.31 | 0.975 | O 47% |
| 30 | 3.37 to 3.73 | −0.01 | 0.27 | 0.974 | O 47% |
| 31 | 3.48 to 3.92 | 0.05 | 0.24 | 0.972 | O 49% |
| 32 | 3.60 to 3.98 | 0.18 | 0.22 | 0.971 | O 49% |
| 33 | 3.71 to 4.16 | 0.30 | 0.18 | 0.969 | O 50% |
| 34 | 3.86 to 4.23 | 0.30 | 0.25 | 0.967 | O 53% |
| 35 | 3.99 to 4.55 | 0.26 | 0.25 | 0.962 | O 73% |
| 36 | 4.26 to 4.68 | 0.04 | 0.16 | 0.957 | O 79% |
| 37 | 4.59 to 4.83 | 0.06 | 0.15 | 0.954 | O 81% |
| 38 | 4.77 to 5.05 | 0.22 | 0.23 | 0.951 | O 83% |
| 39 | 4.86 to 5.26 | 0.32 | 0.16 | 0.947 | O 86% |
| 40 | 5.27 to 5.68 | 0.52 | 0.10 | 0.939 | O 81% |
| 41 | 5.47 to 6.00 | 0.49 | 0.10 | 0.933 | O 82% |
| 42 | 5.87 to 6.24 | 0.49 | 0.08 | 0.925 | O 79% |
| 43 | 6.04 to 6.45 | 0.46 | 0.04 | 0.921 | O 79% |
| 44 | 6.19 to 6.61 | 0.35 | 0.07 | 0.915 | O 80% |
| 45 | 6.34 to 6.74 | 0.39 | 0.04 | 0.911 | O 81% |
| 46 | 8.34 to 8.77 | 0.77 | 0.08 | 0.858 | O 81% |
| 47 | 8.66 to 8.86 | 0.96 | 0.16 | 0.852 | O 81% |
| 48 | 8.68 to 9.22 | 0.86 | 0.13 | 0.845 | O 78% |
| 49 | 8.96 to 9.36 | 0.87 | 0.12 | 0.840 | O 77% |
| 50 | 9.14 to 9.55 | 0.81 | 0.09 | 0.833 | O 75% |
| 51 | 9.30 to 9.65 | 0.90 | 0.13 | 0.829 | O 75% |
| 52 | 9.55 to 10.16 | 0.64 | 0.13 | 0.817 | O 78% |
| 53 | 9.77 to 10.31 | 0.63 | 0.11 | 0.810 | O 77% |
| 54 | 9.91 to 10.52 | 0.62 | 0.11 | 0.804 | O 77% |
| 55 | 10.09 to 10.66 | 0.56 | 0.12 | 0.800 | O 78% |
| 56 | 10.30 to 10.78 | 0.63 | 0.11 | 0.794 | O 78% |
| 57 | 10.50 to 10.90 | 0.65 | 0.12 | 0.788 | O 78% |
| 58 | 10.67 to 11.18 | 0.68 | 0.11 | 0.780 | O 78% |
| 59 | 10.82 to 11.38 | 0.68 | 0.12 | 0.775 | O 77% |
| 60 | 10.89 to 11.59 | 0.54 | 0.11 | 0.767 | O 77% |
| 61 | 11.14 to 11.80 | 0.53 | 0.10 | 0.760 | O 75% |
| 62 | 11.25 to 12.40 | 0.55 | 0.08 | 0.749 | O 72% |
| 63 | 11.59 to 12.88 | 0.59 | 0.09 | 0.737 | O 70% |
| 64 | 17.81 to 17.90 | 0.06 | 0.01 | 0.528 | O 91% |
| 65 | 17.88 to 18.00 | 0.09 | 0.02 | 0.525 | O 91% |
| 66 | 17.98 to 18.13 | 0.18 | 0.02 | 0.521 | O 91% |
| 67 | 18.09 to 18.26 | 0.20 | 0.03 | 0.516 | O 90% |
| 68 | 18.20 to 18.38 | 0.22 | 0.02 | 0.513 | O 90% |
| 69 | 18.29 to 18.43 | 0.23 | 0.02 | 0.510 | O 90% |
| 70 | 18.36 to 18.59 | 0.24 | 0.02 | 0.506 | O 90% |
| 71 | 18.56 to 18.72 | 0.37 | 0.04 | 0.500 | O 90% |
| 72 | 18.65 to 18.88 | 0.38 | 0.04 | 0.497 | O 90% |
| 73 | 18.76 to 18.97 | 0.43 | 0.04 | 0.492 | O 89% |
| 74 | 18.87 to 19.06 | 0.42 | 0.04 | 0.489 | O 89% |
| 75 | 18.96 to 19.19 | 0.43 | 0.03 | 0.485 | O 89% |
| 76 | 21.68 to 21.81 | −0.13 | 0.01 | 0.397 | B 76% |
| 77 | 21.78 to 21.84 | −0.11 | 0.01 | 0.395 | B 76% |
| 78 | 21.91 to 22.03 | 0.01 | 0.01 | 0.391 | B 77% |
| 79 | 21.96 to 22.06 | 0.02 | 0.01 | 0.390 | B 76% |
| 80 | 21.97 to 22.38 | 0.03 | 0.01 | 0.387 | B 74% |
| 81 | 22.08 to 22.49 | 0.05 | 0.01 | 0.383 | B 71% |
| 82 | 28.34 to 28.39 | 0.18 | 0.00 | 0.225 | O 100% |
| 83 | 28.38 to 28.42 | 0.19 | 0.00 | 0.224 | O 100% |
| 84 | 28.49 to 28.53 | 0.15 | 0.00 | 0.222 | O 100% |
| 85 | 28.52 to 28.54 | 0.15 | 0.00 | 0.222 | O 100% |
| 86 | 28.69 to 28.74 | 0.28 | 0.00 | 0.218 | O 100% |
| 87 | 28.73 to 28.78 | 0.28 | 0.00 | 0.217 | O 99% |
| 88 | 36.22 to 36.58 | 0.30 | 0.01 | 0.100 | B 75% |
| 89 | 36.36 to 36.73 | 0.33 | 0.02 | 0.098 | B 75% |
| 90 | 36.66 to 36.79 | 0.34 | 0.03 | 0.097 | B 75% |
| 91 | 36.73 to 36.93 | 0.35 | 0.04 | 0.097 | B 75% |
| 92 | 36.76 to 37.20 | 0.33 | 0.03 | 0.095 | B 75% |
| 93 | 36.83 to 37.51 | 0.35 | 0.02 | 0.093 | B 75% |
| 94 | 37.31 to 38.26 | 0.33 | 0.03 | 0.089 | B 74% |
| 95 | 37.48 to 38.42 | 0.30 | 0.03 | 0.085 | B 73% |
| 96 | 37.82 to 38.56 | 0.29 | 0.02 | 0.083 | B 73% |
| 97 | 38.21 to 39.35 | 0.28 | 0.02 | 0.079 | B 72% |
| 98 | 38.50 to 39.38 | 0.27 | 0.02 | 0.077 | B 72% |
| 99 | 38.57 to 39.75 | 0.28 | 0.02 | 0.075 | B 72% |

#### Expansion to first order

Warming at a fixed cell builds up a thermal pressure, positive in compression, whose slope with temperature is Σ c·γᵢ/V over the modes, where c is a mode's heat capacity. Letting the cell yield turns that into α = S·Σ c·γ/V. At 300 K, Cv = 2.0947 k per atom and V = 16.413 Å³ per atom, so Cv/V = 1.7620 MPa/K.

| Direction | γ, weighted by heat capacity | Thermal pressure's slope (MPa/K) | α (10⁻⁶/K) |
| --- | --- | --- | --- |
| xx | 0.536 | 0.945 | 43.64 |
| yy | −0.078 | −0.138 | −4.83 |
| zz | −0.596 | −1.050 | −14.68 |
| yz | −0.030 | −0.052 | −1.87 |
| xz | 0.008 | 0.014 | 1.98 |
| xy | 0.225 | 0.396 | 23.54 |

The first three add up to a volume coefficient of 24.1×10⁻⁶/K, and the shears are engineering strains. The tensor's principal values are −14.9, −7.4, 46.4×10⁻⁶/K. Zero-point motion alone swells the static cell by 0.49% in volume. The heat capacity at constant pressure adds T·V·α·C·α, which is 0.0238 k per atom at 300 K.

| T (K) | γ = αBV/Cv | α along a (10⁻⁶/K) | along b | along c | α volume | Volume over the static one (%) | Cp (J/(K mol of atoms)) |
| --- | --- | --- | --- | --- | --- | --- | --- |
| 30 | 0.413 | 25.27 | −6.93 | −11.64 | 5.79 | 0.498 | 3.604 |
| 40 | 0.431 | 30.56 | −7.76 | −13.21 | 8.47 | 0.505 | 5.057 |
| 50 | 0.436 | 34.18 | −8.17 | −14.12 | 10.60 | 0.515 | 6.263 |
| 75 | 0.433 | 39.15 | −8.29 | −15.04 | 14.32 | 0.546 | 8.532 |
| 100 | 0.426 | 41.41 | −7.87 | −15.08 | 16.84 | 0.585 | 10.220 |
| 125 | 0.417 | 42.56 | −7.33 | −14.83 | 18.72 | 0.630 | 11.594 |
| 150 | 0.408 | 43.17 | −6.80 | −14.51 | 20.14 | 0.679 | 12.765 |
| 200 | 0.389 | 43.66 | −5.94 | −13.90 | 22.08 | 0.785 | 14.710 |
| 250 | 0.371 | 43.72 | −5.29 | −13.39 | 23.30 | 0.898 | 16.294 |
| 300 | 0.356 | 43.64 | −4.78 | −12.97 | 24.13 | 1.017 | 17.614 |
| 350 | 0.343 | 43.50 | −4.37 | −12.63 | 24.75 | 1.139 | 18.723 |
| 400 | 0.334 | 43.36 | −4.04 | −12.34 | 25.23 | 1.264 | 19.654 |
| 450 | 0.326 | 43.24 | −3.77 | −12.10 | 25.61 | 1.391 | 20.436 |
| 500 | 0.320 | 43.12 | −3.54 | −11.90 | 25.93 | 1.520 | 21.094 |
| 600 | 0.312 | 42.94 | −3.20 | −11.59 | 26.40 | 1.782 | 22.119 |

Under 30 K the mesh is too coarse for the few modes that count. By 700 K the strain from warming has passed 1.7% in the mean or 3% in one direction, and a theory of first order gives no value.

#### The quasi-harmonic approximation over volume

At each of these volumes the cell's shape and the atoms were relaxed in the static potential, and the phonons were calculated again. Energies are in meV per atom, the static one being measured from the static minimum.

| Change (%) | Volume (Å³/atom) | Static energy | Static pressure (GPa) | Lowest mode (THz) | Mean (THz) | Phonons' free energy at 0 K | 300 K | 600 K | 900 K | In the fit |
| --- | --- | --- | --- | --- | --- | --- | --- | --- | --- | --- |
| −3.5 | 15.839 | 1.95 | 1.174 | 0.14i | 13.209 | 81.94 | 39.80 | −60.46 | −195.29 | yes |
| −2.0 | 16.085 | 0.59 | 0.609 | 0.09i | 13.166 | 81.67 | 39.35 | −61.22 | −196.38 | yes |
| −1.0 | 16.249 | 0.14 | 0.279 | 0.11i | 13.139 | 81.51 | 39.01 | −61.80 | −197.22 | yes |
| 0.0 | 16.413 | 0.00 | 0.001 | 0.08i | 13.114 | 81.35 | 38.64 | −62.47 | −198.21 | yes |
| 1.0 | 16.577 | 0.12 | −0.241 | 0.09i | 13.093 | 81.22 | 38.33 | −63.01 | −198.99 | yes |
| 2.0 | 16.741 | 0.47 | −0.436 | 0.20i | 13.075 | 81.11 | 38.01 | −63.60 | −199.85 | yes |
| 3.5 | 16.988 | 1.32 | −0.658 | 0.29i | 13.055 | 80.98 | 37.64 | −64.28 | −200.85 | yes |
| 5.0 | 17.234 | 2.47 | −0.821 | 0.49i | 13.036 | 80.87 | 37.17 | −65.17 | −202.15 | yes |
| 7.0 | 17.562 | 4.27 | −0.928 | 0.56i | 13.023 | 80.79 | 36.69 | −66.10 | −203.52 | yes |
| 9.5 | 17.972 | 6.71 | −0.964 | 0.61i | 13.016 | 80.75 | 36.20 | −67.05 | −204.93 | no |

Modes that are imaginary or under 0.1 THz are left out of the sums, and take their entropy with them. So the fit uses the longest run of volumes round the static one in which a real lowest mode keeps a third of its frequency, the share that is left out changes by under 0.05%, the cell relaxed, and the results lie on smooth curves.

The static energy is fitted by a third-order Birch–Murnaghan curve, which gives the calculated pressures within 0.02 GPa, and the phonons' free energy by a parabola, which misses it at 300 K by at most 0.039 meV per atom. Their sum F is least at the equilibrium volume. There B = V·∂²F/∂V², α = (∂s/∂V)/B with s the entropy, and Cp = Cv + T·V·B·α².

| T (K) | Volume (Å³/atom) | B (GPa) | α volume (10⁻⁶/K) | The same to first order | Cp (J/(K mol of atoms)) |
| --- | --- | --- | --- | --- | --- |
| 0 | 16.4974 | 25.3 | 0.0 | 0.0 | 0.000 |
| 50 | 16.5043 | 25.0 | 16.7 | 10.6 | 6.254 |
| 75 | 16.5121 | 24.7 | 21.3 | 14.3 | 8.506 |
| 100 | 16.5216 | 24.4 | 24.4 | 16.8 | 10.181 |
| 125 | 16.5323 | 24.0 | 26.8 | 18.7 | 11.544 |
| 150 | 16.5435 | 23.7 | 28.6 | 20.1 | 12.705 |
| 200 | 16.5685 | 23.1 | 31.5 | 22.1 | 14.633 |
| 250 | 16.5957 | 22.4 | 33.7 | 23.3 | 16.203 |
| 300 | 16.6245 | 21.7 | 35.6 | 24.1 | 17.511 |
| 350 | 16.6547 | 21.0 | 37.3 | 24.8 | 18.610 |
| 400 | 16.6866 | 20.3 | 39.1 | 25.2 | 19.533 |
| 450 | 16.7197 | 19.6 | 40.8 | 25.6 | 20.309 |
| 500 | 16.7546 | 18.9 | 42.5 | 25.9 | 20.963 |
| 600 | 16.8296 | 17.4 | 46.4 | 26.4 | 21.985 |
| 700 | 16.9115 | 15.8 | 51.0 | none | 22.736 |
| 800 | 17.0024 | 14.1 | 56.7 | none | 23.311 |
| 900 | 17.1054 | 12.3 | 64.5 | none | 23.781 |
| 1000 | 17.2251 | 10.3 | 76.1 | none | 24.201 |

#### Error bars

The first-order calculation was repeated with a supercell of 1089 atoms, a mesh of 6×6×6 and strains of ±1.0%. Its lowest mode is 0.17i THz. At 300 K the two runs give the following.

| Run | α along a (10⁻⁶/K) | along b | along c | α volume | γ = αBV/Cv | Static B (GPa) | Cp (J/(K mol of atoms)) | Entropy (J/(K mol of atoms)) |
| --- | --- | --- | --- | --- | --- | --- | --- | --- |
| Main | 43.64 | −4.78 | −12.97 | 24.13 | 0.36 | 25.97 | 17.61 | 25.15 |
| Repeated | 50.77 | −1.83 | −11.85 | 34.58 | 0.51 | 26.02 | 17.63 | 25.16 |

The fit over volume was repeated without an outer volume.

| Fit | B (GPa) | α volume (10⁻⁶/K) |
| --- | --- | --- |
| All volumes | 21.70 | 35.60 |
| Without the smallest | 22.01 | 36.13 |
| Without the largest | 21.50 | 36.35 |

| Value | Source | Arithmetic | Change |
| --- | --- | --- | --- |
| Volume expansion, first order (10⁻⁶/K) | supercell, mesh and strain | 34.58 − 24.13 | 10.45 |
| Volume expansion, first order (10⁻⁶/K) | the two theories | 35.60 − 24.13 | 11.47 |
| Volume expansion, quasi-harmonic over volume (10⁻⁶/K) | the two theories | 24.13 − 35.60 | −11.47 |
| Volume expansion, quasi-harmonic over volume (10⁻⁶/K) | the fit's range | 36.35 − 35.60 | 0.75 |
| Grüneisen parameter, αBV/Cv | supercell, mesh and strain | 0.51 − 0.36 | 0.15 |
| Grüneisen parameter, αBV/Cv | the two theories | 11.47 × 0.0147, which is BV/Cv in 10⁶ K | 0.17 |
| Cp (J/(K mol of atoms)) | supercell, mesh and strain | 17.63 − 17.61 | 0.02 |
| Cp (J/(K mol of atoms)) | the expansion's bar | 2 × 15.52/68.59 × 0.20, which is Cp − Cv; 68.59 is the sum of the principal expansions without their signs | 0.09 |
| Vibrational entropy (J/(K mol of atoms)) | supercell, mesh and strain | 25.16 − 25.15 | 0.01 |
| Static bulk modulus (GPa) | supercell, mesh and strain | 26.02 − 25.97 | 0.05 |
| Bulk modulus, quasi-harmonic over volume (GPa) | the fit's range | 22.01 − 21.70 | 0.31 |

A value's bar is the root of the sum of the squares of its changes, and at least one in the last place that is printed.

### Ordering F1-1

The ordering (P3, 33 atoms) was taken from DFT and relaxed again in the learned potential, since phonons need a structure at rest in the forces that are used. Its volume went from 16.491 to 16.418 Å³ per atom, a change of −0.4%, and the furthest that an atom moved within the cell was 0.049 Å. The conventional cell is then a = 8.696, b = 8.696 and c = 8.272 Å, with α = 90.0°, β = 90.0° and γ = 120.0°.

The force constants come from moving each of the 33 atoms of the primitive cell by ±0.02 Å along three axes, in a supercell of 2475 atoms whose shortest repeat is 36.4 Å. On a mesh of 8×8×8 wave vectors, which avoids Γ, the frequencies reach 39.94 THz and average 13.13 THz. The lowest is 0.08 THz, so none on this mesh is imaginary.

The softest interpolated modes were calculated again in supercells that hold their wave vectors, which are given in the conventional cell's reciprocal axes.

| q | Atoms in the supercell | Lowest mode as interpolated (THz) | Calculated directly (THz) |
| --- | --- | --- | --- |
| (1/6, 0, 0) | 198 | 0.17i | 0.36 |

The mesh's modes are spread as follows, per atom of the crystal. Each mode is divided among the elements by their shares of its kinetic energy.

| Frequency (THz) | All | B | O | Sn | Pb |
| --- | --- | --- | --- | --- | --- |
| 0.00 to 1.33 | 0.1774 | 0.0044 | 0.0299 | 0.0362 | 0.1069 |
| 1.33 to 2.66 | 0.4854 | 0.0131 | 0.1171 | 0.1290 | 0.2263 |
| 2.66 to 3.99 | 0.3478 | 0.0108 | 0.1441 | 0.1028 | 0.0901 |
| 3.99 to 5.33 | 0.1726 | 0.0090 | 0.1340 | 0.0181 | 0.0115 |
| 5.33 to 6.66 | 0.1733 | 0.0115 | 0.1394 | 0.0167 | 0.0057 |
| 6.66 to 7.99 | 0.0071 | 0.0006 | 0.0056 | 0.0007 | 0.0002 |
| 7.99 to 9.32 | 0.1386 | 0.0125 | 0.1092 | 0.0110 | 0.0059 |
| 9.32 to 10.65 | 0.2016 | 0.0212 | 0.1551 | 0.0208 | 0.0045 |
| 10.65 to 11.98 | 0.1793 | 0.0209 | 0.1364 | 0.0200 | 0.0021 |
| 11.98 to 13.32 | 0.0259 | 0.0049 | 0.0177 | 0.0030 | 0.0004 |
| 17.31 to 18.64 | 0.2281 | 0.0194 | 0.2060 | 0.0022 | 0.0006 |
| 18.64 to 19.97 | 0.1355 | 0.0121 | 0.1208 | 0.0024 | 0.0002 |
| 21.31 to 22.64 | 0.1818 | 0.1367 | 0.0449 | 0.0002 | 0.0001 |
| 27.96 to 29.30 | 0.1818 | 0.0001 | 0.1810 | 0.0005 | 0.0001 |
| 35.95 to 37.29 | 0.1779 | 0.1332 | 0.0446 | 0.0000 | 0.0000 |
| 37.29 to 38.62 | 0.1091 | 0.0801 | 0.0290 | 0.0000 | 0.0000 |
| 38.62 to 39.95 | 0.0766 | 0.0549 | 0.0216 | 0.0000 | 0.0000 |

#### Heat capacity and entropy

With x = hν/kT, a mode adds k·x²eˣ/(eˣ − 1)² to the heat capacity, k[x/(eˣ − 1) − ln(1 − e⁻ˣ)] to the entropy, and hν/2 + kT ln(1 − e⁻ˣ) to the free energy. These are averaged over the mesh, and given per atom. The mean square frequency is 316.65 THz², which corresponds to a Debye temperature of (h/k)·√(5⟨ν²⟩/3) = 1103 K.

| T (K) | Free energy (meV) | Energy (meV) | Entropy (k) | Cv (k) | Cv (J/(g K)) |
| --- | --- | --- | --- | --- | --- |
| 0 | 81.44 | 81.44 | 0.0000 | 0.0000 | 0.0000 |
| 30 | 81.26 | 81.85 | 0.2291 | 0.4268 | 0.0628 |
| 40 | 81.00 | 82.29 | 0.3766 | 0.6020 | 0.0886 |
| 50 | 80.61 | 82.88 | 0.5270 | 0.7470 | 0.1100 |
| 75 | 79.08 | 84.80 | 0.8846 | 1.0183 | 0.1499 |
| 100 | 76.82 | 87.22 | 1.2062 | 1.2195 | 0.1795 |
| 125 | 73.90 | 90.02 | 1.4964 | 1.3828 | 0.2036 |
| 150 | 70.39 | 93.16 | 1.7611 | 1.5218 | 0.2240 |
| 200 | 61.76 | 100.23 | 2.2317 | 1.7521 | 0.2579 |
| 250 | 51.24 | 108.19 | 2.6435 | 1.9390 | 0.2855 |
| 300 | 39.05 | 116.89 | 3.0111 | 2.0942 | 0.3083 |
| 350 | 25.35 | 126.20 | 3.3440 | 2.2240 | 0.3274 |
| 400 | 10.27 | 136.03 | 3.6483 | 2.3326 | 0.3434 |
| 450 | −6.06 | 146.28 | 3.9284 | 2.4232 | 0.3567 |
| 500 | −23.55 | 156.89 | 4.1877 | 2.4989 | 0.3679 |
| 600 | −61.69 | 178.95 | 4.6543 | 2.6154 | 0.3850 |
| 700 | −103.60 | 201.87 | 5.0640 | 2.6982 | 0.3972 |
| 800 | −148.84 | 225.39 | 5.4284 | 2.7582 | 0.4061 |
| 900 | −197.05 | 249.36 | 5.7560 | 2.8027 | 0.4126 |
| 1000 | −247.95 | 273.66 | 6.0531 | 2.8363 | 0.4176 |

#### Stiffness

The cell was strained by ±0.6% in each of the six Voigt directions, with shears as engineering strains, and its atoms were relaxed each time. x, y and z are the Cartesian axes in which the conventional cell's unit vectors are a = (1.000, 0.000, 0.000), b = (−0.500, 0.866, 0.000), c = (0.000, 0.000, 1.000). Stresses are in GPa, and positive in tension.

| Strain | xx | yy | zz | yz | xz | xy | Energy (meV/atom) | Largest shift (Å) |
| --- | --- | --- | --- | --- | --- | --- | --- | --- |
| +xx | 0.525 | 0.153 | 0.083 | 0.000 | 0.024 | 0.001 | 0.160 | 0.045 |
| −xx | −0.522 | −0.159 | −0.110 | −0.001 | −0.024 | 0.001 | 0.164 | 0.048 |
| +yy | 0.153 | 0.525 | 0.083 | 0.000 | −0.024 | 0.001 | 0.160 | 0.046 |
| −yy | −0.160 | −0.523 | −0.111 | 0.000 | 0.025 | 0.001 | 0.167 | 0.048 |
| +zz | 0.080 | 0.080 | 0.165 | 0.000 | 0.000 | 0.000 | 0.056 | 0.015 |
| −zz | −0.115 | −0.115 | −0.206 | 0.000 | 0.000 | 0.000 | 0.063 | 0.015 |
| +yz | −0.013 | −0.009 | −0.010 | 0.095 | −0.006 | −0.025 | 0.033 | 0.011 |
| −yz | −0.011 | −0.011 | −0.010 | −0.096 | −0.006 | 0.026 | 0.029 | 0.012 |
| +xz | 0.015 | −0.037 | −0.010 | 0.000 | 0.098 | −0.001 | 0.030 | 0.011 |
| −xz | −0.033 | 0.016 | −0.008 | −0.001 | −0.090 | 0.001 | 0.032 | 0.012 |
| +xy | 0.002 | 0.002 | 0.001 | −0.025 | −0.001 | 0.183 | 0.060 | 0.020 |
| −xy | 0.002 | 0.001 | 0.001 | 0.025 | 0.000 | −0.185 | 0.061 | 0.019 |

Each column of the stiffness is the difference between two such stresses over 0.012. So C₁₁ = (0.525 − (−0.522))/0.012 = 87.2 GPa. Making the matrix symmetric and giving it the relaxed structure's symmetry changes no entry by more than 0.3 GPa.

| C (GPa) | xx | yy | zz | yz | xz | xy |
| --- | --- | --- | --- | --- | --- | --- |
| xx | 87.3 | 26.0 | 16.2 | −0.1 | 4.2 | 0.0 |
| yy | 26.0 | 87.3 | 16.2 | 0.1 | −4.2 | 0.0 |
| zz | 16.2 | 16.2 | 30.9 | 0.0 | 0.0 | 0.0 |
| yz | −0.1 | 0.1 | 0.0 | 15.8 | 0.0 | −4.2 |
| xz | 4.2 | −4.2 | 0.0 | 0.0 | 15.8 | −0.1 |
| xy | 0.0 | 0.0 | 0.0 | −4.2 | −0.1 | 30.6 |

Its least eigenvalue is 14.7 GPa, so it resists every strain. Its inverse is the compliance S, and one over the sum of S's upper left nine entries is the static bulk modulus under even pressure, 27.0 GPa.

#### Grüneisen parameters

The force constants were calculated again in each of the twelve strained cells. A mode with eigenvector e and angular frequency ω then has γᵢ = −⟨e|∂D/∂εᵢ|e⟩/(2ω²) = −∂ln ω/∂εᵢ, where D is the dynamical matrix, and its volume parameter is the mean of γ along x, y and z. The optical modes at Γ are these. Each tensor is given the relaxed structure's symmetry, since a supercell can have less. Modes within 0.005 THz share their mean. No separate long-range electric term is added to the phonons, so the splitting of longitudinal from transverse optical modes is missing at Γ and rough near it.

| Mode | THz | Mostly | γ xx | γ yy | γ zz | γ volume |
| --- | --- | --- | --- | --- | --- | --- |
| 4 | 0.93 | Pb 42% | −0.87 | −0.87 | 0.28 | −0.48 |
| 5 | 0.97 | Pb 44% | −6.15 | −6.15 | 1.72 | −3.53 |
| 6 | 0.98 | Pb 45% | −5.68 | −5.68 | 1.75 | −3.20 |
| 7 | 1.37 | Pb 64% | 0.29 | 0.29 | 1.34 | 0.64 |
| 8 | 1.46 | Pb 82% | 0.44 | 0.44 | 1.59 | 0.83 |
| 9 | 1.46 | Pb 82% | 0.44 | 0.44 | 1.59 | 0.83 |
| 10 | 1.63 | Pb 47% | −1.11 | −1.11 | 1.88 | −0.11 |
| 11 | 1.63 | Pb 47% | −1.02 | −1.02 | 1.98 | −0.02 |
| 12 | 1.80 | Sn 41% | 0.47 | 0.47 | 1.52 | 0.82 |
| 13 | 1.81 | Sn 41% | 0.42 | 0.42 | 1.28 | 0.71 |
| 14 | 1.98 | Pb 42% | 1.05 | 1.05 | 1.36 | 1.16 |
| 15 | 1.99 | Pb 42% | 1.17 | 1.17 | 1.28 | 1.20 |
| 16 | 2.07 | Pb 55% | −1.17 | −1.17 | 0.75 | −0.53 |
| 17 | 2.22 | Pb 57% | 0.19 | 0.19 | 1.25 | 0.54 |
| 18 | 2.43 | Pb 59% | 0.71 | 0.71 | 1.47 | 0.96 |
| 19 | 2.51 | O 45% | 2.81 | 2.81 | 1.78 | 2.46 |
| 20 | 2.56 | Pb 53% | 0.06 | 0.06 | 1.08 | 0.40 |
| 21 | 2.56 | Pb 53% | 0.06 | 0.06 | 1.08 | 0.40 |
| 22 | 2.71 | O 35% | 0.66 | 0.66 | 1.25 | 0.86 |
| 23 | 2.72 | Pb 34% | 0.66 | 0.66 | 1.25 | 0.86 |
| 24 | 2.82 | Pb 42% | 1.18 | 1.18 | 1.27 | 1.21 |
| 25 | 2.83 | Pb 42% | 1.35 | 1.35 | 1.47 | 1.39 |
| 26 | 2.95 | Sn 56% | 2.37 | 2.37 | 1.84 | 2.19 |
| 27 | 2.96 | Sn 64% | 0.08 | 0.08 | 1.00 | 0.39 |
| 28 | 2.97 | Sn 64% | 0.12 | 0.12 | 1.06 | 0.43 |
| 29 | 3.61 | Pb 42% | −0.24 | −0.24 | 0.66 | 0.06 |
| 30 | 3.61 | Pb 42% | −0.24 | −0.24 | 0.66 | 0.06 |
| 31 | 3.70 | Pb 69% | 1.01 | 1.01 | −0.10 | 0.64 |
| 32 | 3.75 | O 47% | −1.22 | −1.22 | 0.08 | −0.79 |
| 33 | 4.24 | O 75% | −0.89 | −0.89 | 0.78 | −0.33 |
| 34 | 4.24 | O 75% | −0.89 | −0.89 | 0.78 | −0.33 |
| 35 | 4.25 | O 54% | 1.83 | 1.83 | 0.19 | 1.28 |
| 36 | 4.70 | O 88% | 0.44 | 0.44 | 0.66 | 0.51 |
| 37 | 4.71 | O 89% | 0.43 | 0.43 | 0.53 | 0.46 |
| 38 | 4.85 | O 72% | 1.81 | 1.81 | 0.02 | 1.22 |
| 39 | 5.26 | O 80% | −0.09 | −0.09 | 0.23 | 0.02 |
| 40 | 5.75 | O 82% | 1.66 | 1.66 | 0.02 | 1.11 |
| 41 | 5.97 | O 82% | 0.65 | 0.65 | 0.04 | 0.45 |
| 42 | 5.97 | O 82% | 0.64 | 0.64 | 0.13 | 0.47 |
| 43 | 6.12 | O 86% | 0.33 | 0.33 | 0.26 | 0.31 |
| 44 | 6.12 | O 86% | 0.33 | 0.33 | 0.26 | 0.31 |
| 45 | 6.21 | O 79% | 1.10 | 1.10 | 0.25 | 0.82 |
| 46 | 8.77 | O 82% | 0.44 | 0.44 | 0.44 | 0.44 |
| 47 | 8.78 | O 82% | 0.44 | 0.44 | 0.44 | 0.44 |
| 48 | 9.17 | O 80% | 1.24 | 1.24 | 0.26 | 0.91 |
| 49 | 9.18 | O 80% | 1.19 | 1.19 | 0.29 | 0.89 |
| 50 | 9.23 | O 75% | 0.30 | 0.30 | 0.14 | 0.24 |
| 51 | 9.69 | O 76% | 1.35 | 1.35 | 0.38 | 1.02 |
| 52 | 9.69 | O 76% | 1.35 | 1.35 | 0.38 | 1.02 |
| 53 | 9.76 | O 71% | 1.14 | 1.14 | −0.04 | 0.75 |
| 54 | 9.88 | O 70% | 1.53 | 1.53 | 0.19 | 1.08 |
| 55 | 10.32 | O 80% | 0.52 | 0.52 | 0.29 | 0.45 |
| 56 | 10.32 | O 80% | 0.52 | 0.52 | 0.29 | 0.45 |
| 57 | 10.43 | O 78% | 0.33 | 0.33 | 0.23 | 0.30 |
| 58 | 10.64 | O 79% | 0.44 | 0.44 | 0.28 | 0.39 |
| 59 | 10.65 | O 79% | 0.44 | 0.44 | 0.28 | 0.39 |
| 60 | 11.16 | O 78% | 1.28 | 1.28 | 0.21 | 0.92 |
| 61 | 11.22 | O 79% | 0.66 | 0.66 | 0.21 | 0.51 |
| 62 | 11.22 | O 79% | 0.66 | 0.66 | 0.21 | 0.51 |
| 63 | 12.79 | O 64% | 0.82 | 0.82 | 0.04 | 0.56 |
| 64 | 17.83 | O 91% | 0.01 | 0.01 | 0.04 | 0.02 |
| 65 | 17.83 | O 91% | 0.01 | 0.01 | 0.04 | 0.02 |
| 66 | 17.98 | O 91% | −0.17 | −0.17 | 0.00 | −0.11 |
| 67 | 18.10 | O 89% | 0.18 | 0.18 | 0.03 | 0.13 |
| 68 | 18.10 | O 89% | 0.18 | 0.18 | 0.03 | 0.13 |
| 69 | 18.49 | O 89% | 0.11 | 0.11 | 0.06 | 0.10 |
| 70 | 18.49 | O 89% | 0.11 | 0.11 | 0.06 | 0.10 |
| 71 | 18.72 | O 89% | 0.66 | 0.66 | 0.08 | 0.47 |
| 72 | 18.76 | O 91% | 0.48 | 0.48 | 0.10 | 0.35 |
| 73 | 18.76 | O 91% | 0.48 | 0.48 | 0.10 | 0.35 |
| 74 | 19.04 | O 89% | 0.78 | 0.78 | 0.08 | 0.55 |
| 75 | 19.04 | O 89% | 0.78 | 0.78 | 0.08 | 0.55 |
| 76 | 21.68 | B 79% | −0.28 | −0.28 | −0.26 | −0.27 |
| 77 | 21.83 | B 77% | 0.11 | 0.11 | −0.28 | −0.02 |
| 78 | 21.89 | B 77% | 0.09 | 0.09 | −0.24 | −0.02 |
| 79 | 21.89 | B 77% | 0.09 | 0.09 | −0.24 | −0.02 |
| 80 | 22.03 | B 77% | 0.15 | 0.15 | −0.19 | 0.03 |
| 81 | 22.35 | B 68% | 0.20 | 0.20 | −0.17 | 0.07 |
| 82 | 28.23 | O 100% | 0.30 | 0.30 | 0.05 | 0.22 |
| 83 | 28.31 | O 100% | 0.31 | 0.31 | 0.05 | 0.22 |
| 84 | 28.31 | O 100% | 0.31 | 0.31 | 0.05 | 0.22 |
| 85 | 28.47 | O 100% | −0.19 | −0.19 | 0.06 | −0.11 |
| 86 | 28.91 | O 99% | 0.21 | 0.21 | 0.04 | 0.16 |
| 87 | 29.21 | O 99% | 0.36 | 0.36 | 0.09 | 0.27 |
| 88 | 36.33 | B 75% | 0.37 | 0.37 | 0.06 | 0.27 |
| 89 | 36.33 | B 75% | 0.37 | 0.37 | 0.06 | 0.27 |
| 90 | 36.68 | B 75% | 0.35 | 0.35 | 0.09 | 0.26 |
| 91 | 36.69 | B 75% | 0.35 | 0.35 | 0.09 | 0.26 |
| 92 | 36.83 | B 75% | 0.47 | 0.47 | 0.07 | 0.34 |
| 93 | 36.83 | B 75% | 0.47 | 0.47 | 0.07 | 0.34 |
| 94 | 37.70 | B 75% | 0.44 | 0.44 | 0.08 | 0.32 |
| 95 | 37.70 | B 75% | 0.44 | 0.44 | 0.08 | 0.32 |
| 96 | 38.10 | B 73% | 0.15 | 0.15 | 0.06 | 0.12 |
| 97 | 38.39 | B 73% | 0.54 | 0.54 | 0.01 | 0.36 |
| 98 | 38.80 | B 72% | 0.35 | 0.35 | 0.07 | 0.26 |
| 99 | 38.80 | B 72% | 0.35 | 0.35 | 0.07 | 0.26 |

Over the whole mesh, with the branches numbered by frequency at each wave vector:

| Branch | Range (THz) | Mean γ | Its standard deviation | Heat capacity at 300 K (k) | Mostly |
| --- | --- | --- | --- | --- | --- |
| 1 | 0.08 to 0.93 | 1.03 | 1.73 | 0.995 | Pb 64% |
| 2 | 0.15 to 0.97 | −0.09 | 1.76 | 0.999 | Pb 61% |
| 3 | 0.31 to 1.05 | −0.29 | 1.91 | 0.998 | Pb 60% |
| 4 | 0.83 to 1.18 | 0.27 | 1.08 | 0.998 | Pb 59% |
| 5 | 0.97 to 1.32 | 0.73 | 1.03 | 0.997 | Pb 60% |
| 6 | 1.01 to 1.37 | 1.03 | 0.93 | 0.997 | Pb 57% |
| 7 | 1.31 to 1.52 | 0.97 | 0.51 | 0.996 | Pb 58% |
| 8 | 1.38 to 1.58 | 0.72 | 0.47 | 0.995 | Pb 57% |
| 9 | 1.48 to 1.66 | 0.31 | 0.52 | 0.995 | Pb 55% |
| 10 | 1.55 to 1.74 | 0.47 | 0.35 | 0.994 | Pb 51% |
| 11 | 1.57 to 1.82 | 0.67 | 0.49 | 0.994 | Pb 48% |
| 12 | 1.75 to 1.89 | 0.63 | 0.40 | 0.993 | Pb 44% |
| 13 | 1.81 to 2.00 | 0.58 | 0.32 | 0.992 | Pb 44% |
| 14 | 1.93 to 2.08 | 0.41 | 0.29 | 0.992 | Pb 41% |
| 15 | 1.98 to 2.17 | 0.66 | 0.43 | 0.991 | Pb 43% |
| 16 | 2.07 to 2.29 | 0.75 | 0.40 | 0.990 | Pb 51% |
| 17 | 2.20 to 2.32 | 0.70 | 0.30 | 0.989 | Pb 48% |
| 18 | 2.28 to 2.42 | 0.59 | 0.24 | 0.988 | Pb 40% |
| 19 | 2.37 to 2.52 | 0.89 | 0.32 | 0.988 | Pb 41% |
| 20 | 2.39 to 2.56 | 1.01 | 0.28 | 0.987 | Pb 45% |
| 21 | 2.47 to 2.62 | 1.13 | 0.21 | 0.986 | Pb 39% |
| 22 | 2.54 to 2.73 | 0.83 | 0.42 | 0.985 | Pb 34% |
| 23 | 2.62 to 2.80 | 1.04 | 0.32 | 0.984 | Pb 36% |
| 24 | 2.67 to 2.86 | 1.20 | 0.28 | 0.984 | Sn 36% |
| 25 | 2.83 to 2.98 | 0.44 | 0.38 | 0.982 | O 34% |
| 26 | 2.87 to 3.09 | 0.64 | 0.20 | 0.981 | Sn 41% |
| 27 | 2.98 to 3.26 | 0.73 | 0.54 | 0.979 | O 44% |
| 28 | 3.01 to 3.35 | 0.52 | 0.49 | 0.978 | O 48% |
| 29 | 3.34 to 3.60 | 0.46 | 0.27 | 0.975 | O 47% |
| 30 | 3.40 to 3.62 | 0.55 | 0.31 | 0.974 | O 44% |
| 31 | 3.51 to 3.76 | 0.39 | 0.47 | 0.973 | O 48% |
| 32 | 3.63 to 4.13 | 0.48 | 0.38 | 0.971 | O 48% |
| 33 | 3.70 to 4.18 | 0.64 | 0.31 | 0.969 | O 55% |
| 34 | 3.85 to 4.26 | 0.96 | 0.29 | 0.966 | O 56% |
| 35 | 3.99 to 4.55 | 0.56 | 0.42 | 0.961 | O 74% |
| 36 | 4.37 to 4.70 | 0.19 | 0.28 | 0.956 | O 80% |
| 37 | 4.63 to 4.85 | 0.18 | 0.27 | 0.953 | O 82% |
| 38 | 4.78 to 5.05 | 0.35 | 0.22 | 0.950 | O 82% |
| 39 | 4.95 to 5.26 | 0.36 | 0.11 | 0.947 | O 85% |
| 40 | 5.29 to 5.73 | 0.31 | 0.25 | 0.940 | O 81% |
| 41 | 5.67 to 5.89 | 0.54 | 0.05 | 0.933 | O 82% |
| 42 | 5.84 to 6.24 | 0.73 | 0.10 | 0.926 | O 80% |
| 43 | 6.13 to 6.48 | 0.62 | 0.06 | 0.920 | O 80% |
| 44 | 6.20 to 6.60 | 0.47 | 0.10 | 0.914 | O 80% |
| 45 | 6.29 to 6.70 | 0.48 | 0.04 | 0.912 | O 80% |
| 46 | 8.51 to 8.77 | 0.43 | 0.03 | 0.856 | O 79% |
| 47 | 8.64 to 8.85 | 0.51 | 0.03 | 0.852 | O 81% |
| 48 | 8.98 to 9.14 | 1.03 | 0.13 | 0.842 | O 78% |
| 49 | 9.08 to 9.29 | 1.10 | 0.14 | 0.839 | O 80% |
| 50 | 9.22 to 9.40 | 0.78 | 0.12 | 0.834 | O 75% |
| 51 | 9.35 to 9.68 | 0.83 | 0.14 | 0.829 | O 75% |
| 52 | 9.71 to 10.13 | 0.46 | 0.23 | 0.816 | O 77% |
| 53 | 9.83 to 10.25 | 0.48 | 0.21 | 0.811 | O 77% |
| 54 | 10.00 to 10.37 | 0.44 | 0.11 | 0.804 | O 77% |
| 55 | 10.21 to 10.63 | 0.53 | 0.09 | 0.800 | O 77% |
| 56 | 10.34 to 10.74 | 0.60 | 0.10 | 0.794 | O 79% |
| 57 | 10.47 to 10.84 | 0.63 | 0.10 | 0.788 | O 78% |
| 58 | 10.66 to 11.20 | 0.60 | 0.10 | 0.781 | O 77% |
| 59 | 10.68 to 11.30 | 0.59 | 0.14 | 0.775 | O 76% |
| 60 | 11.09 to 11.57 | 0.40 | 0.12 | 0.764 | O 76% |
| 61 | 11.21 to 11.82 | 0.54 | 0.06 | 0.759 | O 76% |
| 62 | 11.28 to 12.41 | 0.57 | 0.10 | 0.748 | O 72% |
| 63 | 11.64 to 12.89 | 0.59 | 0.09 | 0.737 | O 70% |
| 64 | 17.74 to 17.84 | −0.06 | 0.02 | 0.530 | O 92% |
| 65 | 17.84 to 17.93 | −0.01 | 0.01 | 0.526 | O 91% |
| 66 | 17.96 to 18.06 | −0.02 | 0.03 | 0.522 | O 91% |
| 67 | 18.11 to 18.26 | 0.09 | 0.03 | 0.516 | O 89% |
| 68 | 18.12 to 18.33 | 0.07 | 0.04 | 0.513 | O 89% |
| 69 | 18.32 to 18.49 | 0.18 | 0.04 | 0.509 | O 90% |
| 70 | 18.44 to 18.60 | 0.17 | 0.04 | 0.505 | O 89% |
| 71 | 18.59 to 18.70 | 0.42 | 0.03 | 0.500 | O 91% |
| 72 | 18.64 to 18.86 | 0.37 | 0.03 | 0.497 | O 90% |
| 73 | 18.75 to 18.94 | 0.43 | 0.03 | 0.493 | O 89% |
| 74 | 19.02 to 19.13 | 0.53 | 0.02 | 0.486 | O 88% |
| 75 | 19.03 to 19.20 | 0.51 | 0.03 | 0.483 | O 88% |
| 76 | 21.70 to 21.77 | −0.27 | 0.01 | 0.398 | B 78% |
| 77 | 21.82 to 21.95 | −0.01 | 0.01 | 0.393 | B 77% |
| 78 | 21.89 to 21.98 | −0.01 | 0.01 | 0.392 | B 76% |
| 79 | 21.89 to 22.00 | 0.01 | 0.03 | 0.391 | B 75% |
| 80 | 22.03 to 22.39 | 0.04 | 0.01 | 0.386 | B 73% |
| 81 | 22.17 to 22.54 | 0.06 | 0.00 | 0.382 | B 72% |
| 82 | 28.23 to 28.27 | 0.22 | 0.00 | 0.227 | O 100% |
| 83 | 28.26 to 28.31 | 0.22 | 0.00 | 0.227 | O 100% |
| 84 | 28.29 to 28.33 | 0.22 | 0.00 | 0.226 | O 100% |
| 85 | 28.46 to 28.49 | −0.10 | 0.00 | 0.223 | O 100% |
| 86 | 28.90 to 28.94 | 0.16 | 0.00 | 0.214 | O 99% |
| 87 | 29.19 to 29.23 | 0.27 | 0.00 | 0.208 | O 99% |
| 88 | 36.31 to 36.58 | 0.24 | 0.01 | 0.100 | B 75% |
| 89 | 36.35 to 36.70 | 0.23 | 0.01 | 0.098 | B 75% |
| 90 | 36.69 to 36.79 | 0.28 | 0.01 | 0.097 | B 75% |
| 91 | 36.72 to 36.89 | 0.35 | 0.03 | 0.097 | B 75% |
| 92 | 36.83 to 37.20 | 0.26 | 0.03 | 0.095 | B 75% |
| 93 | 36.88 to 37.50 | 0.32 | 0.02 | 0.093 | B 75% |
| 94 | 37.32 to 38.15 | 0.29 | 0.05 | 0.089 | B 74% |
| 95 | 37.55 to 38.30 | 0.26 | 0.05 | 0.085 | B 73% |
| 96 | 37.94 to 38.48 | 0.28 | 0.06 | 0.083 | B 73% |
| 97 | 38.26 to 39.26 | 0.24 | 0.07 | 0.079 | B 72% |
| 98 | 38.73 to 39.45 | 0.28 | 0.03 | 0.076 | B 72% |
| 99 | 38.80 to 39.94 | 0.28 | 0.02 | 0.075 | B 72% |

#### Expansion to first order

Warming at a fixed cell builds up a thermal pressure, positive in compression, whose slope with temperature is Σ c·γᵢ/V over the modes, where c is a mode's heat capacity. Letting the cell yield turns that into α = S·Σ c·γ/V. At 300 K, Cv = 2.0942 k per atom and V = 16.418 Å³ per atom, so Cv/V = 1.7612 MPa/K.

| Direction | γ, weighted by heat capacity | Thermal pressure's slope (MPa/K) | α (10⁻⁶/K) |
| --- | --- | --- | --- |
| xx | 0.431 | 0.759 | 0.80 |
| yy | 0.431 | 0.759 | 0.80 |
| zz | 0.740 | 1.303 | 41.35 |
| yz | 0.000 | 0.000 | 0.00 |
| xz | 0.000 | 0.000 | 0.00 |
| xy | 0.000 | 0.000 | 0.00 |

The first three add up to a volume coefficient of 43.0×10⁻⁶/K, and the shears are engineering strains. The tensor's principal values are 0.8, 0.8, 41.3×10⁻⁶/K. Zero-point motion alone swells the static cell by 0.58% in volume. The heat capacity at constant pressure adds T·V·α·C·α, which is 0.0197 k per atom at 300 K.

| T (K) | γ = αBV/Cv | α along a (10⁻⁶/K) | along b | along c | α volume | Volume over the static one (%) | Cp (J/(K mol of atoms)) |
| --- | --- | --- | --- | --- | --- | --- | --- |
| 30 | 1.282 | −3.28 | −3.28 | 23.62 | 17.06 | 0.600 | 3.553 |
| 40 | 1.168 | −3.42 | −3.42 | 28.77 | 21.92 | 0.620 | 5.014 |
| 50 | 1.094 | −3.38 | −3.38 | 32.24 | 25.48 | 0.644 | 6.224 |
| 75 | 0.978 | −2.95 | −2.95 | 36.97 | 31.08 | 0.715 | 8.495 |
| 100 | 0.906 | −2.33 | −2.33 | 39.12 | 34.45 | 0.797 | 10.182 |
| 125 | 0.853 | −1.72 | −1.72 | 40.22 | 36.77 | 0.887 | 11.555 |
| 150 | 0.810 | −1.18 | −1.18 | 40.82 | 38.46 | 0.981 | 12.725 |
| 200 | 0.744 | −0.32 | −0.32 | 41.31 | 40.68 | 1.179 | 14.670 |
| 250 | 0.695 | 0.32 | 0.32 | 41.40 | 42.03 | 1.386 | 16.255 |
| 300 | 0.658 | 0.80 | 0.80 | 41.35 | 42.95 | 1.599 | 17.576 |
| 350 | 0.629 | 1.19 | 1.19 | 41.24 | 43.62 | 1.815 | 18.686 |
| 400 | 0.607 | 1.51 | 1.51 | 41.13 | 44.14 | 2.035 | 19.618 |
| 450 | 0.590 | 1.76 | 1.76 | 41.03 | 44.55 | 2.256 | 20.403 |
| 500 | 0.576 | 1.98 | 1.98 | 40.93 | 44.89 | 2.480 | 21.063 |
| 600 | 0.556 | 2.30 | 2.30 | 40.78 | 45.38 | 2.932 | 22.094 |
| 700 | 0.543 | 2.54 | 2.54 | 40.66 | 45.73 | 3.387 | 22.844 |

Under 30 K the mesh is too coarse for the few modes that count. By 800 K the strain from warming has passed 1.7% in the mean or 3% in one direction, and a theory of first order gives no value.

#### The quasi-harmonic approximation over volume

At each of these volumes the cell's shape and the atoms were relaxed in the static potential, and the phonons were calculated again. Energies are in meV per atom, the static one being measured from the static minimum.

| Change (%) | Volume (Å³/atom) | Static energy | Static pressure (GPa) | Lowest mode (THz) | Mean (THz) | Phonons' free energy at 0 K | 300 K | 600 K | 900 K | In the fit |
| --- | --- | --- | --- | --- | --- | --- | --- | --- | --- | --- |
| −3.5 | 15.843 | 1.89 | 1.101 | 0.10 | 13.226 | 82.05 | 40.50 | −59.08 | −193.24 | yes |
| −2.0 | 16.089 | 0.60 | 0.588 | 0.09 | 13.178 | 81.75 | 39.74 | −60.47 | −195.27 | yes |
| −1.0 | 16.253 | 0.15 | 0.292 | 0.09 | 13.151 | 81.58 | 39.29 | −61.29 | −196.48 | yes |
| 0.0 | 16.418 | 0.00 | 0.000 | 0.07 | 13.128 | 81.44 | 39.05 | −61.70 | −197.06 | yes |
| 1.0 | 16.582 | 0.12 | −0.231 | 0.06 | 13.103 | 81.28 | 38.52 | −62.69 | −198.53 | yes |
| 2.0 | 16.746 | 0.46 | −0.426 | 0.06 | 13.083 | 81.16 | 38.11 | −63.46 | −199.66 | yes |
| 3.5 | 16.992 | 1.31 | −0.668 | 0.07 | 13.057 | 81.00 | 37.60 | −64.39 | −201.04 | yes |
| 5.0 | 17.239 | 2.47 | −0.839 | 0.02 | 13.039 | 80.89 | 37.17 | −65.22 | −202.26 | no |
| 7.0 | 17.567 | 4.33 | −0.962 | 0.08i | 13.023 | 80.79 | 36.66 | −66.20 | −203.72 | no |
| 9.5 | 17.977 | 6.89 | −1.016 | 0.15i | 13.014 | 80.73 | 36.15 | −67.19 | −205.18 | no |

Modes that are imaginary or under 0.1 THz are left out of the sums, and take their entropy with them. So the fit uses the longest run of volumes round the static one in which a real lowest mode keeps a third of its frequency, the share that is left out changes by under 0.05%, the cell relaxed, and the results lie on smooth curves.

The static energy is fitted by a third-order Birch–Murnaghan curve, which gives the calculated pressures within 0.02 GPa, and the phonons' free energy by a parabola, which misses it at 300 K by at most 0.120 meV per atom. Their sum F is least at the equilibrium volume. There B = V·∂²F/∂V², α = (∂s/∂V)/B with s the entropy, and Cp = Cv + T·V·B·α².

| T (K) | Volume (Å³/atom) | B (GPa) | α volume (10⁻⁶/K) | The same to first order | Cp (J/(K mol of atoms)) |
| --- | --- | --- | --- | --- | --- |
| 0 | 16.5179 | 24.7 | 0.0 | 0.0 | 0.000 |
| 50 | 16.5288 | 24.4 | 26.2 | 25.5 | 6.258 |
| 75 | 16.5412 | 24.1 | 32.2 | 31.1 | 8.517 |
| 100 | 16.5552 | 23.9 | 36.0 | 34.4 | 10.198 |
| 125 | 16.5708 | 23.6 | 38.7 | 36.8 | 11.567 |
| 150 | 16.5871 | 23.3 | 40.7 | 38.5 | 12.735 |
| 200 | 16.6225 | 22.8 | 43.7 | 40.7 | 14.676 |
| 250 | 16.6595 | 22.3 | 45.9 | 42.0 | 16.258 |
| 300 | 16.6986 | 21.7 | 47.6 | 43.0 | 17.579 |
| 350 | 16.7391 | 21.2 | 49.1 | 43.6 | 18.689 |
| 400 | 16.7808 | 20.6 | 50.5 | 44.1 | 19.624 |
| 450 | 16.8239 | 20.1 | 51.9 | 44.6 | 20.410 |
| 500 | 16.8681 | 19.5 | 53.2 | 44.9 | 21.074 |
| 600 | 16.9603 | 18.4 | 55.8 | 45.4 | 22.112 |

By 700 K the least free energy has left the volumes in the fit, and no value is given.

#### Error bars

The first-order calculation was repeated with a supercell of 1089 atoms, a mesh of 6×6×6 and strains of ±1.0%. Its lowest mode is 0.21i THz. At 300 K the two runs give the following.

| Run | α along a (10⁻⁶/K) | along b | along c | α volume | γ = αBV/Cv | Static B (GPa) | Cp (J/(K mol of atoms)) | Entropy (J/(K mol of atoms)) |
| --- | --- | --- | --- | --- | --- | --- | --- | --- |
| Main | 0.80 | 0.80 | 41.35 | 42.95 | 0.66 | 26.96 | 17.58 | 25.04 |
| Repeated | 0.14 | 0.14 | 43.32 | 43.60 | 0.65 | 26.28 | 17.58 | 25.03 |

The fit over volume was repeated without an outer volume.

| Fit | B (GPa) | α volume (10⁻⁶/K) |
| --- | --- | --- |
| All volumes | 21.70 | 47.61 |
| Without the smallest | 19.78 | 53.58 |
| Without the largest | 22.86 | 46.22 |

| Value | Source | Arithmetic | Change |
| --- | --- | --- | --- |
| Volume expansion, first order (10⁻⁶/K) | supercell, mesh and strain | 43.60 − 42.95 | 0.65 |
| Volume expansion, first order (10⁻⁶/K) | the two theories | 47.61 − 42.95 | 4.66 |
| Volume expansion, quasi-harmonic over volume (10⁻⁶/K) | the two theories | 42.95 − 47.61 | −4.66 |
| Volume expansion, quasi-harmonic over volume (10⁻⁶/K) | the fit's range | 53.58 − 47.61 | 5.97 |
| Grüneisen parameter, αBV/Cv | supercell, mesh and strain | 0.65 − 0.66 | −0.01 |
| Grüneisen parameter, αBV/Cv | the two theories | 4.66 × 0.0153, which is BV/Cv in 10⁶ K | 0.07 |
| Cp (J/(K mol of atoms)) | supercell, mesh and strain | 17.58 − 17.58 | 0.00 |
| Cp (J/(K mol of atoms)) | the expansion's bar | 2 × 4.71/42.95 × 0.16, which is Cp − Cv | 0.04 |
| Vibrational entropy (J/(K mol of atoms)) | supercell, mesh and strain | 25.03 − 25.04 | −0.01 |
| Static bulk modulus (GPa) | supercell, mesh and strain | 26.28 − 26.96 | −0.68 |
| Bulk modulus, quasi-harmonic over volume (GPa) | the fit's range | 19.78 − 21.70 | −1.92 |

A value's bar is the root of the sum of the squares of its changes, and at least one in the last place that is printed.

### The polymorph's values

| At 300 K | Value | Error bar | The bar covers | Spread among orderings |
| --- | --- | --- | --- | --- |
| Volume expansion, first order (10⁻⁶/K) | 39.7 | ±6.4 | supercell, mesh and strain; the two theories | 6.9 |
| Volume expansion, quasi-harmonic over volume (10⁻⁶/K) | 45.5 | ±8.0 | the two theories; the fit's range | 4.4 |
| Grüneisen parameter, αBV/Cv | 0.61 | ±0.10 | supercell, mesh and strain; the two theories | 0.11 |
| Cp (J/(K mol of atoms)) | 17.58 | ±0.04 | supercell, mesh and strain; the expansion's bar | 0.01 |
| Vibrational entropy (J/(K mol of atoms)) | 25.06 | ±0.01 | supercell, mesh and strain | 0.04 |
| Static bulk modulus (GPa) | 26.8 | ±0.6 | supercell, mesh and strain | 0.4 |
| Bulk modulus, quasi-harmonic over volume (GPa) | 21.8 | ±1.6 | the fit's range | 0.1 |
| Cp (J/(g K)) | 0.311 | ±0.001 | supercell, mesh and strain; the expansion's bar | 0.000 |
| Debye temperature of the hot limit, from the mean square frequency (K) | 1102 | not calculated | nothing | 0 |

The linear expansion of ordering F1-3 at 300 K, to first order and in 10⁻⁶/K, is:

| Run | Along a | Along b | Along c | Least principal value | Middle | Greatest |
| --- | --- | --- | --- | --- | --- | --- |
| Main | 40.9 | 0.9 | 0.9 | 0.9 | 0.9 | 40.9 |
| Repeated with other settings | 41.8 | 0.2 | 0.2 | 0.2 | 0.2 | 41.8 |

As a test, six supercells were drawn from the harmonic phonons' own distribution of displacements, with zero-point motion. This is the rms force that the harmonic constants miss in them, as a share of the whole, at the first of 100, 300 and 600 K where it passes 40%. The test's supercell is smaller than the phonons', and has harmonic constants of its own. A large share need not shift an element's mean frequency much.

| T (K) | All atoms of ordering F1-3 | B | O | Sn | Pb |
| --- | --- | --- | --- | --- | --- |
| 600 | 51% | 36% | 58% | 45% | 51% |

| T (K) | All atoms of ordering F1-7 | B | O | Sn | Pb |
| --- | --- | --- | --- | --- | --- |
| 300 | 37% | 29% | 42% | 33% | 35% |
| 600 | 52% | 37% | 59% | 44% | 47% |

| T (K) | All atoms of ordering F1-1 | B | O | Sn | Pb |
| --- | --- | --- | --- | --- | --- |
| 600 | 49% | 34% | 58% | 42% | 42% |

Each error bar is the weighted mean of the orderings' own. No bar covers anharmonicity beyond the quasi-harmonic level or the functional's error. Even at 100 K the two routes give 16.8 and 24.4 × 10⁻⁶/K for ordering F1-7, so their difference may be partly numerical. With the force constants interpolated between the supercell's own wave vectors, ordering F1-7 has imaginary modes down to 0.20i THz, which are left out of any sum that meets them. At q = (1/2, 0, 0) in the conventional cell's reciprocal axes, interpolation gives 0.20i THz, and a supercell that holds that wave vector gives 0.64 THz. So that mode is an artefact of the interpolation. With the force constants interpolated between the supercell's own wave vectors, ordering F1-1 has imaginary modes down to 0.17i THz, which are left out of any sum that meets them. At q = (1/6, 0, 0) in the conventional cell's reciprocal axes, interpolation gives 0.17i THz, and a supercell that holds that wave vector gives 0.36 THz. So that mode is an artefact of the interpolation. In ordering F1-3 51% of the rms force at 600 K isn't harmonic, so its values at that temperature and above are rough. In ordering F1-7 52% of the rms force at 600 K isn't harmonic, so its values at that temperature and above are rough. For O in ordering F1-7 42% of the rms force isn't harmonic at 300 K, so that element's motion is rough from there. In ordering F1-1 49% of the rms force at 600 K isn't harmonic, so its values at that temperature and above are rough. No separate long-range electric term is added to the phonons, so the splitting of longitudinal from transverse optical modes is missing at Γ and rough near it. Values above room temperature assume that the phase survives.

## Inelastic neutron scattering of polymorph F1

The phonons here are calculated in the learned interatomic potential that was used for the structure search.

A neutron that creates a phonon loses that phonon's energy, so the scattering at each momentum transfer Q maps the spectrum. For one mode of angular frequency ω and eigenvector e, the strength is |Σ b·exp(−Q·U·Q/2)·(Q·e)/√m|²·(n + 1)·ħ/(2ω). Σ runs over the primitive cell's N atoms, b is the natural element's coherent scattering length in pymatgen's table, U the atom's mean square displacement, m its mass and n the mode's occupation. The dynamical matrix is taken at Q with the atoms' positions in its phases, so e already holds the phase factor through which the atoms interfere. S(Q, E) is the sum of the strengths in an energy bin, averaged over the directions of Q, and divided by N and by the bin's width. Modes under 0.1 THz are left out.

Polymorph F1 is an ensemble of orderings. This covers ordering F1-3 (P1, 33 atoms), ordering F1-7 (P1, 33 atoms) and ordering F1-1 (P3, 33 atoms), which stand for 69%, 16% and 15% of its weight at 300 K, each for itself and for any uncalculated orderings that are assigned to it.

### Ordering F1-3

The phonons are the learned potential's, from a supercell of 2673 atoms. In each of 40 shells of Q, 0.25 1/Å thick, 100 vectors were drawn at random. The table gives S(Q, E) in thousandths of fm² per meV and atom, averaged over ranges of Q in 1/Å. Empty rows are skipped. Below the optical modes the scattering comes from few of the vectors, and is the least sure. Warming fills the low modes, but its thermal factor also weakens every one-phonon line, so the warm spectrum can lie under the cold one at high energies.

| Energy (meV) | 20 K, Q 0 to 2 | 20 K, Q 2 to 4 | 20 K, Q 4 to 6 | 20 K, Q 6 to 8 | 20 K, Q 8 to 10 | 300 K, Q 2 to 10 |
| --- | --- | --- | --- | --- | --- | --- |
| 0.0 to 2.6 | 1.7 | 12.4 | 35.0 | 104.1 | 135.3 | 310.9 |
| 2.6 to 5.2 | 9.3 | 81.9 | 183.7 | 338.6 | 510.4 | 780.7 |
| 5.2 to 7.8 | 7.4 | 65.3 | 158.6 | 288.7 | 406.4 | 437.1 |
| 7.8 to 10.4 | 8.6 | 55.4 | 132.2 | 251.5 | 353.8 | 278.8 |
| 10.4 to 13.0 | 7.9 | 40.4 | 96.5 | 176.1 | 241.1 | 157.3 |
| 13.0 to 15.6 | 4.8 | 35.1 | 83.9 | 144.1 | 213.2 | 112.1 |
| 15.6 to 18.2 | 2.2 | 13.6 | 40.3 | 64.9 | 97.6 | 44.8 |
| 18.2 to 20.8 | 4.0 | 24.5 | 66.9 | 97.7 | 152.1 | 63.1 |
| 20.8 to 23.4 | 1.4 | 9.2 | 26.0 | 41.8 | 59.0 | 23.9 |
| 23.4 to 26.0 | 2.2 | 13.8 | 39.6 | 59.3 | 87.2 | 34.1 |
| 26.0 to 28.6 | 2.4 | 11.0 | 31.2 | 49.2 | 72.3 | 26.7 |
| 33.8 to 36.4 | 1.3 | 6.8 | 21.2 | 28.6 | 45.4 | 15.4 |
| 36.4 to 39.0 | 2.1 | 11.8 | 35.6 | 51.8 | 81.8 | 26.5 |
| 39.0 to 41.6 | 1.3 | 6.0 | 18.6 | 30.2 | 45.7 | 14.4 |
| 41.6 to 44.2 | 2.2 | 12.1 | 35.3 | 52.9 | 82.6 | 25.8 |
| 44.2 to 46.8 | 1.6 | 7.7 | 26.8 | 37.1 | 53.2 | 17.3 |
| 46.8 to 49.4 | 1.4 | 6.9 | 19.4 | 28.7 | 47.5 | 13.7 |
| 49.4 to 52.0 | 0.5 | 2.1 | 5.5 | 12.6 | 14.0 | 4.5 |
| 52.0 to 54.6 | 0.1 | 0.3 | 0.6 | 1.2 | 2.3 | 0.6 |
| 72.8 to 75.4 | 1.1 | 5.7 | 24.4 | 36.9 | 55.9 | 16.0 |
| 75.4 to 78.0 | 1.5 | 7.2 | 32.1 | 46.9 | 70.7 | 20.6 |
| 78.0 to 80.6 | 0.7 | 3.3 | 13.8 | 20.1 | 30.2 | 8.4 |
| 88.4 to 91.0 | 0.3 | 7.1 | 20.9 | 32.7 | 50.4 | 12.7 |
| 91.0 to 93.6 | 0.1 | 3.5 | 10.3 | 15.9 | 25.2 | 6.6 |
| 114.4 to 117.0 | 0.9 | 2.4 | 7.9 | 15.3 | 18.4 | 5.8 |
| 117.0 to 119.6 | 0.9 | 2.6 | 9.0 | 16.5 | 21.7 | 6.5 |
| 119.6 to 122.2 | 0.4 | 1.0 | 3.5 | 6.4 | 8.0 | 2.3 |
| 148.2 to 150.8 | 0.1 | 0.8 | 1.0 | 3.6 | 4.3 | 1.4 |
| 150.8 to 153.4 | 0.7 | 8.8 | 10.6 | 30.7 | 39.0 | 13.3 |
| 153.4 to 156.0 | 0.2 | 2.9 | 3.6 | 9.6 | 12.1 | 4.2 |
| 156.0 to 158.6 | 0.2 | 3.8 | 4.6 | 11.4 | 15.3 | 5.2 |
| 158.6 to 161.2 | 0.2 | 2.9 | 4.0 | 9.4 | 13.0 | 4.3 |
| 161.2 to 163.8 | 0.2 | 2.6 | 2.7 | 7.5 | 10.3 | 3.4 |
| 163.8 to 166.4 | 0.0 | 0.1 | 0.1 | 0.6 | 0.2 | 0.2 |

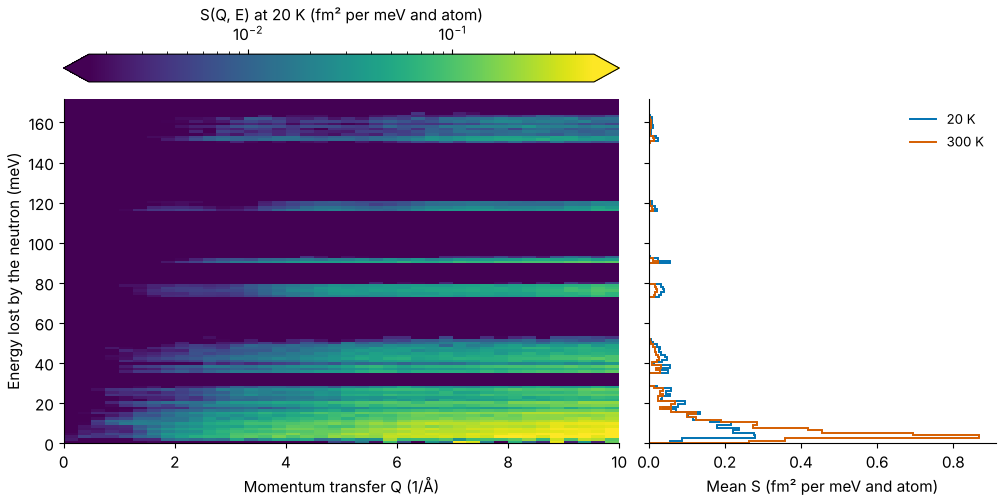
The coherent one-phonon scattering by a powder of ordering F1-3 at 20 K (left, on a logarithmic scale), and its mean over Q from 2 to 10 1/Å at two temperatures (right). The speckle comes from sampling 100 vectors in each shell of Q.

These are the peaks of the mean spectrum at 20 K. A peak is a bin, 1.30 meV wide, that stands over three combined standard errors above the dip between it and any higher one. The search starts after the first bin that lies wholly above 0.1 THz, and at most the ten highest are listed.

| Energy (meV) | THz | S (fm² per meV and atom) | Standard error of S over ten batches of directions |
| --- | --- | --- | --- |
| 3.3 | 0.79 | 0.2798 | ±0.0046 |
| 7.2 | 1.73 | 0.2383 | ±0.0036 |
| 9.8 | 2.36 | 0.2163 | ±0.0034 |
| 15.0 | 3.62 | 0.1355 | ±0.0020 |
| 20.2 | 4.87 | 0.0943 | ±0.0021 |
| 24.1 | 5.82 | 0.0550 | ±0.0014 |
| 26.7 | 6.45 | 0.0595 | ±0.0016 |
| 35.8 | 8.65 | 0.0510 | ±0.0007 |
| 38.4 | 9.28 | 0.0566 | ±0.0012 |
| 90.4 | 21.85 | 0.0554 | ±0.0015 |

### Ordering F1-7

The phonons are the learned potential's, from a supercell of 2673 atoms. In each of 40 shells of Q, 0.25 1/Å thick, 100 vectors were drawn at random. The table gives S(Q, E) in thousandths of fm² per meV and atom, averaged over ranges of Q in 1/Å. Empty rows are skipped. Below the optical modes the scattering comes from few of the vectors, and is the least sure. Warming fills the low modes, but its thermal factor also weakens every one-phonon line, so the warm spectrum can lie under the cold one at high energies.

| Energy (meV) | 20 K, Q 0 to 2 | 20 K, Q 2 to 4 | 20 K, Q 4 to 6 | 20 K, Q 6 to 8 | 20 K, Q 8 to 10 | 300 K, Q 2 to 10 |
| --- | --- | --- | --- | --- | --- | --- |
| 0.0 to 2.6 | 1.8 | 23.9 | 49.2 | 154.2 | 199.5 | 438.2 |
| 2.6 to 5.2 | 9.8 | 84.3 | 201.3 | 340.3 | 546.8 | 795.5 |
| 5.2 to 7.8 | 7.1 | 67.6 | 168.1 | 281.1 | 410.7 | 428.0 |
| 7.8 to 10.4 | 9.3 | 54.8 | 136.1 | 242.9 | 330.6 | 262.1 |
| 10.4 to 13.0 | 7.4 | 38.7 | 96.3 | 169.4 | 242.0 | 149.6 |
| 13.0 to 15.5 | 4.4 | 35.7 | 83.8 | 141.7 | 193.7 | 103.4 |
| 15.5 to 18.1 | 2.6 | 17.5 | 47.6 | 74.7 | 111.9 | 51.6 |
| 18.1 to 20.7 | 3.6 | 22.8 | 64.2 | 98.2 | 144.8 | 57.4 |
| 20.7 to 23.3 | 1.8 | 10.8 | 30.3 | 49.9 | 69.4 | 27.1 |
| 23.3 to 25.9 | 2.1 | 12.3 | 34.0 | 53.6 | 79.2 | 28.4 |
| 25.9 to 28.5 | 2.3 | 11.3 | 32.7 | 47.0 | 68.6 | 24.9 |
| 33.7 to 36.3 | 1.3 | 6.0 | 18.1 | 28.3 | 41.2 | 13.3 |
| 36.3 to 38.9 | 2.2 | 11.2 | 33.7 | 49.6 | 73.6 | 24.0 |
| 38.9 to 41.4 | 1.4 | 7.4 | 21.7 | 36.4 | 52.7 | 16.3 |
| 41.4 to 44.0 | 2.2 | 10.8 | 34.3 | 51.3 | 75.4 | 23.2 |
| 44.0 to 46.6 | 1.8 | 8.8 | 30.9 | 41.9 | 62.4 | 19.2 |
| 46.6 to 49.2 | 1.3 | 6.5 | 18.9 | 27.8 | 43.2 | 12.4 |
| 49.2 to 51.8 | 0.4 | 2.2 | 6.7 | 11.6 | 17.7 | 4.7 |
| 51.8 to 54.4 | 0.1 | 0.5 | 0.8 | 2.2 | 2.7 | 0.8 |
| 72.5 to 75.1 | 0.8 | 4.6 | 20.0 | 28.4 | 42.7 | 12.2 |
| 75.1 to 77.7 | 1.6 | 7.5 | 31.8 | 49.3 | 73.2 | 20.0 |
| 77.7 to 80.3 | 0.9 | 4.1 | 17.4 | 25.6 | 36.2 | 10.4 |
| 88.1 to 90.7 | 0.2 | 3.7 | 11.3 | 16.9 | 25.5 | 6.2 |
| 90.7 to 93.2 | 0.3 | 7.2 | 20.0 | 30.3 | 49.6 | 12.2 |
| 116.6 to 119.1 | 2.2 | 6.0 | 19.4 | 39.1 | 50.2 | 14.3 |
| 147.6 to 150.2 | 0.0 | 0.2 | 0.3 | 0.5 | 0.9 | 0.3 |
| 150.2 to 152.8 | 0.7 | 8.3 | 9.2 | 27.6 | 37.7 | 12.1 |
| 152.8 to 155.4 | 0.3 | 3.8 | 4.3 | 13.5 | 17.2 | 5.6 |
| 155.4 to 158.0 | 0.2 | 2.8 | 3.9 | 9.2 | 12.6 | 4.1 |
| 158.0 to 160.6 | 0.2 | 3.8 | 5.2 | 11.9 | 17.8 | 5.6 |
| 160.6 to 163.2 | 0.1 | 3.0 | 3.1 | 9.1 | 10.8 | 3.8 |
| 163.2 to 165.8 | 0.0 | 0.1 | 0.2 | 0.5 | 0.3 | 0.2 |

These are the peaks of the mean spectrum at 20 K. A peak is a bin, 1.30 meV wide, that stands over three combined standard errors above the dip between it and any higher one. The search starts after the first bin that lies wholly above 0.1 THz, and at most the ten highest are listed.

| Energy (meV) | THz | S (fm² per meV and atom) | Standard error of S over ten batches of directions |
| --- | --- | --- | --- |
| 3.2 | 0.78 | 0.3182 | ±0.0084 |
| 9.7 | 2.35 | 0.2092 | ±0.0040 |
| 14.9 | 3.60 | 0.1211 | ±0.0032 |
| 20.1 | 4.85 | 0.0861 | ±0.0015 |
| 22.7 | 5.48 | 0.0490 | ±0.0015 |
| 25.3 | 6.11 | 0.0567 | ±0.0010 |
| 36.9 | 8.92 | 0.0432 | ±0.0006 |
| 42.1 | 10.18 | 0.0449 | ±0.0012 |
| 75.8 | 18.32 | 0.0468 | ±0.0013 |
| 91.3 | 22.08 | 0.0473 | ±0.0015 |

### Ordering F1-1

The phonons are the learned potential's, from a supercell of 2475 atoms. In each of 40 shells of Q, 0.25 1/Å thick, 100 vectors were drawn at random. The table gives S(Q, E) in thousandths of fm² per meV and atom, averaged over ranges of Q in 1/Å. Empty rows are skipped. Below the optical modes the scattering comes from few of the vectors, and is the least sure. Warming fills the low modes, but its thermal factor also weakens every one-phonon line, so the warm spectrum can lie under the cold one at high energies.

| Energy (meV) | 20 K, Q 0 to 2 | 20 K, Q 2 to 4 | 20 K, Q 4 to 6 | 20 K, Q 6 to 8 | 20 K, Q 8 to 10 | 300 K, Q 2 to 10 |
| --- | --- | --- | --- | --- | --- | --- |
| 0.0 to 2.6 | 1.7 | 12.7 | 55.1 | 74.3 | 129.8 | 321.2 |
| 2.6 to 5.2 | 8.2 | 80.5 | 178.4 | 364.5 | 520.5 | 789.0 |
| 5.2 to 7.8 | 7.1 | 63.2 | 158.4 | 292.8 | 421.0 | 433.7 |
| 7.8 to 10.4 | 8.3 | 55.2 | 136.9 | 250.9 | 361.6 | 275.9 |
| 10.4 to 13.0 | 7.0 | 40.7 | 99.2 | 175.2 | 234.7 | 153.9 |
| 13.0 to 15.6 | 4.8 | 36.0 | 84.4 | 142.9 | 201.3 | 107.5 |
| 15.6 to 18.2 | 1.9 | 14.8 | 40.6 | 69.0 | 95.0 | 44.8 |
| 18.2 to 20.8 | 3.5 | 22.9 | 65.7 | 104.5 | 142.4 | 60.6 |
| 20.8 to 23.4 | 1.8 | 8.7 | 25.6 | 39.7 | 57.9 | 22.6 |
| 23.4 to 26.0 | 2.5 | 14.2 | 37.6 | 59.0 | 86.5 | 32.9 |
| 26.0 to 28.6 | 2.2 | 11.6 | 30.0 | 46.8 | 71.2 | 25.6 |
| 33.8 to 36.4 | 1.2 | 6.5 | 20.8 | 31.3 | 46.2 | 15.3 |
| 36.4 to 39.0 | 2.3 | 11.9 | 35.7 | 53.2 | 81.4 | 26.0 |
| 39.0 to 41.6 | 1.2 | 6.6 | 18.6 | 27.4 | 43.6 | 13.4 |
| 41.6 to 44.3 | 2.2 | 11.6 | 37.1 | 54.9 | 82.1 | 25.7 |
| 44.3 to 46.9 | 1.4 | 8.4 | 24.9 | 37.7 | 56.6 | 17.1 |
| 46.9 to 49.5 | 1.4 | 6.5 | 20.4 | 30.4 | 46.4 | 13.5 |
| 49.5 to 52.1 | 0.4 | 2.6 | 6.0 | 10.2 | 15.1 | 4.3 |
| 52.1 to 54.7 | 0.1 | 0.3 | 0.8 | 1.2 | 2.0 | 0.6 |
| 72.9 to 75.5 | 1.2 | 5.8 | 26.7 | 38.4 | 56.2 | 16.5 |
| 75.5 to 78.1 | 1.5 | 7.2 | 31.5 | 44.2 | 69.3 | 19.8 |
| 78.1 to 80.7 | 0.7 | 3.1 | 12.8 | 18.4 | 26.4 | 7.5 |
| 88.5 to 91.1 | 0.3 | 7.2 | 20.0 | 37.4 | 52.8 | 13.3 |
| 91.1 to 93.7 | 0.1 | 3.3 | 10.6 | 16.5 | 25.9 | 6.7 |
| 114.5 to 117.1 | 1.1 | 3.1 | 10.3 | 18.2 | 24.1 | 7.2 |
| 117.1 to 119.7 | 0.7 | 2.1 | 7.0 | 11.9 | 15.9 | 4.8 |
| 119.7 to 122.3 | 0.4 | 1.0 | 3.3 | 5.8 | 7.4 | 2.1 |
| 148.4 to 151.0 | 0.1 | 1.1 | 1.3 | 4.2 | 4.9 | 1.7 |
| 151.0 to 153.6 | 0.7 | 8.5 | 10.7 | 30.5 | 40.2 | 13.2 |
| 153.6 to 156.2 | 0.2 | 2.7 | 3.3 | 8.4 | 11.1 | 3.8 |
| 156.2 to 158.8 | 0.3 | 4.3 | 4.5 | 11.8 | 16.5 | 5.4 |
| 158.8 to 161.4 | 0.2 | 2.7 | 3.3 | 7.8 | 10.9 | 3.6 |
| 161.4 to 164.0 | 0.2 | 2.3 | 2.7 | 6.3 | 9.8 | 3.1 |
| 164.0 to 166.6 | 0.0 | 0.0 | 0.1 | 0.4 | 0.2 | 0.1 |

These are the peaks of the mean spectrum at 20 K. A peak is a bin, 1.30 meV wide, that stands over three combined standard errors above the dip between it and any higher one. The search starts after the first bin that lies wholly above 0.1 THz, and at most the ten highest are listed.

| Energy (meV) | THz | S (fm² per meV and atom) | Standard error of S over ten batches of directions |
| --- | --- | --- | --- |
| 3.3 | 0.79 | 0.2951 | ±0.0091 |
| 9.8 | 2.36 | 0.2278 | ±0.0033 |
| 15.0 | 3.62 | 0.1314 | ±0.0022 |
| 20.2 | 4.88 | 0.0942 | ±0.0030 |
| 24.1 | 5.82 | 0.0533 | ±0.0010 |
| 26.7 | 6.45 | 0.0576 | ±0.0017 |
| 35.8 | 8.65 | 0.0524 | ±0.0005 |
| 38.4 | 9.28 | 0.0545 | ±0.0007 |
| 42.3 | 10.23 | 0.0517 | ±0.0008 |
| 90.5 | 21.87 | 0.0556 | ±0.0008 |

### Limits

As a test, six supercells were drawn from the harmonic phonons' own distribution of displacements, with zero-point motion. This is the rms force that the harmonic constants miss in them, as a share of the whole, at the first of 100, 300 and 600 K where it passes 40%. The test's supercell is smaller than the phonons', and has harmonic constants of its own. A large share need not shift an element's mean frequency much.

| T (K) | All atoms of ordering F1-3 | B | O | Sn | Pb |
| --- | --- | --- | --- | --- | --- |
| 600 | 51% | 36% | 58% | 45% | 51% |

| T (K) | All atoms of ordering F1-7 | B | O | Sn | Pb |
| --- | --- | --- | --- | --- | --- |
| 300 | 37% | 29% | 42% | 33% | 35% |
| 600 | 52% | 37% | 59% | 44% | 47% |

| T (K) | All atoms of ordering F1-1 | B | O | Sn | Pb |
| --- | --- | --- | --- | --- | --- |
| 600 | 49% | 34% | 58% | 42% | 42% |

The bars cover the sampling alone. Incoherent scattering, absorption, scattering by several phonons and the modes' widths are left out, as is which Q and E an instrument can reach. With the force constants interpolated between the supercell's own wave vectors, ordering F1-7 has imaginary modes down to 0.20i THz, which are left out of any sum that meets them. At q = (1/2, 0, 0) in the conventional cell's reciprocal axes, interpolation gives 0.20i THz, and a supercell that holds that wave vector gives 0.64 THz. So that mode is an artefact of the interpolation. With the force constants interpolated between the supercell's own wave vectors, ordering F1-1 has imaginary modes down to 0.17i THz, which are left out of any sum that meets them. At q = (1/6, 0, 0) in the conventional cell's reciprocal axes, interpolation gives 0.17i THz, and a supercell that holds that wave vector gives 0.36 THz. So that mode is an artefact of the interpolation. In ordering F1-3 51% of the rms force at 600 K isn't harmonic, so its values at that temperature and above are rough. In ordering F1-7 52% of the rms force at 600 K isn't harmonic, so its values at that temperature and above are rough. For O in ordering F1-7 42% of the rms force isn't harmonic at 300 K, so that element's motion is rough from there. In ordering F1-1 49% of the rms force at 600 K isn't harmonic, so its values at that temperature and above are rough. No separate long-range electric term is added to the phonons, so the splitting of longitudinal from transverse optical modes is missing at Γ and rough near it. Neutrons are strongly absorbed by natural B, and that absorption is left out.

## Powder patterns and thermal motion of polymorph F1

DFT here is VASP in r²SCAN+rVV10.

The phonons here are calculated in the learned interatomic potential that was used for the structure search.

A powder pattern is how a laboratory would recognise the phase. The lines' places follow from the cell by Bragg's law, λ = 2d sin θ, and their strengths from the structure factor F = Σ f·exp(−2π² g·U·g)·exp(2πi g·r), summed over the atoms. Here g is the reciprocal vector of length 1/d, r an atom's place, U its tensor of mean square displacements, and f its scattering strength. For X-rays f starts at the atomic number and falls with sin θ/λ, and for neutrons it's a fixed length, which doesn't grow with the atomic number. Both come from standard tables for neutral, natural atoms. The wavelength is set to λ = 1.5406 Å (copper Kα₁) throughout.

Polymorph F1 is an ensemble of orderings. Patterns were simulated for ordering F1-3 (P1, 33 atoms), ordering F1-7 (P1, 33 atoms) and ordering F1-1 (P3, 33 atoms), which stand for 69%, 16% and 15% of its weight at 300 K, each for itself and for any uncalculated orderings that are assigned to it. The drawn pattern is their sum with those weights. Each is a periodic ordering, so disorder within a crystal isn't included.

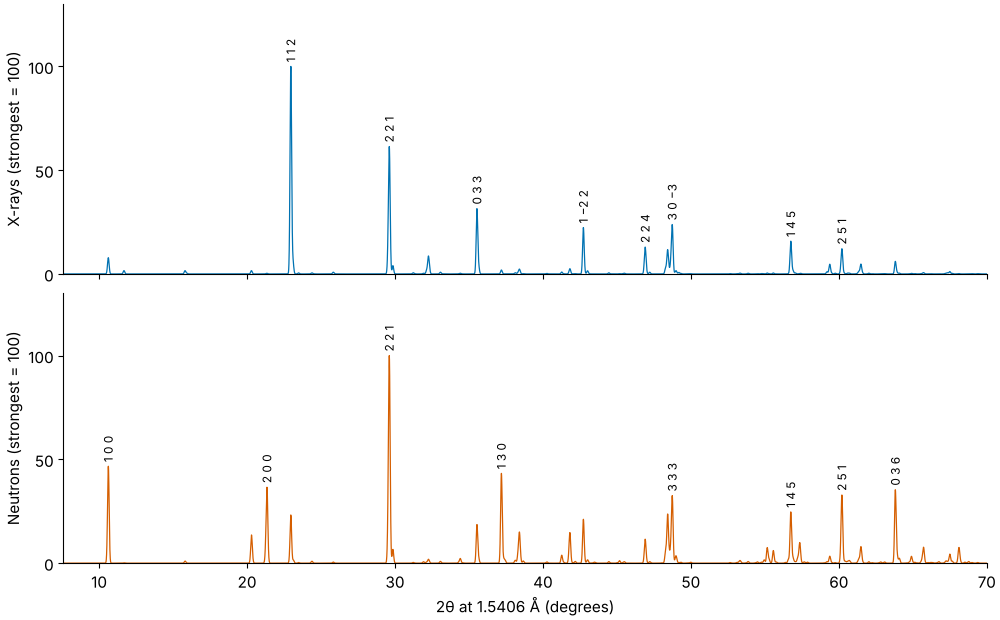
The calculated powder pattern of ordering F1-3, ordering F1-7 and ordering F1-1, added by their weights as separate crystallites, for X-rays (top) and neutrons (bottom). Lines are given a full width of 0.12°, and some strong peaks are labelled, in the conventional cell of ordering F1-3, by the reflection that adds the most at their top.

### Ordering F1-3

DFT's static cell, in P1, has a = 8.226, b = 8.722 and c = 8.724 Å, with α = 60.0°, β = 90.0° and γ = 90.0°. The thermal strain comes from the learned potential's phonons in twelve strained cells. To first order it is the elastic compliance times Σ E·γ/V, where E is a mode's energy with its zero-point part, γ its Grüneisen tensor and V the volume. At 300 K that gives 1.13%, 0.23% and 0.23% along a, b and c. The cell then has a = 8.319, b = 8.742 and c = 8.744 Å, with α = 60.0°, β = 90.0° and γ = 90.0°, which is 1.6% larger in volume. The fractional coordinates are left as DFT's.

#### Thermal motion

An atom of mass m has U = Σ E·e·e*/(m·ω²), averaged over the mesh's wave vectors and summed over the branches, where E is a mode's energy with its zero-point part and e the atom's part of its eigenvector. These come from the learned potential's harmonic phonons, on a mesh of 8×8×8. A finite mesh misses a little of the longest waves' motion. At 300 K the distinct sites have the following, in Å², with B = 8π²U for the mean.

| Element and Wyckoff letter | x | y | z | Least U | Middle | Greatest | Mean U | B |
| --- | --- | --- | --- | --- | --- | --- | --- | --- |
| B a | 0.6615 | 0.6665 | 0.9995 | 0.0096 | 0.0098 | 0.0287 | 0.0160 | 1.26 |
| B a | 0.2336 | 0.6604 | 0.6630 | 0.0093 | 0.0097 | 0.0249 | 0.0146 | 1.15 |
| B a | 0.6188 | 0.3330 | 0.6661 | 0.0093 | 0.0095 | 0.0251 | 0.0147 | 1.16 |
| B a | 0.2337 | 0.3293 | 0.3429 | 0.0092 | 0.0098 | 0.0249 | 0.0146 | 1.15 |
| B a | 0.6164 | 0.9998 | 0.3328 | 0.0091 | 0.0093 | 0.0214 | 0.0133 | 1.05 |
| B a | 0.2333 | 0.0094 | 0.9939 | 0.0091 | 0.0099 | 0.0249 | 0.0146 | 1.15 |
| O a | 0.6152 | 0.9286 | 0.2231 | 0.0090 | 0.0165 | 0.0431 | 0.0229 | 1.80 |
| O a | 0.2451 | 0.7611 | 0.4821 | 0.0092 | 0.0170 | 0.0447 | 0.0236 | 1.87 |
| O a | 0.2446 | 0.1483 | 0.4234 | 0.0092 | 0.0171 | 0.0445 | 0.0236 | 1.86 |
| O a | 0.6156 | 0.1808 | 0.2615 | 0.0091 | 0.0162 | 0.0427 | 0.0227 | 1.79 |
| O a | 0.6582 | 0.5612 | 0.1804 | 0.0094 | 0.0150 | 0.0639 | 0.0294 | 2.32 |
| O a | 0.2201 | 0.4117 | 0.4423 | 0.0093 | 0.0144 | 0.0441 | 0.0226 | 1.79 |
| O a | 0.6575 | 0.5909 | 0.8942 | 0.0093 | 0.0153 | 0.0643 | 0.0296 | 2.34 |
| O a | 0.2428 | 0.4320 | 0.1616 | 0.0097 | 0.0149 | 0.0523 | 0.0256 | 2.02 |
| O a | 0.2430 | 0.8280 | 0.0726 | 0.0096 | 0.0149 | 0.0521 | 0.0255 | 2.02 |
| O a | 0.6601 | 0.8475 | 0.9236 | 0.0094 | 0.0150 | 0.0637 | 0.0294 | 2.32 |
| O a | 0.6115 | 0.2108 | 0.8443 | 0.0094 | 0.0155 | 0.0473 | 0.0241 | 1.90 |
| O a | 0.2436 | 0.0900 | 0.0943 | 0.0091 | 0.0174 | 0.0448 | 0.0238 | 1.88 |
| O a | 0.6128 | 0.2768 | 0.5441 | 0.0092 | 0.0158 | 0.0475 | 0.0242 | 1.91 |
| O a | 0.2199 | 0.1087 | 0.8122 | 0.0094 | 0.0141 | 0.0440 | 0.0225 | 1.78 |
| O a | 0.2188 | 0.4788 | 0.7453 | 0.0094 | 0.0141 | 0.0439 | 0.0225 | 1.78 |
| O a | 0.6132 | 0.5112 | 0.6099 | 0.0093 | 0.0155 | 0.0473 | 0.0240 | 1.90 |
| O a | 0.6161 | 0.8903 | 0.5137 | 0.0091 | 0.0162 | 0.0429 | 0.0227 | 1.79 |
| O a | 0.2438 | 0.7389 | 0.7658 | 0.0095 | 0.0152 | 0.0524 | 0.0257 | 2.03 |
| Sn a | 0.7688 | 0.3202 | 0.3401 | 0.0119 | 0.0157 | 0.0168 | 0.0148 | 1.17 |
| Sn a | 0.7688 | 0.0080 | 0.0052 | 0.0121 | 0.0156 | 0.0169 | 0.0149 | 1.17 |
| Sn a | 0.7689 | 0.6718 | 0.6537 | 0.0121 | 0.0156 | 0.0169 | 0.0149 | 1.17 |
| Sn a | 0.0773 | 0.3329 | 0.6663 | 0.0117 | 0.0119 | 0.0147 | 0.0128 | 1.01 |
| Pb a | 0.0872 | 0.9995 | 0.3335 | 0.0138 | 0.0141 | 0.0191 | 0.0157 | 1.24 |
| Pb a | 0.4273 | 0.6602 | 0.3296 | 0.0121 | 0.0142 | 0.0172 | 0.0145 | 1.15 |
| Pb a | 0.0850 | 0.6667 | 0.9995 | 0.0150 | 0.0152 | 0.0155 | 0.0152 | 1.20 |
| Pb a | 0.4266 | 0.3428 | 0.9936 | 0.0118 | 0.0144 | 0.0173 | 0.0145 | 1.15 |
| Pb a | 0.4276 | 0.9962 | 0.6761 | 0.0119 | 0.0144 | 0.0172 | 0.0145 | 1.15 |

| T (K) | Mean U of B | Mean U of O | Mean U of Sn | Mean U of Pb |
| --- | --- | --- | --- | --- |
| 0 | 0.0034 | 0.0050 | 0.0018 | 0.0014 |
| 100 | 0.0063 | 0.0097 | 0.0051 | 0.0051 |
| 200 | 0.0104 | 0.0170 | 0.0096 | 0.0100 |
| 300 | 0.0146 | 0.0247 | 0.0143 | 0.0149 |
| 400 | 0.0190 | 0.0325 | 0.0190 | 0.0198 |
| 600 | 0.0279 | 0.0483 | 0.0285 | 0.0297 |
| 900 | 0.0414 | 0.0721 | 0.0427 | 0.0445 |

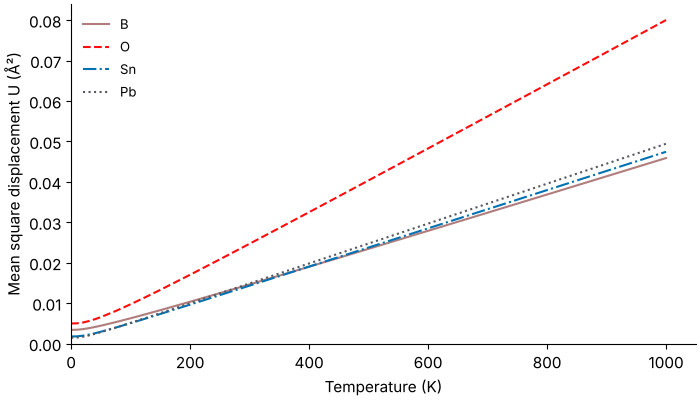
The harmonic mean square displacement along one direction in ordering F1-3, averaged over directions and over each element's atoms. What remains at 0 K is zero-point motion.

#### The strongest X-ray line, worked through

For 1 1 −1, d = 3.8714 Å, so 2θ = 22.95° and sin θ/λ = 0.1292 per Å. Each element's sum is over its atoms in the calculated cell of 33, and holds their phases and thermal factors.

| Element | f (electrons) | Sum, real part | Imaginary part |
| --- | --- | --- | --- |
| B | 3.62 | −0.581 | 5.710 |
| O | 6.81 | −0.849 | 3.777 |
| Sn | 44.59 | 0.313 | −3.890 |
| Pb | 75.36 | 0.225 | −4.889 |

Adding f times each sum gives |F| = 496.1 electrons. The line's strength is |F|² times the number of equivalent reflections, 2, times the Lorentz and polarisation factor (1 + cos²2θ)/(sin²θ·cos θ) = 47.6. Neutrons have the same form without the factor 1 + cos²2θ.

#### Lines

From 2θ = 3.1° to 70°, 138 distinct reflections reach 1% of the strongest for X-rays or for neutrons. Reflections that overlap are listed apart.

| h k l | d (Å) | 2θ (°) | Equivalents | X-ray F (electrons) | X-ray strength (strongest = 100) | Neutron F (fm) | Neutron strength (strongest = 100) |
| --- | --- | --- | --- | --- | --- | --- | --- |
| 1 0 0 | 8.3191 | 10.63 | 2 | 111.6 | 24.5 | 48.0 | 100.0 |
| 0 0 1 | 7.5737 | 11.68 | 2 | 28.2 | 1.3 | 1.5 | 0.1 |
| 0 1 0 | 7.5720 | 11.68 | 2 | 28.4 | 1.3 | 1.5 | 0.1 |
| 0 1 1 | 7.5714 | 11.68 | 2 | 28.7 | 1.3 | 1.6 | 0.1 |
| 1 1 0 | 5.6017 | 15.81 | 2 | 35.5 | 1.1 | 3.6 | 0.3 |
| 1 0 1 | 5.5995 | 15.81 | 2 | 35.4 | 1.1 | 3.6 | 0.3 |
| −1 1 1 | 5.5985 | 15.82 | 2 | 35.5 | 1.1 | 3.5 | 0.2 |
| 0 1 −1 | 4.3725 | 20.29 | 2 | 58.4 | 1.8 | 28.5 | 9.8 |
| 0 1 2 | 4.3721 | 20.30 | 2 | 58.4 | 1.8 | 28.4 | 9.8 |
| 0 2 1 | 4.3712 | 20.30 | 2 | 58.5 | 1.8 | 28.6 | 9.9 |
| 2 0 0 | 4.1595 | 21.34 | 2 | 50.4 | 1.2 | 89.3 | 87.5 |
| 1 1 −1 | 3.8714 | 22.95 | 2 | 496.1 | 100.0 | 18.4 | 3.2 |
| 1 2 1 | 3.8705 | 22.96 | 2 | 115.5 | 5.4 | 38.8 | 14.4 |
| 1 1 2 | 3.8702 | 22.96 | 2 | 496.0 | 99.9 | 18.3 | 3.2 |
| −1 1 2 | 3.8702 | 22.96 | 2 | 115.8 | 5.4 | 39.2 | 14.7 |
| 1 −1 1 | 3.8695 | 22.97 | 2 | 115.1 | 5.4 | 38.9 | 14.4 |
| −1 2 1 | 3.8685 | 22.97 | 2 | 495.8 | 99.7 | 18.2 | 3.1 |
| 2 2 1 | 3.0142 | 29.61 | 2 | 550.3 | 71.8 | 119.2 | 83.4 |
| −2 1 2 | 3.0136 | 29.62 | 2 | 550.5 | 71.9 | 119.3 | 83.5 |
| 2 −1 1 | 3.0128 | 29.63 | 2 | 551.0 | 72.0 | 119.7 | 84.0 |
| 3 0 0 | 2.7730 | 32.26 | 2 | 405.0 | 32.4 | 31.5 | 5.0 |
| 3 1 0 | 2.6045 | 34.41 | 2 | 25.6 | 0.1 | 16.6 | 1.2 |
| 3 0 1 | 2.6037 | 34.42 | 2 | 26.2 | 0.1 | 16.5 | 1.2 |
| −3 1 1 | 2.6036 | 34.42 | 2 | 27.2 | 0.1 | 16.8 | 1.2 |
| 0 0 3 | 2.5246 | 35.53 | 2 | 461.1 | 34.0 | 58.1 | 14.1 |
| 0 3 0 | 2.5240 | 35.54 | 2 | 461.2 | 34.0 | 58.5 | 14.3 |
| 0 3 3 | 2.5238 | 35.54 | 2 | 461.6 | 34.1 | 58.8 | 14.4 |
| 1 0 −3 | 2.4160 | 37.18 | 2 | 57.4 | 0.5 | 65.5 | 16.5 |
| 1 3 0 | 2.4158 | 37.19 | 2 | 104.6 | 1.6 | 65.7 | 16.6 |
| 1 0 3 | 2.4155 | 37.19 | 2 | 104.8 | 1.6 | 65.5 | 16.5 |
| 1 3 3 | 2.4154 | 37.19 | 2 | 57.6 | 0.5 | 65.3 | 16.4 |
| −1 3 3 | 2.4149 | 37.20 | 2 | 105.3 | 1.6 | 66.0 | 16.7 |
| 1 −3 0 | 2.4148 | 37.20 | 2 | 56.6 | 0.5 | 65.1 | 16.3 |
| 3 1 −1 | 2.3424 | 38.40 | 2 | 142.9 | 2.8 | 61.2 | 13.6 |
| 3 1 2 | 2.3417 | 38.41 | 2 | 142.8 | 2.7 | 61.4 | 13.7 |
| −3 2 1 | 2.3409 | 38.42 | 2 | 143.0 | 2.8 | 61.7 | 13.8 |
| 0 2 −2 | 2.1862 | 41.26 | 2 | 95.1 | 1.0 | 30.5 | 3.0 |
| 0 2 4 | 2.1861 | 41.26 | 2 | 95.9 | 1.1 | 30.6 | 3.0 |
| 0 4 2 | 2.1856 | 41.27 | 2 | 96.0 | 1.1 | 30.7 | 3.0 |
| 2 0 −3 | 2.1585 | 41.82 | 2 | 81.0 | 0.7 | 24.0 | 1.8 |
| 2 3 0 | 2.1585 | 41.82 | 2 | 142.0 | 2.2 | 56.8 | 10.0 |
| 2 3 3 | 2.1580 | 41.83 | 2 | 80.7 | 0.7 | 24.4 | 1.9 |
| 2 0 3 | 2.1578 | 41.83 | 2 | 140.9 | 2.2 | 56.6 | 10.0 |
| −2 3 3 | 2.1573 | 41.84 | 2 | 141.2 | 2.2 | 56.3 | 9.9 |
| 2 −3 0 | 2.1571 | 41.84 | 2 | 80.3 | 0.7 | 24.5 | 1.9 |
| 1 2 −2 | 2.1147 | 42.72 | 2 | 92.8 | 0.9 | 29.5 | 2.6 |
| 1 2 4 | 2.1143 | 42.73 | 2 | 92.8 | 0.9 | 29.8 | 2.7 |
| −1 2 4 | 2.1143 | 42.73 | 2 | 463.8 | 22.9 | 66.6 | 13.3 |
| 1 4 2 | 2.1142 | 42.74 | 2 | 463.7 | 22.8 | 66.8 | 13.4 |
| 1 −2 2 | 2.1141 | 42.74 | 2 | 463.9 | 22.9 | 66.9 | 13.4 |
| −1 4 2 | 2.1135 | 42.75 | 2 | 92.6 | 0.9 | 29.5 | 2.6 |
| 4 0 0 | 2.0798 | 43.48 | 2 | 34.7 | 0.1 | 21.6 | 1.4 |
| 2 2 −2 | 1.9357 | 46.90 | 2 | 414.7 | 14.8 | 57.8 | 8.5 |
| 2 2 4 | 1.9351 | 46.91 | 2 | 415.0 | 14.8 | 57.8 | 8.5 |
| −2 4 2 | 1.9343 | 46.94 | 2 | 414.8 | 14.8 | 57.7 | 8.5 |
| 4 1 −1 | 1.8786 | 48.42 | 2 | 434.4 | 15.1 | 93.0 | 20.9 |
| 4 2 1 | 1.8785 | 48.42 | 2 | 95.3 | 0.7 | 24.4 | 1.4 |
| 4 1 2 | 1.8781 | 48.43 | 2 | 434.7 | 15.1 | 93.1 | 20.9 |
| −4 1 2 | 1.8781 | 48.43 | 2 | 94.7 | 0.7 | 25.0 | 1.5 |
| 4 −1 1 | 1.8777 | 48.44 | 2 | 94.2 | 0.7 | 25.4 | 1.6 |
| −4 2 1 | 1.8776 | 48.44 | 2 | 435.0 | 15.1 | 93.5 | 21.1 |
| 3 3 0 | 1.8672 | 48.73 | 2 | 409.4 | 13.2 | 39.7 | 3.8 |
| 3 0 −3 | 1.8671 | 48.73 | 2 | 460.3 | 16.7 | 104.1 | 25.9 |
| 3 3 3 | 1.8668 | 48.74 | 2 | 460.1 | 16.7 | 103.7 | 25.7 |
| 3 0 3 | 1.8665 | 48.75 | 2 | 410.3 | 13.3 | 40.2 | 3.8 |
| −3 3 3 | 1.8662 | 48.76 | 2 | 409.6 | 13.2 | 39.6 | 3.7 |
| 3 −3 0 | 1.8659 | 48.76 | 2 | 460.0 | 16.7 | 103.5 | 25.6 |
| 3 2 −2 | 1.7173 | 53.30 | 2 | 38.2 | 0.1 | 24.3 | 1.2 |
| 3 2 4 | 1.7168 | 53.32 | 2 | 38.5 | 0.1 | 25.0 | 1.3 |
| −3 4 2 | 1.7160 | 53.35 | 2 | 38.1 | 0.1 | 24.2 | 1.2 |
| 5 0 0 | 1.6638 | 55.16 | 2 | 172.8 | 1.8 | 106.1 | 21.9 |
| 0 1 −4 | 1.6527 | 55.56 | 2 | 47.1 | 0.1 | 41.5 | 3.3 |
| 0 1 5 | 1.6527 | 55.56 | 2 | 81.5 | 0.4 | 27.8 | 1.5 |
| 0 4 −1 | 1.6525 | 55.57 | 2 | 82.1 | 0.4 | 27.6 | 1.5 |
| 0 4 5 | 1.6523 | 55.58 | 2 | 47.1 | 0.1 | 42.1 | 3.4 |
| 0 5 1 | 1.6522 | 55.58 | 2 | 47.3 | 0.1 | 42.0 | 3.4 |
| 0 5 4 | 1.6522 | 55.58 | 2 | 81.9 | 0.4 | 27.4 | 1.4 |
| 1 1 −4 | 1.6212 | 56.74 | 2 | 410.1 | 9.4 | 76.2 | 10.8 |
| −1 1 5 | 1.6211 | 56.74 | 2 | 93.1 | 0.5 | 51.6 | 5.0 |
| 1 4 −1 | 1.6210 | 56.74 | 2 | 378.9 | 8.0 | 32.0 | 1.9 |
| 1 1 5 | 1.6209 | 56.75 | 2 | 379.9 | 8.1 | 32.4 | 2.0 |
| 1 −1 4 | 1.6209 | 56.75 | 2 | 50.8 | 0.1 | 35.8 | 2.4 |
| 1 5 1 | 1.6208 | 56.75 | 2 | 51.6 | 0.1 | 35.1 | 2.3 |
| 1 4 5 | 1.6207 | 56.76 | 2 | 410.0 | 9.4 | 75.6 | 10.6 |
| 1 5 4 | 1.6207 | 56.76 | 2 | 93.4 | 0.5 | 51.8 | 5.0 |
| −1 4 5 | 1.6206 | 56.76 | 2 | 51.7 | 0.1 | 35.2 | 2.3 |
| 1 −4 1 | 1.6206 | 56.76 | 2 | 92.2 | 0.5 | 51.4 | 4.9 |
| −1 5 1 | 1.6204 | 56.77 | 2 | 409.9 | 9.4 | 76.0 | 10.8 |
| −1 5 4 | 1.6204 | 56.77 | 2 | 379.4 | 8.0 | 32.1 | 1.9 |
| 4 3 0 | 1.6056 | 57.34 | 2 | 49.1 | 0.1 | 52.8 | 5.1 |
| 4 0 −3 | 1.6055 | 57.34 | 2 | 48.0 | 0.1 | 49.6 | 4.5 |
| 4 3 3 | 1.6053 | 57.35 | 2 | 48.2 | 0.1 | 49.5 | 4.5 |
| 4 0 3 | 1.6049 | 57.36 | 2 | 48.5 | 0.1 | 52.3 | 5.0 |
| −4 3 3 | 1.6047 | 57.37 | 2 | 48.5 | 0.1 | 52.5 | 5.1 |
| 4 −3 0 | 1.6045 | 57.38 | 2 | 48.2 | 0.1 | 49.6 | 4.5 |
| 5 1 −1 | 1.5554 | 59.37 | 2 | 34.7 | 0.1 | 25.4 | 1.1 |
| 5 2 1 | 1.5553 | 59.38 | 2 | 357.1 | 6.4 | 35.0 | 2.1 |
| 5 1 2 | 1.5550 | 59.39 | 2 | 34.9 | 0.1 | 25.7 | 1.2 |
| −5 1 2 | 1.5550 | 59.39 | 2 | 357.5 | 6.4 | 35.6 | 2.2 |
| 5 −1 1 | 1.5547 | 59.40 | 2 | 357.3 | 6.4 | 35.0 | 2.1 |
| −5 2 1 | 1.5547 | 59.40 | 2 | 34.5 | 0.1 | 25.8 | 1.2 |
| 2 1 −4 | 1.5362 | 60.19 | 2 | 69.1 | 0.2 | 55.0 | 5.1 |
| 2 4 −1 | 1.5361 | 60.20 | 2 | 46.1 | 0.1 | 40.3 | 2.8 |
| −2 1 5 | 1.5360 | 60.20 | 2 | 375.1 | 6.9 | 70.7 | 8.5 |
| 2 5 1 | 1.5359 | 60.20 | 2 | 379.9 | 7.1 | 78.8 | 10.6 |
| 2 1 5 | 1.5358 | 60.21 | 2 | 45.8 | 0.1 | 40.4 | 2.8 |
| 2 4 5 | 1.5357 | 60.21 | 2 | 70.0 | 0.2 | 55.2 | 5.2 |
| 2 5 4 | 1.5357 | 60.21 | 2 | 375.7 | 6.9 | 71.7 | 8.7 |
| 2 −1 4 | 1.5357 | 60.21 | 2 | 380.4 | 7.1 | 78.7 | 10.5 |
| −2 4 5 | 1.5355 | 60.22 | 2 | 380.9 | 7.1 | 79.5 | 10.7 |
| 2 −4 1 | 1.5353 | 60.23 | 2 | 375.2 | 6.9 | 71.1 | 8.6 |
| −2 5 4 | 1.5352 | 60.23 | 2 | 45.7 | 0.1 | 40.4 | 2.8 |
| −2 5 1 | 1.5352 | 60.23 | 2 | 70.2 | 0.2 | 55.6 | 5.3 |
| 4 4 2 | 1.5071 | 61.48 | 2 | 366.8 | 6.3 | 69.7 | 8.0 |
| −4 2 4 | 1.5068 | 61.49 | 2 | 366.8 | 6.3 | 69.4 | 7.9 |
| 4 −2 2 | 1.5064 | 61.51 | 2 | 367.4 | 6.3 | 69.9 | 8.1 |
| 0 3 −3 | 1.4575 | 63.81 | 2 | 402.9 | 7.0 | 135.8 | 28.8 |
| 0 3 6 | 1.4574 | 63.82 | 2 | 403.5 | 7.0 | 136.2 | 29.0 |
| 0 6 3 | 1.4571 | 63.83 | 2 | 402.9 | 7.0 | 135.9 | 28.8 |
| −1 3 6 | 1.4355 | 64.91 | 2 | 66.1 | 0.2 | 35.4 | 1.9 |
| 1 −3 3 | 1.4355 | 64.91 | 2 | 66.6 | 0.2 | 36.3 | 2.0 |
| 1 6 3 | 1.4354 | 64.91 | 2 | 66.7 | 0.2 | 36.1 | 2.0 |
| 3 1 −4 | 1.4200 | 65.70 | 2 | 96.8 | 0.4 | 36.2 | 2.0 |
| 3 5 1 | 1.4198 | 65.71 | 2 | 53.4 | 0.1 | 44.6 | 3.0 |
| −3 1 5 | 1.4198 | 65.71 | 2 | 33.8 | 0.0 | 32.6 | 1.6 |
| 3 5 4 | 1.4196 | 65.72 | 2 | 34.3 | 0.0 | 32.2 | 1.6 |
| 3 4 5 | 1.4196 | 65.72 | 2 | 97.0 | 0.4 | 36.7 | 2.0 |
| 3 −1 4 | 1.4194 | 65.73 | 2 | 53.7 | 0.1 | 45.4 | 3.1 |
| −3 4 5 | 1.4193 | 65.74 | 2 | 53.8 | 0.1 | 45.3 | 3.1 |
| 3 −4 1 | 1.4191 | 65.75 | 2 | 33.5 | 0.0 | 32.3 | 1.6 |
| −3 5 1 | 1.4190 | 65.76 | 2 | 96.3 | 0.4 | 36.3 | 2.0 |
| 6 0 0 | 1.3865 | 67.50 | 2 | 355.0 | 4.8 | 94.5 | 12.9 |
| 2 3 −3 | 1.3757 | 68.10 | 2 | 51.1 | 0.1 | 53.5 | 4.1 |
| 2 3 6 | 1.3754 | 68.12 | 2 | 51.0 | 0.1 | 53.1 | 4.0 |
| −2 3 6 | 1.3754 | 68.12 | 2 | 58.2 | 0.1 | 41.3 | 2.4 |
| 2 6 3 | 1.3754 | 68.12 | 2 | 58.6 | 0.1 | 40.7 | 2.4 |
| 2 −3 3 | 1.3752 | 68.13 | 2 | 57.7 | 0.1 | 40.4 | 2.3 |
| −2 6 3 | 1.3749 | 68.15 | 2 | 51.2 | 0.1 | 53.5 | 4.1 |

### Ordering F1-7

DFT's static cell, in P1, has a = 8.205, b = 8.722 and c = 8.728 Å, with α = 60.2°, β = 89.7° and γ = 89.8°. The thermal strain comes from the learned potential's phonons in twelve strained cells. To first order it is the elastic compliance times Σ E·γ/V, where E is a mode's energy with its zero-point part, γ its Grüneisen tensor and V the volume. At 300 K that gives 1.19%, 0.07% and −0.19% along a, b and c. The cell then has a = 8.303, b = 8.728 and c = 8.711 Å, with α = 60.1°, β = 89.4° and γ = 89.4°, which is 1.0% larger in volume. The fractional coordinates are left as DFT's.

#### Thermal motion

An atom of mass m has U = Σ E·e·e*/(m·ω²), averaged over the mesh's wave vectors and summed over the branches, where E is a mode's energy with its zero-point part and e the atom's part of its eigenvector. These come from the learned potential's harmonic phonons, on a mesh of 8×8×8. A finite mesh misses a little of the longest waves' motion. At 300 K the distinct sites have the following, in Å², with B = 8π²U for the mean.

| Element and Wyckoff letter | x | y | z | Least U | Middle | Greatest | Mean U | B |
| --- | --- | --- | --- | --- | --- | --- | --- | --- |
| B a | 0.6362 | 0.6628 | 0.0074 | 0.0094 | 0.0101 | 0.0294 | 0.0163 | 1.29 |
| B a | 0.2287 | 0.6697 | 0.6602 | 0.0094 | 0.0101 | 0.0294 | 0.0163 | 1.29 |
| B a | 0.6381 | 0.3275 | 0.6638 | 0.0098 | 0.0103 | 0.0294 | 0.0165 | 1.30 |
| B a | 0.2460 | 0.3268 | 0.3393 | 0.0089 | 0.0101 | 0.0216 | 0.0135 | 1.07 |
| B a | 0.6171 | 0.0065 | 0.3282 | 0.0089 | 0.0101 | 0.0216 | 0.0135 | 1.07 |
| B a | 0.2213 | 0.0056 | 0.0036 | 0.0098 | 0.0103 | 0.0294 | 0.0165 | 1.30 |
| O a | 0.6155 | 0.9382 | 0.2155 | 0.0100 | 0.0160 | 0.0440 | 0.0233 | 1.84 |
| O a | 0.2246 | 0.7706 | 0.4787 | 0.0094 | 0.0169 | 0.0607 | 0.0290 | 2.29 |
| O a | 0.2422 | 0.1463 | 0.4075 | 0.0093 | 0.0176 | 0.0415 | 0.0228 | 1.80 |
| O a | 0.6224 | 0.1872 | 0.2583 | 0.0093 | 0.0176 | 0.0415 | 0.0228 | 1.80 |
| O a | 0.6444 | 0.5626 | 0.1886 | 0.0094 | 0.0169 | 0.0607 | 0.0290 | 2.29 |
| O a | 0.2451 | 0.3940 | 0.4528 | 0.0100 | 0.0161 | 0.0440 | 0.0233 | 1.84 |
| O a | 0.6272 | 0.5839 | 0.9056 | 0.0096 | 0.0165 | 0.0636 | 0.0299 | 2.36 |
| O a | 0.2614 | 0.4402 | 0.1608 | 0.0090 | 0.0171 | 0.0440 | 0.0234 | 1.85 |
| O a | 0.2345 | 0.8259 | 0.0770 | 0.0098 | 0.0164 | 0.0607 | 0.0290 | 2.29 |
| O a | 0.6335 | 0.8445 | 0.9285 | 0.0098 | 0.0158 | 0.0563 | 0.0273 | 2.16 |
| O a | 0.6372 | 0.2199 | 0.8446 | 0.0101 | 0.0148 | 0.0513 | 0.0254 | 2.01 |
| O a | 0.2191 | 0.0819 | 0.1090 | 0.0099 | 0.0162 | 0.0548 | 0.0270 | 2.13 |
| O a | 0.6422 | 0.2527 | 0.5571 | 0.0099 | 0.0162 | 0.0549 | 0.0270 | 2.13 |
| O a | 0.2234 | 0.1121 | 0.8226 | 0.0101 | 0.0148 | 0.0512 | 0.0254 | 2.01 |
| O a | 0.2281 | 0.4880 | 0.7395 | 0.0098 | 0.0158 | 0.0563 | 0.0273 | 2.16 |
| O a | 0.6217 | 0.5068 | 0.5923 | 0.0098 | 0.0164 | 0.0607 | 0.0290 | 2.29 |
| O a | 0.6035 | 0.8946 | 0.5071 | 0.0090 | 0.0171 | 0.0440 | 0.0234 | 1.85 |
| O a | 0.2365 | 0.7488 | 0.7620 | 0.0096 | 0.0165 | 0.0636 | 0.0299 | 2.36 |
| Sn a | 0.7774 | 0.3296 | 0.3301 | 0.0130 | 0.0144 | 0.0203 | 0.0159 | 1.26 |
| Sn a | 0.0873 | 0.0015 | 0.3387 | 0.0130 | 0.0144 | 0.0203 | 0.0159 | 1.26 |
| Sn a | 0.7718 | 0.9958 | 0.0043 | 0.0132 | 0.0141 | 0.0169 | 0.0147 | 1.16 |
| Sn a | 0.0896 | 0.3368 | 0.6640 | 0.0132 | 0.0141 | 0.0169 | 0.0147 | 1.16 |
| Pb a | 0.4308 | 0.6657 | 0.3327 | 0.0121 | 0.0168 | 0.0186 | 0.0158 | 1.25 |
| Pb a | 0.0867 | 0.6600 | 0.0063 | 0.0136 | 0.0155 | 0.0174 | 0.0155 | 1.23 |
| Pb a | 0.4331 | 0.3338 | 0.9950 | 0.0127 | 0.0150 | 0.0175 | 0.0151 | 1.19 |
| Pb a | 0.7749 | 0.6714 | 0.6603 | 0.0136 | 0.0155 | 0.0174 | 0.0155 | 1.23 |
| Pb a | 0.4298 | 0.9992 | 0.6725 | 0.0127 | 0.0150 | 0.0175 | 0.0151 | 1.19 |

| T (K) | Mean U of B | Mean U of O | Mean U of Sn | Mean U of Pb |
| --- | --- | --- | --- | --- |
| 0 | 0.0034 | 0.0050 | 0.0018 | 0.0015 |
| 100 | 0.0065 | 0.0103 | 0.0054 | 0.0053 |
| 200 | 0.0109 | 0.0181 | 0.0103 | 0.0103 |
| 300 | 0.0154 | 0.0263 | 0.0153 | 0.0154 |
| 400 | 0.0201 | 0.0347 | 0.0203 | 0.0205 |
| 600 | 0.0295 | 0.0516 | 0.0304 | 0.0307 |
| 900 | 0.0438 | 0.0770 | 0.0456 | 0.0460 |

#### The strongest X-ray line, worked through

For 1 1 2, d = 3.8729 Å, so 2θ = 22.94° and sin θ/λ = 0.1291 per Å. Each element's sum is over its atoms in the calculated cell of 33, and holds their phases and thermal factors.

| Element | f (electrons) | Sum, real part | Imaginary part |
| --- | --- | --- | --- |
| B | 3.62 | −0.549 | 5.740 |
| O | 6.81 | −0.350 | 3.977 |
| Sn | 44.59 | 0.392 | −3.897 |
| Pb | 75.37 | 0.423 | −4.877 |

Adding f times each sum gives |F| = 495.6 electrons. The line's strength is |F|² times the number of equivalent reflections, 2, times the Lorentz and polarisation factor (1 + cos²2θ)/(sin²θ·cos θ) = 47.7. Neutrons have the same form without the factor 1 + cos²2θ.

#### Lines

From 2θ = 3.1° to 70°, 145 distinct reflections reach 1% of the strongest for X-rays or for neutrons. Reflections that overlap are listed apart.

| h k l | d (Å) | 2θ (°) | Equivalents | X-ray F (electrons) | X-ray strength (strongest = 100) | Neutron F (fm) | Neutron strength (strongest = 100) |
| --- | --- | --- | --- | --- | --- | --- | --- |
| 1 0 0 | 8.3020 | 10.65 | 2 | 97.8 | 18.7 | 47.9 | 100.0 |
| 0 1 0 | 7.5669 | 11.69 | 2 | 61.3 | 6.1 | 4.0 | 0.6 |
| 0 0 1 | 7.5523 | 11.71 | 2 | 27.0 | 1.2 | 1.2 | 0.1 |
| 0 1 1 | 7.5469 | 11.72 | 2 | 29.3 | 1.4 | 2.2 | 0.2 |
| 1 1 0 | 5.6084 | 15.79 | 2 | 38.9 | 1.3 | 2.8 | 0.2 |
| 1 0 −1 | 5.5704 | 15.90 | 2 | 51.4 | 2.3 | 6.4 | 0.8 |
| −1 1 1 | 5.5526 | 15.95 | 2 | 65.1 | 3.7 | 1.0 | 0.0 |
| 0 1 −1 | 4.3670 | 20.32 | 2 | 34.3 | 0.6 | 27.4 | 9.2 |
| 0 2 1 | 4.3639 | 20.33 | 2 | 29.0 | 0.4 | 28.6 | 9.9 |
| 0 1 2 | 4.3554 | 20.37 | 2 | 17.5 | 0.2 | 29.2 | 10.3 |
| 2 0 0 | 4.1510 | 21.39 | 2 | 10.5 | 0.1 | 89.6 | 88.7 |
| 1 2 1 | 3.8786 | 22.91 | 2 | 100.6 | 4.1 | 37.7 | 13.7 |
| 1 1 2 | 3.8729 | 22.94 | 2 | 495.6 | 100.0 | 16.7 | 2.7 |
| 1 −1 1 | 3.8651 | 22.99 | 2 | 96.6 | 3.8 | 37.9 | 13.8 |
| 1 1 −1 | 3.8647 | 22.99 | 2 | 494.9 | 99.3 | 17.0 | 2.8 |
| −1 2 1 | 3.8470 | 23.10 | 2 | 496.3 | 98.9 | 18.3 | 3.2 |
| −1 1 2 | 3.8411 | 23.14 | 2 | 113.3 | 5.1 | 40.2 | 15.3 |
| 0 2 0 | 3.7835 | 23.49 | 2 | 59.5 | 1.4 | 7.7 | 0.6 |
| 2 0 1 | 3.6467 | 24.39 | 2 | 61.1 | 1.3 | 9.2 | 0.7 |
| 1 0 2 | 3.4449 | 25.84 | 2 | 71.5 | 1.6 | 8.0 | 0.5 |
| 2 2 1 | 3.0227 | 29.53 | 2 | 551.9 | 72.8 | 120.3 | 86.2 |
| 2 −1 1 | 3.0088 | 29.67 | 2 | 551.4 | 71.9 | 119.7 | 84.5 |
| −2 1 2 | 2.9900 | 29.86 | 2 | 547.2 | 69.9 | 119.2 | 82.9 |
| 0 2 3 | 2.8512 | 31.35 | 2 | 74.9 | 1.2 | 7.6 | 0.3 |
| 2 0 −2 | 2.7852 | 32.11 | 2 | 77.8 | 1.2 | 12.1 | 0.7 |
| 3 0 0 | 2.7673 | 32.32 | 2 | 401.7 | 31.8 | 32.0 | 5.1 |
| 3 −1 0 | 2.5942 | 34.55 | 2 | 60.1 | 0.6 | 18.3 | 1.5 |
| −3 1 1 | 2.5886 | 34.62 | 2 | 2.5 | 0.0 | 15.6 | 1.1 |
| 0 3 0 | 2.5223 | 35.56 | 2 | 461.4 | 34.0 | 57.2 | 13.8 |
| 0 0 3 | 2.5174 | 35.64 | 2 | 460.7 | 33.8 | 57.9 | 14.1 |
| 0 3 3 | 2.5156 | 35.66 | 2 | 463.3 | 34.1 | 60.6 | 15.4 |
| 1 3 0 | 2.4172 | 37.17 | 2 | 89.9 | 1.2 | 64.8 | 16.3 |
| 1 3 3 | 2.4153 | 37.20 | 2 | 20.0 | 0.1 | 63.1 | 15.5 |
| 1 0 3 | 2.4130 | 37.23 | 2 | 107.7 | 1.7 | 67.1 | 17.4 |
| 1 −3 0 | 2.4096 | 37.29 | 2 | 25.1 | 0.1 | 64.9 | 16.3 |
| 1 0 −3 | 2.4052 | 37.36 | 2 | 43.5 | 0.3 | 67.2 | 17.4 |
| −1 3 3 | 2.3999 | 37.44 | 2 | 85.3 | 1.0 | 65.1 | 16.3 |
| 3 1 2 | 2.3464 | 38.33 | 2 | 128.0 | 2.2 | 61.0 | 13.7 |
| 3 1 −1 | 2.3374 | 38.48 | 2 | 144.7 | 2.8 | 64.5 | 15.2 |
| −3 2 1 | 2.3266 | 38.67 | 2 | 136.5 | 2.5 | 60.2 | 13.1 |
| 0 2 −2 | 2.1835 | 41.32 | 2 | 70.0 | 0.6 | 28.4 | 2.6 |
| 0 4 2 | 2.1819 | 41.35 | 2 | 77.2 | 0.7 | 29.0 | 2.7 |
| 0 2 4 | 2.1777 | 41.43 | 2 | 97.2 | 1.1 | 32.0 | 3.3 |
| 2 3 3 | 2.1625 | 41.74 | 2 | 52.1 | 0.3 | 26.7 | 2.2 |
| 2 3 0 | 2.1610 | 41.76 | 2 | 140.7 | 2.2 | 58.5 | 10.8 |
| 2 0 3 | 2.1581 | 41.82 | 2 | 119.9 | 1.6 | 54.6 | 9.4 |
| 2 −3 0 | 2.1501 | 41.99 | 2 | 62.0 | 0.4 | 22.2 | 1.5 |
| 2 0 −3 | 2.1470 | 42.05 | 2 | 79.4 | 0.7 | 21.2 | 1.4 |
| −2 3 3 | 2.1405 | 42.18 | 2 | 144.4 | 2.3 | 57.9 | 10.4 |
| 1 4 2 | 2.1154 | 42.71 | 2 | 466.7 | 23.2 | 67.5 | 13.8 |
| 1 −2 2 | 2.1117 | 42.79 | 2 | 466.5 | 23.1 | 67.5 | 13.8 |
| 1 2 4 | 2.1117 | 42.79 | 2 | 61.5 | 0.4 | 26.5 | 2.1 |
| 1 2 −2 | 2.1116 | 42.79 | 2 | 89.3 | 0.8 | 29.2 | 2.6 |
| −1 4 2 | 2.1051 | 42.93 | 2 | 80.2 | 0.7 | 28.0 | 2.4 |
| −1 2 4 | 2.1013 | 43.01 | 2 | 459.6 | 22.2 | 64.6 | 12.5 |
| 4 0 0 | 2.0755 | 43.57 | 2 | 16.6 | 0.0 | 22.5 | 1.5 |
| 2 2 4 | 1.9364 | 46.88 | 2 | 418.8 | 15.1 | 60.1 | 9.3 |
| 2 2 −2 | 1.9324 | 46.98 | 2 | 412.5 | 14.6 | 56.6 | 8.2 |
| −2 4 2 | 1.9235 | 47.21 | 2 | 414.2 | 14.6 | 57.2 | 8.3 |
| −2 2 4 | 1.9205 | 47.29 | 2 | 7.3 | 0.0 | 23.9 | 1.4 |
| 4 2 1 | 1.8816 | 48.33 | 2 | 85.5 | 0.6 | 25.8 | 1.6 |
| 4 1 2 | 1.8810 | 48.35 | 2 | 438.3 | 15.5 | 97.2 | 23.1 |
| 2 1 4 | 1.8751 | 48.51 | 2 | 80.9 | 0.5 | 20.3 | 1.0 |
| 4 −1 1 | 1.8746 | 48.52 | 2 | 81.8 | 0.5 | 25.3 | 1.6 |
| 4 1 −1 | 1.8745 | 48.53 | 2 | 429.7 | 14.7 | 92.0 | 20.6 |
| 3 3 3 | 1.8722 | 48.59 | 2 | 462.6 | 17.0 | 103.4 | 25.9 |
| 3 3 0 | 1.8695 | 48.67 | 2 | 409.6 | 13.3 | 39.0 | 3.7 |
| 3 0 3 | 1.8676 | 48.72 | 2 | 411.4 | 13.4 | 38.1 | 3.5 |
| −4 2 1 | 1.8671 | 48.73 | 2 | 430.1 | 14.6 | 91.5 | 20.2 |
| −4 1 2 | 1.8664 | 48.75 | 2 | 95.1 | 0.7 | 24.4 | 1.4 |
| 3 −3 0 | 1.8589 | 48.96 | 2 | 461.7 | 16.7 | 105.6 | 26.7 |
| 3 0 −3 | 1.8568 | 49.02 | 2 | 455.7 | 16.2 | 104.4 | 26.0 |
| −3 3 3 | 1.8509 | 49.19 | 2 | 403.2 | 12.6 | 36.7 | 3.2 |
| 3 2 4 | 1.7198 | 53.22 | 2 | 6.3 | 0.0 | 23.0 | 1.1 |
| 3 2 −2 | 1.7141 | 53.41 | 2 | 15.3 | 0.0 | 27.5 | 1.6 |
| −3 4 2 | 1.7052 | 53.71 | 2 | 7.0 | 0.0 | 25.1 | 1.3 |
| 5 0 0 | 1.6604 | 55.28 | 2 | 173.3 | 1.8 | 109.7 | 23.6 |
| 0 4 −1 | 1.6513 | 55.61 | 2 | 78.2 | 0.4 | 28.3 | 1.6 |
| 0 5 1 | 1.6508 | 55.63 | 2 | 20.1 | 0.0 | 40.3 | 3.2 |
| 0 1 −4 | 1.6490 | 55.70 | 2 | 38.9 | 0.1 | 38.2 | 2.8 |
| 0 5 4 | 1.6477 | 55.75 | 2 | 76.3 | 0.3 | 25.5 | 1.3 |
| 0 1 5 | 1.6472 | 55.76 | 2 | 49.0 | 0.1 | 24.2 | 1.1 |
| 0 4 5 | 1.6463 | 55.80 | 2 | 3.4 | 0.0 | 45.5 | 4.0 |
| 5 1 1 | 1.6255 | 56.57 | 2 | 52.4 | 0.2 | 25.3 | 1.2 |
| 1 5 1 | 1.6214 | 56.73 | 2 | 27.4 | 0.0 | 36.6 | 2.5 |
| 1 4 −1 | 1.6207 | 56.76 | 2 | 381.8 | 8.1 | 32.3 | 2.0 |
| 1 5 4 | 1.6197 | 56.80 | 2 | 74.9 | 0.3 | 50.2 | 4.7 |
| 1 −1 4 | 1.6186 | 56.84 | 2 | 8.0 | 0.0 | 38.3 | 2.7 |
| 1 −4 1 | 1.6184 | 56.84 | 2 | 76.0 | 0.3 | 49.7 | 4.6 |
| 1 4 5 | 1.6184 | 56.85 | 2 | 409.8 | 9.4 | 74.1 | 10.3 |
| 1 1 5 | 1.6180 | 56.86 | 2 | 380.7 | 8.1 | 31.9 | 1.9 |
| −1 5 1 | 1.6168 | 56.91 | 2 | 413.6 | 9.5 | 78.4 | 11.5 |
| 1 1 −4 | 1.6162 | 56.93 | 2 | 409.8 | 9.3 | 77.7 | 11.3 |
| −1 1 5 | 1.6133 | 57.04 | 2 | 104.8 | 0.6 | 56.0 | 5.9 |
| −1 5 4 | 1.6127 | 57.06 | 2 | 377.0 | 7.8 | 29.3 | 1.6 |
| −1 4 5 | 1.6114 | 57.11 | 2 | 41.7 | 0.1 | 31.1 | 1.8 |
| 4 3 3 | 1.6101 | 57.17 | 2 | 40.6 | 0.1 | 51.5 | 4.9 |
| 4 3 0 | 1.6072 | 57.28 | 2 | 39.8 | 0.1 | 54.3 | 5.5 |
| 4 0 3 | 1.6060 | 57.32 | 2 | 26.6 | 0.0 | 52.1 | 5.0 |
| 4 −3 0 | 1.5982 | 57.63 | 2 | 36.5 | 0.1 | 49.1 | 4.4 |
| 4 0 −3 | 1.5968 | 57.68 | 2 | 25.3 | 0.0 | 50.2 | 4.6 |
| −4 3 3 | 1.5920 | 57.88 | 2 | 42.9 | 0.1 | 55.1 | 5.5 |
| 5 2 1 | 1.5570 | 59.30 | 2 | 356.2 | 6.4 | 35.8 | 2.2 |
| 5 1 2 | 1.5567 | 59.32 | 2 | 14.7 | 0.0 | 24.3 | 1.0 |
| 5 −1 1 | 1.5521 | 59.51 | 2 | 355.1 | 6.3 | 33.3 | 1.9 |
| 5 1 −1 | 1.5520 | 59.52 | 2 | 27.2 | 0.0 | 31.7 | 1.8 |
| −5 2 1 | 1.5468 | 59.74 | 2 | 19.4 | 0.0 | 24.4 | 1.0 |
| −5 1 2 | 1.5463 | 59.75 | 2 | 350.5 | 6.1 | 34.8 | 2.1 |
| 2 5 1 | 1.5379 | 60.12 | 2 | 381.3 | 7.1 | 77.6 | 10.4 |
| 2 5 4 | 1.5374 | 60.14 | 2 | 379.3 | 7.1 | 73.7 | 9.3 |
| 2 4 5 | 1.5363 | 60.18 | 2 | 72.7 | 0.3 | 58.5 | 5.9 |
| 2 4 −1 | 1.5363 | 60.18 | 2 | 10.3 | 0.0 | 40.6 | 2.8 |
| 2 1 5 | 1.5350 | 60.24 | 2 | 14.5 | 0.0 | 36.5 | 2.3 |
| 2 −1 4 | 1.5346 | 60.26 | 2 | 382.1 | 7.1 | 77.1 | 10.2 |
| 2 −4 1 | 1.5324 | 60.35 | 2 | 377.8 | 6.9 | 70.4 | 8.5 |
| 2 1 −4 | 1.5305 | 60.44 | 2 | 44.9 | 0.1 | 54.5 | 5.1 |
| −2 5 1 | 1.5300 | 60.46 | 2 | 61.1 | 0.2 | 55.2 | 5.2 |
| −2 1 5 | 1.5270 | 60.59 | 2 | 370.5 | 6.6 | 70.9 | 8.6 |
| −2 5 4 | 1.5255 | 60.65 | 2 | 9.6 | 0.0 | 38.1 | 2.5 |
| −2 4 5 | 1.5244 | 60.70 | 2 | 376.5 | 6.8 | 79.4 | 10.7 |
| 4 4 2 | 1.5113 | 61.29 | 2 | 366.5 | 6.3 | 67.8 | 7.7 |
| 4 −2 2 | 1.5044 | 61.60 | 2 | 368.3 | 6.3 | 68.2 | 7.7 |
| −4 2 4 | 1.4950 | 62.03 | 2 | 360.6 | 6.0 | 71.6 | 8.4 |
| 0 3 −3 | 1.4557 | 63.90 | 2 | 404.7 | 7.0 | 135.6 | 28.9 |
| 0 6 3 | 1.4546 | 63.95 | 2 | 405.3 | 7.0 | 136.1 | 29.1 |
| 0 3 6 | 1.4518 | 64.09 | 2 | 401.8 | 6.9 | 135.9 | 28.9 |
| 1 6 3 | 1.4352 | 64.92 | 2 | 56.3 | 0.1 | 39.2 | 2.4 |
| 1 −3 3 | 1.4338 | 64.99 | 2 | 64.6 | 0.2 | 35.5 | 1.9 |
| −1 3 6 | 1.4277 | 65.31 | 2 | 30.9 | 0.0 | 29.5 | 1.3 |
| 3 5 4 | 1.4228 | 65.56 | 2 | 0.9 | 0.0 | 29.9 | 1.4 |
| 3 5 1 | 1.4224 | 65.58 | 2 | 38.7 | 0.1 | 46.6 | 3.3 |
| 3 4 5 | 1.4220 | 65.60 | 2 | 75.7 | 0.2 | 36.7 | 2.0 |
| 3 −1 4 | 1.4190 | 65.75 | 2 | 52.8 | 0.1 | 45.6 | 3.1 |
| 3 −4 1 | 1.4157 | 65.93 | 2 | 1.9 | 0.0 | 31.9 | 1.5 |
| 3 1 −4 | 1.4142 | 66.01 | 2 | 105.4 | 0.4 | 37.4 | 2.1 |
| −3 5 1 | 1.4131 | 66.07 | 2 | 87.0 | 0.3 | 34.9 | 1.8 |
| −3 1 5 | 1.4107 | 66.19 | 2 | 21.7 | 0.0 | 36.1 | 1.9 |
| −3 4 5 | 1.4079 | 66.34 | 2 | 27.6 | 0.0 | 42.5 | 2.7 |
| 6 0 0 | 1.3837 | 67.66 | 2 | 349.0 | 4.6 | 91.0 | 12.0 |
| 2 6 3 | 1.3770 | 68.03 | 2 | 40.8 | 0.1 | 39.5 | 2.3 |
| 2 3 6 | 1.3747 | 68.16 | 2 | 16.7 | 0.0 | 56.4 | 4.6 |
| 2 −3 3 | 1.3737 | 68.22 | 2 | 30.0 | 0.0 | 42.2 | 2.6 |
| 2 3 −3 | 1.3736 | 68.22 | 2 | 52.8 | 0.1 | 50.7 | 3.7 |
| −2 6 3 | 1.3685 | 68.51 | 2 | 40.6 | 0.1 | 53.6 | 4.1 |
| −2 3 6 | 1.3662 | 68.64 | 2 | 61.8 | 0.1 | 38.5 | 2.1 |

### Ordering F1-1

DFT's static cell, in P3, has a = 8.726, b = 8.726 and c = 8.253 Å, with α = 90.0°, β = 90.0° and γ = 120.0°. The thermal strain comes from the learned potential's phonons in twelve strained cells. To first order it is the elastic compliance times Σ E·γ/V, where E is a mode's energy with its zero-point part, γ its Grüneisen tensor and V the volume. At 300 K that gives 0.23%, 0.23% and 1.14% along a, b and c. The cell then has a = 8.746, b = 8.746 and c = 8.348 Å, with α = 90.0°, β = 90.0° and γ = 120.0°, which is 1.6% larger in volume. The fractional coordinates are left as DFT's.

#### Thermal motion

An atom of mass m has U = Σ E·e·e*/(m·ω²), averaged over the mesh's wave vectors and summed over the branches, where E is a mode's energy with its zero-point part and e the atom's part of its eigenvector. These come from the learned potential's harmonic phonons, on a mesh of 8×8×8. A finite mesh misses a little of the longest waves' motion. At 300 K the distinct sites have the following, in Å², with B = 8π²U for the mean.

| Element and Wyckoff letter | x | y | z | Least U | Middle | Greatest | Mean U | B |
| --- | --- | --- | --- | --- | --- | --- | --- | --- |
| B d | 0.6764 | 0.0037 | 0.6281 | 0.0095 | 0.0100 | 0.0247 | 0.0147 | 1.16 |
| B c | 0.6667 | 0.3333 | 0.2461 | 0.0094 | 0.0094 | 0.0213 | 0.0134 | 1.05 |
| B a | 0.0000 | 0.0000 | 0.2436 | 0.0097 | 0.0097 | 0.0250 | 0.0148 | 1.17 |
| B b | 0.3333 | 0.6667 | 0.2018 | 0.0099 | 0.0099 | 0.0286 | 0.0162 | 1.28 |
| O d | 0.4060 | 0.5049 | 0.6182 | 0.0098 | 0.0152 | 0.0522 | 0.0258 | 2.03 |
| O d | 0.5572 | 0.4048 | 0.2470 | 0.0093 | 0.0164 | 0.0428 | 0.0228 | 1.80 |
| O d | 0.1781 | 0.1222 | 0.2498 | 0.0095 | 0.0158 | 0.0472 | 0.0242 | 1.91 |
| O d | 0.1457 | 0.2243 | 0.6419 | 0.0096 | 0.0144 | 0.0437 | 0.0226 | 1.78 |
| O d | 0.7570 | 0.1848 | 0.6177 | 0.0094 | 0.0174 | 0.0445 | 0.0238 | 1.88 |
| O d | 0.5142 | 0.7724 | 0.2048 | 0.0096 | 0.0153 | 0.0637 | 0.0296 | 2.33 |
| Sn a | 0.0000 | 0.0000 | 0.7839 | 0.0121 | 0.0121 | 0.0145 | 0.0129 | 1.02 |
| Sn d | 0.3390 | 0.3262 | 0.0944 | 0.0123 | 0.0158 | 0.0168 | 0.0150 | 1.18 |
| Pb d | 0.6635 | 0.6729 | 0.4349 | 0.0122 | 0.0145 | 0.0172 | 0.0146 | 1.15 |
| Pb b | 0.3333 | 0.6667 | 0.7755 | 0.0151 | 0.0155 | 0.0155 | 0.0154 | 1.21 |
| Pb c | 0.6667 | 0.3333 | 0.7741 | 0.0142 | 0.0142 | 0.0190 | 0.0158 | 1.25 |

| T (K) | Mean U of B | Mean U of O | Mean U of Sn | Mean U of Pb |
| --- | --- | --- | --- | --- |
| 0 | 0.0034 | 0.0050 | 0.0018 | 0.0014 |
| 100 | 0.0063 | 0.0098 | 0.0051 | 0.0052 |
| 200 | 0.0104 | 0.0171 | 0.0097 | 0.0101 |
| 300 | 0.0148 | 0.0248 | 0.0144 | 0.0150 |
| 400 | 0.0192 | 0.0326 | 0.0192 | 0.0200 |
| 600 | 0.0281 | 0.0484 | 0.0287 | 0.0299 |
| 900 | 0.0417 | 0.0723 | 0.0430 | 0.0448 |

#### The strongest X-ray line, worked through

For 1 1 1, d = 3.8735 Å, so 2θ = 22.94° and sin θ/λ = 0.1291 per Å. Each element's sum is over its atoms in the calculated cell of 33, and holds their phases and thermal factors.

| Element | f (electrons) | Sum, real part | Imaginary part |
| --- | --- | --- | --- |
| B | 3.62 | −0.460 | 5.729 |
| O | 6.81 | 0.168 | 3.903 |
| Sn | 44.59 | 0.410 | −3.883 |
| Pb | 75.37 | 0.641 | −4.854 |

Adding f times each sum gives |F| = 496.1 electrons. The line's strength is |F|² times the number of equivalent reflections, 6, times the Lorentz and polarisation factor (1 + cos²2θ)/(sin²θ·cos θ) = 47.7. Neutrons have the same form without the factor 1 + cos²2θ.

#### Lines

From 2θ = 3.1° to 70°, 52 distinct reflections reach 1% of the strongest for X-rays or for neutrons. Reflections that overlap are listed apart.

| h k l | d (Å) | 2θ (°) | Equivalents | X-ray F (electrons) | X-ray strength (strongest = 100) | Neutron F (fm) | Neutron strength (strongest = 100) |
| --- | --- | --- | --- | --- | --- | --- | --- |
| 0 0 1 | 8.3475 | 10.59 | 2 | 114.1 | 8.6 | 48.7 | 41.0 |
| 1 0 0 | 7.5738 | 11.67 | 6 | 28.4 | 1.3 | 1.5 | 0.1 |
| 0 1 1 | 5.6091 | 15.79 | 6 | 35.6 | 1.1 | 3.4 | 0.3 |
| 1 1 0 | 4.3728 | 20.29 | 6 | 58.3 | 1.8 | 28.5 | 11.7 |
| 0 0 2 | 4.1738 | 21.27 | 2 | 51.4 | 0.4 | 89.4 | 35.0 |
| 1 1 1 | 3.8735 | 22.94 | 6 | 496.1 | 100.0 | 18.3 | 3.8 |
| 2 −1 1 | 3.8735 | 22.94 | 6 | 113.4 | 5.2 | 38.5 | 16.8 |
| 2 −1 2 | 3.0192 | 29.56 | 6 | 551.5 | 72.3 | 119.7 | 100.0 |
| 0 0 3 | 2.7825 | 32.14 | 2 | 405.6 | 10.9 | 32.2 | 2.1 |
| 0 1 3 | 2.6118 | 34.31 | 6 | 26.4 | 0.1 | 16.2 | 1.4 |
| 1 0 3 | 2.6118 | 34.31 | 6 | 38.7 | 0.3 | 13.9 | 1.0 |
| 3 0 0 | 2.5246 | 35.53 | 6 | 461.2 | 34.0 | 58.5 | 17.0 |
| 0 3 1 | 2.4165 | 37.18 | 6 | 106.3 | 1.6 | 65.8 | 19.8 |
| 3 0 1 | 2.4165 | 37.18 | 6 | 56.5 | 0.5 | 64.9 | 19.2 |
| 1 1 3 | 2.3475 | 38.31 | 6 | 137.8 | 2.6 | 60.6 | 15.8 |
| 2 2 0 | 2.1864 | 41.26 | 6 | 95.6 | 1.1 | 30.7 | 3.6 |
| 0 3 2 | 2.1602 | 41.78 | 6 | 138.2 | 2.1 | 56.3 | 11.7 |
| 3 0 2 | 2.1602 | 41.78 | 6 | 77.4 | 0.7 | 25.2 | 2.3 |
| 2 2 1 | 2.1150 | 42.72 | 6 | 91.3 | 0.9 | 29.5 | 3.1 |
| 4 −2 1 | 2.1150 | 42.72 | 6 | 463.9 | 22.9 | 66.9 | 15.9 |
| 2 2 2 | 1.9367 | 46.87 | 6 | 415.3 | 14.9 | 57.9 | 10.2 |
| 4 −2 2 | 1.9367 | 46.87 | 6 | 42.5 | 0.2 | 18.9 | 1.1 |
| 1 1 4 | 1.8834 | 48.28 | 6 | 437.2 | 15.4 | 94.0 | 25.5 |
| 2 −1 4 | 1.8834 | 48.28 | 6 | 88.8 | 0.6 | 26.0 | 1.9 |
| 0 3 3 | 1.8697 | 48.66 | 6 | 411.3 | 13.4 | 40.4 | 4.6 |
| 3 0 3 | 1.8697 | 48.66 | 6 | 461.2 | 16.8 | 103.6 | 30.5 |
| 2 2 3 | 1.7192 | 53.24 | 6 | 39.1 | 0.1 | 23.9 | 1.4 |
| 0 0 5 | 1.6695 | 54.95 | 2 | 165.9 | 0.6 | 105.3 | 8.6 |
| 1 4 0 | 1.6527 | 55.56 | 6 | 81.7 | 0.4 | 27.5 | 1.7 |
| 4 1 0 | 1.6527 | 55.56 | 6 | 46.9 | 0.1 | 41.8 | 4.0 |
| 1 0 5 | 1.6304 | 56.39 | 6 | 45.1 | 0.1 | 22.3 | 1.1 |
| 1 4 1 | 1.6213 | 56.73 | 6 | 379.5 | 8.0 | 32.3 | 2.3 |
| 4 1 1 | 1.6213 | 56.73 | 6 | 409.8 | 9.4 | 75.7 | 12.7 |
| 5 −4 1 | 1.6213 | 56.73 | 6 | 50.4 | 0.1 | 35.7 | 2.8 |
| 5 −1 1 | 1.6213 | 56.73 | 6 | 91.4 | 0.5 | 51.3 | 5.8 |
| 0 3 4 | 1.6085 | 57.23 | 6 | 46.7 | 0.1 | 52.1 | 5.9 |
| 3 0 4 | 1.6085 | 57.23 | 6 | 53.0 | 0.2 | 50.8 | 5.6 |
| 1 1 5 | 1.5597 | 59.19 | 6 | 34.1 | 0.1 | 24.4 | 1.2 |
| 2 −1 5 | 1.5597 | 59.19 | 6 | 359.9 | 6.6 | 35.0 | 2.5 |
| 1 4 2 | 1.5367 | 60.17 | 6 | 46.3 | 0.1 | 40.0 | 3.2 |
| 4 1 2 | 1.5367 | 60.17 | 6 | 72.2 | 0.3 | 55.6 | 6.3 |
| 5 −4 2 | 1.5367 | 60.17 | 6 | 380.5 | 7.1 | 78.7 | 12.5 |
| 5 −1 2 | 1.5367 | 60.17 | 6 | 375.8 | 6.9 | 71.5 | 10.3 |
| 4 −2 4 | 1.5096 | 61.36 | 6 | 368.6 | 6.4 | 69.9 | 9.6 |
| 3 3 0 | 1.4576 | 63.81 | 6 | 402.7 | 7.0 | 135.7 | 34.1 |
| 6 −3 1 | 1.4359 | 64.89 | 6 | 67.5 | 0.2 | 36.4 | 2.4 |
| 4 1 3 | 1.4210 | 65.65 | 6 | 93.1 | 0.3 | 36.1 | 2.3 |
| 5 −4 3 | 1.4210 | 65.65 | 6 | 56.9 | 0.1 | 45.9 | 3.7 |
| 5 −1 3 | 1.4210 | 65.65 | 6 | 34.2 | 0.0 | 31.6 | 1.8 |
| 0 0 6 | 1.3913 | 67.24 | 2 | 359.5 | 1.7 | 96.4 | 5.3 |
| 3 3 2 | 1.3761 | 68.08 | 6 | 49.0 | 0.1 | 53.5 | 4.8 |
| 6 −3 2 | 1.3761 | 68.08 | 6 | 56.2 | 0.1 | 40.8 | 2.8 |

### Limits

As a test, six supercells were drawn from the harmonic phonons' own distribution of displacements, with zero-point motion. This is the rms force that the harmonic constants miss in them, as a share of the whole, at the first of 100, 300 and 600 K where it passes 40%. The test's supercell is smaller than the phonons', and has harmonic constants of its own. A large share need not shift an element's mean frequency much.

| T (K) | All atoms of ordering F1-3 | B | O | Sn | Pb |
| --- | --- | --- | --- | --- | --- |
| 600 | 51% | 36% | 58% | 45% | 51% |

| T (K) | All atoms of ordering F1-7 | B | O | Sn | Pb |
| --- | --- | --- | --- | --- | --- |
| 300 | 37% | 29% | 42% | 33% | 35% |
| 600 | 52% | 37% | 59% | 44% | 47% |

| T (K) | All atoms of ordering F1-1 | B | O | Sn | Pb |
| --- | --- | --- | --- | --- | --- |
| 600 | 49% | 34% | 58% | 42% | 42% |

Texture, absorption, anomalous scattering and diffuse scattering are left out. Each ordering is periodic, so lines that come only from its order would be weaker, broader or absent in a disordered sample. Neutrons are strongly absorbed by natural B, and that absorption is left out. With the force constants interpolated between the supercell's own wave vectors, ordering F1-7 has imaginary modes down to 0.20i THz, which are left out of any sum that meets them. At q = (1/2, 0, 0) in the conventional cell's reciprocal axes, interpolation gives 0.20i THz, and a supercell that holds that wave vector gives 0.64 THz. So that mode is an artefact of the interpolation. With the force constants interpolated between the supercell's own wave vectors, ordering F1-1 has imaginary modes down to 0.17i THz, which are left out of any sum that meets them. At q = (1/6, 0, 0) in the conventional cell's reciprocal axes, interpolation gives 0.17i THz, and a supercell that holds that wave vector gives 0.36 THz. So that mode is an artefact of the interpolation. In ordering F1-3 51% of the rms force at 600 K isn't harmonic, so its values at that temperature and above are rough. In ordering F1-7 52% of the rms force at 600 K isn't harmonic, so its values at that temperature and above are rough. For O in ordering F1-7 42% of the rms force isn't harmonic at 300 K, so that element's motion is rough from there. In ordering F1-1 49% of the rms force at 600 K isn't harmonic, so its values at that temperature and above are rough. No separate long-range electric term is added to the phonons, so the splitting of longitudinal from transverse optical modes is missing at Γ and rough near it.

## Local structure and the atoms' vibrations of polymorph F1

The phonons here are calculated in the learned interatomic potential that was used for the structure search.

Total scattering and X-ray absorption fine structure see distances between atoms, blurred by vibration. Neighbours tend to move together, so the blur is less than their separate motions would give. For two atoms joined by the unit vector d, the mean square relative displacement is σ² = d·U₁·d + d·U₂·d − 2⟨(d·u₁)(d·u₂)⟩, where U is an atom's own mean square displacement and the last term is summed over all the phonons with their phases.

Polymorph F1 is an ensemble of orderings. This covers ordering F1-3 (P1, 33 atoms), ordering F1-7 (P1, 33 atoms) and ordering F1-1 (P3, 33 atoms), which stand for 69%, 16% and 15% of its weight at 300 K, each for itself and for any uncalculated orderings that are assigned to it.

### Ordering F1-3

The phonons are the learned potential's, from a supercell of 2673 atoms and a mesh of 8×8×8 wave vectors. Distances are those of its static structure, with no thermal expansion.

#### Near contacts

Each row is a set of contacts that symmetry makes equal, in the first shell of its two elements. Two elements are listed if their shortest distance is within 1.25 times the larger of their nearest-neighbour distances. A shell ends at the widest gap in their distances that begins within 1.35 times the shortest. σ² is in Å². The last column is the share of the two atoms' separate motion at 300 K that their moving together removes.

| Pair | Length (Å) | In the primitive cell | σ² at 20 K | σ² at 100 K | σ² at 200 K | σ² at 300 K | σ² at 450 K | σ² at 600 K | Correlation |
| --- | --- | --- | --- | --- | --- | --- | --- | --- | --- |
| B–O | 1.374 | 3 | 0.0022 | 0.0022 | 0.0022 | 0.0023 | 0.0024 | 0.0026 | 88% |
| B–O | 1.376 | 3 | 0.0022 | 0.0022 | 0.0023 | 0.0023 | 0.0024 | 0.0026 | 88% |
| B–O | 1.377 | 3 | 0.0022 | 0.0022 | 0.0023 | 0.0023 | 0.0024 | 0.0027 | 88% |
| B–O | 1.377 | 3 | 0.0022 | 0.0022 | 0.0023 | 0.0023 | 0.0024 | 0.0027 | 87% |
| B–O | 1.378 | 3 | 0.0022 | 0.0022 | 0.0023 | 0.0023 | 0.0024 | 0.0027 | 88% |
| B–O | 1.378 | 3 | 0.0022 | 0.0022 | 0.0023 | 0.0023 | 0.0025 | 0.0027 | 88% |
| Sn–O | 2.052 | 3 | 0.0023 | 0.0024 | 0.0027 | 0.0032 | 0.0041 | 0.0052 | 91% |
| Sn–O | 2.061 | 3 | 0.0024 | 0.0025 | 0.0028 | 0.0034 | 0.0044 | 0.0056 | 89% |
| Sn–O | 2.073 | 3 | 0.0024 | 0.0025 | 0.0029 | 0.0035 | 0.0046 | 0.0057 | 87% |
| Sn–O | 2.082 | 3 | 0.0025 | 0.0026 | 0.0030 | 0.0037 | 0.0048 | 0.0061 | 88% |
| Pb–O | 2.208 | 3 | 0.0027 | 0.0028 | 0.0034 | 0.0043 | 0.0058 | 0.0074 | 87% |
| Pb–O | 2.210 | 3 | 0.0027 | 0.0029 | 0.0035 | 0.0044 | 0.0060 | 0.0076 | 87% |
| Pb–O | 2.435 | 3 | 0.0039 | 0.0053 | 0.0080 | 0.0111 | 0.0159 | 0.0209 | 69% |
| Pb–O | 2.482 | 3 | 0.0040 | 0.0055 | 0.0084 | 0.0117 | 0.0169 | 0.0222 | 62% |
| Pb–O | 2.537 | 3 | 0.0045 | 0.0064 | 0.0100 | 0.0141 | 0.0205 | 0.0270 | 57% |
| Pb–O | 2.552 | 3 | 0.0045 | 0.0066 | 0.0106 | 0.0149 | 0.0217 | 0.0286 | 54% |
| Pb–O | 2.602 | 3 | 0.0046 | 0.0067 | 0.0107 | 0.0151 | 0.0219 | 0.0289 | 52% |
| Pb–O | 2.660 | 3 | 0.0053 | 0.0082 | 0.0136 | 0.0195 | 0.0286 | 0.0378 | 55% |

Where a shell is narrow, a measurement sees its thermal σ² and the static variance of its lengths added together. By kind, and split at any gap of over 0.2 Å, these are:

| Pair | Contacts in the primitive cell | Mean length (Å) | Static variance (Å²) | Thermal σ² at 20 K (Å²) | At 300 K | Range of lengths (Å) | Range of σ² at 300 K |
| --- | --- | --- | --- | --- | --- | --- | --- |
| B–O | 18 | 1.377 | 0.0000 | 0.0022 | 0.0023 | 1.374 to 1.378 | 0.0023 to 0.0023 |
| Sn–O | 12 | 2.067 | 0.0001 | 0.0024 | 0.0034 | 2.052 to 2.082 | 0.0032 to 0.0037 |
| Pb–O from 2.21 Å | 6 | 2.209 | 0.0000 | 0.0027 | 0.0044 | 2.208 to 2.210 | 0.0043 to 0.0044 |
| Pb–O from 2.44 Å | 18 | 2.545 | 0.0054 | 0.0045 | 0.0144 | 2.435 to 2.660 | 0.0111 to 0.0195 |

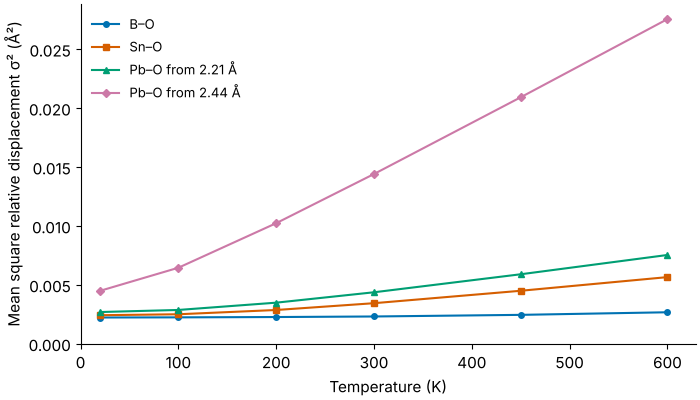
The mean σ² of each kind of near contact in ordering F1-3. A stiff bond has a small value that rises slowly.

#### Pair distribution

Every pair within 13.5 Å adds a Gaussian of variance σ² at its distance. With ρᵢⱼ(r) the pairs of two elements per Å and per atom, each counted from both of its atoms, ρ the atoms per Å³ and w an element's weight, G(r) = Σ wᵢ·wⱼ·ρᵢⱼ(r)/(⟨w⟩²·r) − 4πr·ρ. Here ρ = 1/16.417. For X-rays w is taken as the atomic number, and for neutrons it is the natural element's scattering length in pymatgen's table. At 300 K, in 1/Å²:

| r (Å) | X-rays | neutrons |
| --- | --- | --- |
| 1.20 | −0.92 | −0.91 |
| 1.30 | −0.86 | 0.51 |
| 1.40 | −0.66 | 3.38 |
| 1.50 | −1.13 | −0.98 |
| 1.60 | −1.22 | −1.22 |
| 1.70 | −1.30 | −1.30 |
| 1.80 | −1.38 | −1.38 |
| 1.90 | −1.42 | −1.41 |
| 2.00 | −0.60 | −0.34 |
| 2.10 | 0.11 | 0.56 |
| 2.20 | −0.34 | −0.07 |
| 2.30 | −0.86 | 0.15 |
| 2.40 | −0.53 | 1.78 |
| 2.50 | −0.45 | 0.14 |
| 2.60 | −0.77 | −0.54 |
| 2.70 | −1.38 | −1.18 |
| 2.80 | −1.82 | −1.48 |
| 2.90 | −1.95 | −1.25 |
| 3.00 | −1.69 | −0.53 |
| 3.10 | −1.13 | 0.46 |
| 3.20 | −0.85 | 0.87 |
| 3.30 | −0.76 | 0.98 |
| 3.40 | −0.74 | 1.06 |
| 3.50 | −0.87 | 0.94 |
| 3.60 | −0.97 | 0.71 |
| 3.70 | −0.64 | 0.27 |
| 3.80 | 0.81 | −0.24 |
| 3.90 | 4.00 | −0.25 |
| 4.00 | 6.99 | 0.08 |
| 4.10 | 5.72 | 0.02 |
| 4.20 | 1.65 | −0.15 |
| 4.30 | −0.85 | −0.05 |
| 4.40 | −1.58 | −0.04 |
| 4.50 | −1.75 | −0.20 |
| 4.60 | −1.73 | −0.45 |
| 4.70 | −1.10 | −0.51 |
| 4.80 | 0.62 | 0.00 |
| 4.90 | 2.94 | 1.02 |
| 5.00 | 4.12 | 1.79 |
| 5.10 | 2.95 | 1.33 |
| 5.20 | 0.36 | 0.02 |
| 5.30 | −1.84 | −1.02 |
| 5.40 | −2.96 | −1.51 |
| 5.50 | −3.30 | −1.55 |
| 5.60 | −3.24 | −1.19 |
| 5.70 | −2.93 | −0.55 |
| 5.80 | −2.40 | 0.01 |
| 5.90 | −1.50 | 0.24 |
| 6.00 | −0.06 | 0.20 |
| 6.10 | 1.80 | 0.19 |
| 6.20 | 3.73 | 0.59 |
| 6.30 | 5.28 | 1.29 |
| 6.40 | 5.50 | 1.50 |
| 6.50 | 3.46 | 0.78 |
| 6.60 | 0.24 | −0.25 |
| 6.70 | −2.08 | −0.87 |
| 6.80 | −2.94 | −1.01 |
| 6.90 | −2.99 | −0.84 |
| 7.00 | −2.73 | −0.48 |
| 7.10 | −2.42 | −0.10 |
| 7.20 | −2.29 | 0.04 |
| 7.30 | −2.47 | −0.16 |
| 7.40 | −2.84 | −0.48 |
| 7.50 | −3.14 | −0.64 |
| 7.60 | −3.07 | −0.45 |
| 7.70 | −2.26 | 0.04 |
| 7.80 | −0.47 | 0.44 |
| 7.90 | 2.24 | 0.46 |
| 8.00 | 5.11 | 0.30 |

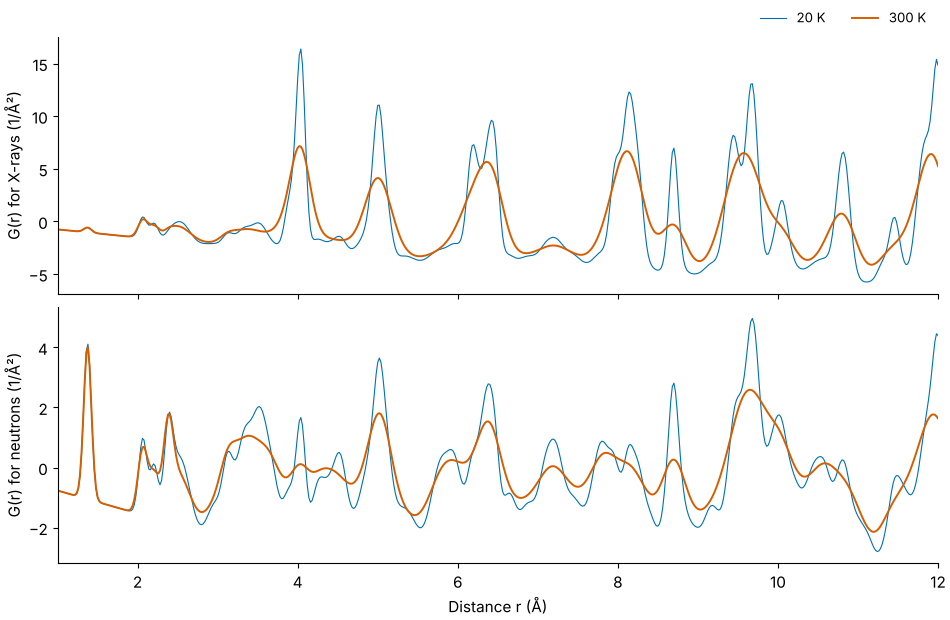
The reduced pair distribution function of ordering F1-3 at 20 and 300 K, weighted for X-rays and for neutrons. The peaks' widths come from harmonic vibration alone, with no instrument's blur.

#### Kinetic energies and isotopes

An atom's kinetic energy K is half of its share of every mode's energy, and its mean force constant is its mass times its mean square angular frequency. K exceeds the classical 3kT/2 by an amount that, when hot, goes as the force constant over the mass, so among one element's sites the stiffest draws the heavy isotopes most. Modes too soft to count elsewhere are given their classical energy here. For a nominal isotope one unit heavier than the element's mean mass m, whether or not it has one, ln β = (K/kT − 3/2)/(m + 1), to first order in the mass. For the first site below at 300 K that is (88.889/25.852 − 1.5)/(10.81 + 1) = 164.13×10⁻³. Between two phases at equilibrium the difference of their 1000 ln β is the vibrational part of the fractionation, per thousand. In the heaviest elements the nucleus's size matters more.

| Element | Atoms | Nearest neighbour (Å) | K at 20 K (meV) | K at 300 K | K at 600 K | Force constant (N/m) | 1000 ln β at 300 K | At 600 K |
| --- | --- | --- | --- | --- | --- | --- | --- | --- |
| B | 1 | 1.374 | 83.004 | 88.889 | 109.338 | 613 | 164.13 | 52.05 |
| B | 3 | 1.376 | 82.204 | 88.164 | 108.775 | 601 | 161.76 | 51.13 |
| B | 1 | 1.378 | 82.089 | 87.970 | 108.600 | 597 | 161.12 | 50.84 |
| B | 1 | 1.377 | 82.533 | 88.428 | 108.950 | 604 | 162.62 | 51.41 |
| O | 3 | 1.377 | 42.497 | 57.654 | 88.616 | 302 | 42.95 | 12.58 |
| O | 3 | 1.376 | 42.192 | 57.270 | 88.365 | 295 | 42.08 | 12.30 |
| O | 3 | 1.374 | 42.578 | 58.087 | 88.945 | 312 | 43.94 | 12.96 |
| O | 3 | 1.378 | 42.608 | 57.796 | 88.708 | 305 | 43.28 | 12.69 |
| O | 3 | 1.377 | 41.587 | 57.090 | 88.276 | 293 | 41.67 | 12.20 |
| O | 3 | 1.378 | 42.607 | 57.768 | 88.702 | 305 | 43.21 | 12.68 |
| Sn | 3 | 2.052 | 12.815 | 41.127 | 78.783 | 235 | 0.76 | 0.20 |
| Sn | 1 | 2.073 | 13.060 | 41.068 | 78.749 | 228 | 0.74 | 0.19 |
| Pb | 1 | 2.210 | 8.411 | 39.797 | 78.082 | 175 | 0.19 | 0.05 |
| Pb | 3 | 2.435 | 7.046 | 39.314 | 77.830 | 91 | 0.10 | 0.03 |
| Pb | 1 | 2.208 | 8.334 | 39.803 | 78.085 | 176 | 0.19 | 0.05 |

### Ordering F1-7

The phonons are the learned potential's, from a supercell of 2673 atoms and a mesh of 8×8×8 wave vectors. Distances are those of its static structure, with no thermal expansion.

#### Near contacts

Each row is a set of contacts that symmetry makes equal, in the first shell of its two elements. Two elements are listed if their shortest distance is within 1.25 times the larger of their nearest-neighbour distances. A shell ends at the widest gap in their distances that begins within 1.35 times the shortest. σ² is in Å². The last column is the share of the two atoms' separate motion at 300 K that their moving together removes.

| Pair | Length (Å) | In the primitive cell | σ² at 20 K | σ² at 100 K | σ² at 200 K | σ² at 300 K | σ² at 450 K | σ² at 600 K | Correlation |
| --- | --- | --- | --- | --- | --- | --- | --- | --- | --- |
| B–O | 1.373 | 2 | 0.0022 | 0.0022 | 0.0022 | 0.0023 | 0.0024 | 0.0026 | 88% |
| B–O | 1.375 | 2 | 0.0022 | 0.0022 | 0.0022 | 0.0023 | 0.0024 | 0.0027 | 88% |
| B–O | 1.376 | 2 | 0.0022 | 0.0022 | 0.0023 | 0.0023 | 0.0024 | 0.0027 | 87% |
| B–O | 1.377 | 2 | 0.0022 | 0.0022 | 0.0023 | 0.0023 | 0.0024 | 0.0027 | 88% |
| B–O | 1.377 | 2 | 0.0022 | 0.0022 | 0.0023 | 0.0023 | 0.0025 | 0.0027 | 88% |
| B–O | 1.377 | 2 | 0.0022 | 0.0022 | 0.0023 | 0.0023 | 0.0024 | 0.0027 | 89% |
| B–O | 1.377 | 2 | 0.0022 | 0.0022 | 0.0023 | 0.0023 | 0.0025 | 0.0027 | 88% |
| B–O | 1.380 | 2 | 0.0022 | 0.0023 | 0.0023 | 0.0023 | 0.0025 | 0.0027 | 88% |
| B–O | 1.380 | 2 | 0.0022 | 0.0022 | 0.0023 | 0.0023 | 0.0025 | 0.0027 | 88% |
| Sn–O | 2.057 | 2 | 0.0023 | 0.0024 | 0.0028 | 0.0033 | 0.0043 | 0.0054 | 90% |
| Sn–O | 2.059 | 2 | 0.0023 | 0.0024 | 0.0027 | 0.0033 | 0.0043 | 0.0054 | 89% |
| Sn–O | 2.076 | 2 | 0.0025 | 0.0026 | 0.0029 | 0.0036 | 0.0047 | 0.0059 | 90% |
| Sn–O | 2.077 | 2 | 0.0025 | 0.0026 | 0.0030 | 0.0036 | 0.0047 | 0.0060 | 88% |
| Sn–O | 2.077 | 2 | 0.0025 | 0.0026 | 0.0030 | 0.0037 | 0.0049 | 0.0062 | 90% |
| Sn–O | 2.078 | 2 | 0.0025 | 0.0026 | 0.0030 | 0.0037 | 0.0048 | 0.0061 | 89% |
| Pb–O | 2.181 | 2 | 0.0025 | 0.0027 | 0.0032 | 0.0040 | 0.0053 | 0.0068 | 88% |
| Pb–O | 2.207 | 2 | 0.0027 | 0.0029 | 0.0035 | 0.0044 | 0.0059 | 0.0075 | 88% |
| Pb–O | 2.208 | 2 | 0.0027 | 0.0029 | 0.0035 | 0.0044 | 0.0060 | 0.0076 | 86% |
| Pb–O | 2.485 | 2 | 0.0043 | 0.0061 | 0.0097 | 0.0136 | 0.0197 | 0.0260 | 65% |
| Pb–O | 2.486 | 2 | 0.0041 | 0.0058 | 0.0089 | 0.0125 | 0.0181 | 0.0237 | 59% |
| Pb–O | 2.525 | 2 | 0.0044 | 0.0063 | 0.0099 | 0.0139 | 0.0202 | 0.0266 | 61% |
| Pb–O | 2.529 | 2 | 0.0043 | 0.0061 | 0.0095 | 0.0134 | 0.0194 | 0.0255 | 61% |
| Pb–O | 2.539 | 2 | 0.0048 | 0.0074 | 0.0122 | 0.0173 | 0.0253 | 0.0334 | 64% |
| Pb–O | 2.555 | 2 | 0.0044 | 0.0063 | 0.0100 | 0.0141 | 0.0204 | 0.0269 | 56% |
| Pb–O | 2.578 | 2 | 0.0047 | 0.0071 | 0.0116 | 0.0164 | 0.0240 | 0.0316 | 58% |
| Pb–O | 2.584 | 2 | 0.0047 | 0.0070 | 0.0113 | 0.0160 | 0.0234 | 0.0308 | 59% |
| Pb–O | 2.604 | 2 | 0.0046 | 0.0068 | 0.0109 | 0.0154 | 0.0224 | 0.0296 | 53% |

Where a shell is narrow, a measurement sees its thermal σ² and the static variance of its lengths added together. By kind, and split at any gap of over 0.2 Å, these are:

| Pair | Contacts in the primitive cell | Mean length (Å) | Static variance (Å²) | Thermal σ² at 20 K (Å²) | At 300 K | Range of lengths (Å) | Range of σ² at 300 K |
| --- | --- | --- | --- | --- | --- | --- | --- |
| B–O | 18 | 1.377 | 0.0000 | 0.0022 | 0.0023 | 1.373 to 1.380 | 0.0023 to 0.0023 |
| Sn–O | 12 | 2.071 | 0.0001 | 0.0024 | 0.0035 | 2.057 to 2.078 | 0.0033 to 0.0037 |
| Pb–O from 2.18 Å | 6 | 2.199 | 0.0002 | 0.0026 | 0.0043 | 2.181 to 2.208 | 0.0040 to 0.0044 |
| Pb–O from 2.48 Å | 18 | 2.543 | 0.0015 | 0.0045 | 0.0147 | 2.485 to 2.604 | 0.0125 to 0.0173 |

#### Pair distribution

Every pair within 13.5 Å adds a Gaussian of variance σ² at its distance. With ρᵢⱼ(r) the pairs of two elements per Å and per atom, each counted from both of its atoms, ρ the atoms per Å³ and w an element's weight, G(r) = Σ wᵢ·wⱼ·ρᵢⱼ(r)/(⟨w⟩²·r) − 4πr·ρ. Here ρ = 1/16.414. For X-rays w is taken as the atomic number, and for neutrons it is the natural element's scattering length in pymatgen's table. At 300 K, in 1/Å²:

| r (Å) | X-rays | neutrons |
| --- | --- | --- |
| 1.20 | −0.92 | −0.91 |
| 1.30 | −0.86 | 0.51 |
| 1.40 | −0.66 | 3.38 |
| 1.50 | −1.13 | −0.97 |
| 1.60 | −1.22 | −1.22 |
| 1.70 | −1.30 | −1.30 |
| 1.80 | −1.38 | −1.38 |
| 1.90 | −1.42 | −1.42 |
| 2.00 | −0.65 | −0.41 |
| 2.10 | 0.24 | 0.72 |
| 2.20 | −0.33 | −0.05 |
| 2.30 | −1.00 | −0.03 |
| 2.40 | −0.59 | 1.70 |
| 2.50 | −0.35 | 0.26 |
| 2.60 | −0.63 | −0.37 |
| 2.70 | −1.38 | −1.19 |
| 2.80 | −1.89 | −1.56 |
| 2.90 | −1.99 | −1.27 |
| 3.00 | −1.71 | −0.53 |
| 3.10 | −1.16 | 0.40 |
| 3.20 | −0.85 | 0.84 |
| 3.30 | −0.76 | 0.99 |
| 3.40 | −0.75 | 1.08 |
| 3.50 | −0.87 | 0.97 |
| 3.60 | −0.91 | 0.73 |
| 3.70 | −0.51 | 0.27 |
| 3.80 | 0.96 | −0.19 |
| 3.90 | 4.09 | −0.18 |
| 4.00 | 6.92 | 0.08 |
| 4.10 | 5.63 | −0.01 |
| 4.20 | 1.69 | −0.14 |
| 4.30 | −0.81 | −0.06 |
| 4.40 | −1.59 | −0.08 |
| 4.50 | −1.76 | −0.23 |
| 4.60 | −1.74 | −0.46 |
| 4.70 | −1.17 | −0.52 |
| 4.80 | 0.48 | 0.00 |
| 4.90 | 2.73 | 1.03 |
| 5.00 | 3.93 | 1.72 |
| 5.10 | 2.88 | 1.25 |
| 5.20 | 0.38 | 0.06 |
| 5.30 | −1.82 | −0.94 |
| 5.40 | −2.97 | −1.48 |
| 5.50 | −3.31 | −1.58 |
| 5.60 | −3.23 | −1.22 |
| 5.70 | −2.88 | −0.55 |
| 5.80 | −2.28 | 0.06 |
| 5.90 | −1.30 | 0.30 |
| 6.00 | 0.11 | 0.21 |
| 6.10 | 1.82 | 0.15 |
| 6.20 | 3.59 | 0.54 |
| 6.30 | 5.09 | 1.27 |
| 6.40 | 5.38 | 1.49 |
| 6.50 | 3.49 | 0.79 |
| 6.60 | 0.34 | −0.23 |
| 6.70 | −1.99 | −0.86 |
| 6.80 | −2.89 | −0.99 |
| 6.90 | −2.97 | −0.82 |
| 7.00 | −2.72 | −0.45 |
| 7.10 | −2.40 | −0.07 |
| 7.20 | −2.28 | 0.04 |
| 7.30 | −2.48 | −0.20 |
| 7.40 | −2.87 | −0.55 |
| 7.50 | −3.15 | −0.67 |
| 7.60 | −3.02 | −0.43 |
| 7.70 | −2.16 | 0.07 |
| 7.80 | −0.40 | 0.46 |
| 7.90 | 2.20 | 0.47 |
| 8.00 | 5.03 | 0.33 |

#### Kinetic energies and isotopes

An atom's kinetic energy K is half of its share of every mode's energy, and its mean force constant is its mass times its mean square angular frequency. K exceeds the classical 3kT/2 by an amount that, when hot, goes as the force constant over the mass, so among one element's sites the stiffest draws the heavy isotopes most. Modes too soft to count elsewhere are given their classical energy here. For a nominal isotope one unit heavier than the element's mean mass m, whether or not it has one, ln β = (K/kT − 3/2)/(m + 1), to first order in the mass. For the first site below at 300 K that is (88.604/25.852 − 1.5)/(10.81 + 1) = 163.20×10⁻³. Between two phases at equilibrium the difference of their 1000 ln β is the vibrational part of the fractionation, per thousand. In the heaviest elements the nucleus's size matters more.

| Element | Atoms | Nearest neighbour (Å) | K at 20 K (meV) | K at 300 K | K at 600 K | Force constant (N/m) | 1000 ln β at 300 K | At 600 K |
| --- | --- | --- | --- | --- | --- | --- | --- | --- |
| B | 2 | 1.373 | 82.672 | 88.604 | 109.104 | 608 | 163.20 | 51.67 |
| B | 2 | 1.375 | 82.291 | 88.226 | 108.827 | 602 | 161.96 | 51.21 |
| B | 2 | 1.376 | 82.060 | 87.989 | 108.625 | 597 | 161.18 | 50.88 |
| O | 2 | 1.380 | 42.375 | 57.590 | 88.572 | 301 | 42.81 | 12.53 |
| O | 2 | 1.377 | 42.527 | 57.770 | 88.692 | 304 | 43.22 | 12.67 |
| O | 2 | 1.380 | 42.634 | 57.660 | 88.603 | 301 | 42.97 | 12.57 |
| O | 2 | 1.373 | 41.650 | 57.223 | 88.382 | 296 | 41.97 | 12.32 |
| O | 2 | 1.376 | 41.897 | 57.107 | 88.282 | 293 | 41.71 | 12.20 |
| O | 2 | 1.375 | 41.978 | 57.337 | 88.437 | 297 | 42.23 | 12.38 |
| O | 2 | 1.377 | 42.279 | 57.725 | 88.684 | 304 | 43.12 | 12.66 |
| O | 2 | 1.377 | 42.626 | 57.908 | 88.798 | 307 | 43.53 | 12.79 |
| O | 2 | 1.377 | 42.786 | 57.962 | 88.817 | 308 | 43.65 | 12.81 |
| Sn | 2 | 2.057 | 12.851 | 41.075 | 78.754 | 229 | 0.74 | 0.19 |
| Sn | 2 | 2.059 | 12.769 | 41.070 | 78.752 | 229 | 0.74 | 0.19 |
| Pb | 1 | 2.529 | 6.932 | 39.296 | 77.821 | 88 | 0.10 | 0.02 |
| Pb | 2 | 2.181 | 8.396 | 39.837 | 78.103 | 182 | 0.20 | 0.05 |
| Pb | 2 | 2.485 | 6.968 | 39.301 | 77.824 | 89 | 0.10 | 0.02 |

### Ordering F1-1

The phonons are the learned potential's, from a supercell of 2475 atoms and a mesh of 8×8×8 wave vectors. Distances are those of its static structure, with no thermal expansion.

#### Near contacts

Each row is a set of contacts that symmetry makes equal, in the first shell of its two elements. Two elements are listed if their shortest distance is within 1.25 times the larger of their nearest-neighbour distances. A shell ends at the widest gap in their distances that begins within 1.35 times the shortest. σ² is in Å². The last column is the share of the two atoms' separate motion at 300 K that their moving together removes.

| Pair | Length (Å) | In the primitive cell | σ² at 20 K | σ² at 100 K | σ² at 200 K | σ² at 300 K | σ² at 450 K | σ² at 600 K | Correlation |
| --- | --- | --- | --- | --- | --- | --- | --- | --- | --- |
| B–O | 1.374 | 3 | 0.0022 | 0.0022 | 0.0022 | 0.0023 | 0.0024 | 0.0026 | 88% |
| B–O | 1.376 | 3 | 0.0022 | 0.0022 | 0.0023 | 0.0023 | 0.0024 | 0.0026 | 88% |
| B–O | 1.377 | 3 | 0.0022 | 0.0022 | 0.0023 | 0.0023 | 0.0024 | 0.0027 | 88% |
| B–O | 1.377 | 3 | 0.0022 | 0.0022 | 0.0023 | 0.0023 | 0.0024 | 0.0027 | 88% |
| B–O | 1.378 | 3 | 0.0022 | 0.0022 | 0.0023 | 0.0023 | 0.0024 | 0.0027 | 88% |
| B–O | 1.378 | 3 | 0.0022 | 0.0022 | 0.0023 | 0.0023 | 0.0025 | 0.0027 | 88% |
| Sn–O | 2.052 | 3 | 0.0023 | 0.0024 | 0.0027 | 0.0032 | 0.0041 | 0.0052 | 91% |
| Sn–O | 2.061 | 3 | 0.0024 | 0.0025 | 0.0028 | 0.0034 | 0.0044 | 0.0056 | 89% |
| Sn–O | 2.073 | 3 | 0.0024 | 0.0025 | 0.0029 | 0.0035 | 0.0046 | 0.0057 | 87% |
| Sn–O | 2.082 | 3 | 0.0025 | 0.0026 | 0.0030 | 0.0037 | 0.0048 | 0.0061 | 88% |
| Pb–O | 2.208 | 3 | 0.0027 | 0.0028 | 0.0034 | 0.0043 | 0.0058 | 0.0074 | 87% |
| Pb–O | 2.210 | 3 | 0.0027 | 0.0029 | 0.0035 | 0.0044 | 0.0060 | 0.0076 | 87% |
| Pb–O | 2.435 | 3 | 0.0039 | 0.0053 | 0.0080 | 0.0111 | 0.0159 | 0.0209 | 69% |
| Pb–O | 2.482 | 3 | 0.0040 | 0.0055 | 0.0084 | 0.0117 | 0.0169 | 0.0222 | 62% |
| Pb–O | 2.537 | 3 | 0.0045 | 0.0064 | 0.0100 | 0.0141 | 0.0204 | 0.0269 | 57% |
| Pb–O | 2.552 | 3 | 0.0045 | 0.0066 | 0.0105 | 0.0149 | 0.0216 | 0.0285 | 55% |
| Pb–O | 2.602 | 3 | 0.0046 | 0.0067 | 0.0107 | 0.0150 | 0.0218 | 0.0288 | 53% |
| Pb–O | 2.660 | 3 | 0.0052 | 0.0082 | 0.0136 | 0.0195 | 0.0285 | 0.0377 | 55% |

Where a shell is narrow, a measurement sees its thermal σ² and the static variance of its lengths added together. By kind, and split at any gap of over 0.2 Å, these are:

| Pair | Contacts in the primitive cell | Mean length (Å) | Static variance (Å²) | Thermal σ² at 20 K (Å²) | At 300 K | Range of lengths (Å) | Range of σ² at 300 K |
| --- | --- | --- | --- | --- | --- | --- | --- |
| B–O | 18 | 1.377 | 0.0000 | 0.0022 | 0.0023 | 1.374 to 1.378 | 0.0023 to 0.0023 |
| Sn–O | 12 | 2.067 | 0.0001 | 0.0024 | 0.0034 | 2.052 to 2.082 | 0.0032 to 0.0037 |
| Pb–O from 2.21 Å | 6 | 2.209 | 0.0000 | 0.0027 | 0.0044 | 2.208 to 2.210 | 0.0043 to 0.0044 |
| Pb–O from 2.44 Å | 18 | 2.545 | 0.0054 | 0.0045 | 0.0144 | 2.435 to 2.660 | 0.0111 to 0.0195 |

#### Pair distribution

Every pair within 13.5 Å adds a Gaussian of variance σ² at its distance. With ρᵢⱼ(r) the pairs of two elements per Å and per atom, each counted from both of its atoms, ρ the atoms per Å³ and w an element's weight, G(r) = Σ wᵢ·wⱼ·ρᵢⱼ(r)/(⟨w⟩²·r) − 4πr·ρ. Here ρ = 1/16.418. For X-rays w is taken as the atomic number, and for neutrons it is the natural element's scattering length in pymatgen's table. At 300 K, in 1/Å²:

| r (Å) | X-rays | neutrons |
| --- | --- | --- |
| 1.20 | −0.92 | −0.91 |
| 1.30 | −0.86 | 0.51 |
| 1.40 | −0.66 | 3.38 |
| 1.50 | −1.13 | −0.98 |
| 1.60 | −1.22 | −1.22 |
| 1.70 | −1.30 | −1.30 |
| 1.80 | −1.38 | −1.38 |
| 1.90 | −1.42 | −1.41 |
| 2.00 | −0.60 | −0.34 |
| 2.10 | 0.11 | 0.56 |
| 2.20 | −0.34 | −0.07 |
| 2.30 | −0.86 | 0.15 |
| 2.40 | −0.53 | 1.78 |
| 2.50 | −0.45 | 0.14 |
| 2.60 | −0.77 | −0.54 |
| 2.70 | −1.38 | −1.18 |
| 2.80 | −1.82 | −1.48 |
| 2.90 | −1.95 | −1.25 |
| 3.00 | −1.69 | −0.53 |
| 3.10 | −1.13 | 0.46 |
| 3.20 | −0.85 | 0.87 |
| 3.30 | −0.76 | 0.97 |
| 3.40 | −0.74 | 1.06 |
| 3.50 | −0.88 | 0.94 |
| 3.60 | −0.97 | 0.71 |
| 3.70 | −0.65 | 0.27 |
| 3.80 | 0.80 | −0.24 |
| 3.90 | 4.00 | −0.25 |
| 4.00 | 7.00 | 0.08 |
| 4.10 | 5.73 | 0.02 |
| 4.20 | 1.65 | −0.15 |
| 4.30 | −0.85 | −0.05 |
| 4.40 | −1.58 | −0.04 |
| 4.50 | −1.75 | −0.20 |
| 4.60 | −1.73 | −0.45 |
| 4.70 | −1.11 | −0.51 |
| 4.80 | 0.62 | −0.01 |
| 4.90 | 2.94 | 1.01 |
| 5.00 | 4.13 | 1.79 |
| 5.10 | 2.96 | 1.33 |
| 5.20 | 0.36 | 0.02 |
| 5.30 | −1.85 | −1.02 |
| 5.40 | −2.97 | −1.51 |
| 5.50 | −3.30 | −1.55 |
| 5.60 | −3.24 | −1.19 |
| 5.70 | −2.93 | −0.55 |
| 5.80 | −2.41 | 0.01 |
| 5.90 | −1.51 | 0.24 |
| 6.00 | −0.07 | 0.20 |
| 6.10 | 1.80 | 0.19 |
| 6.20 | 3.74 | 0.60 |
| 6.30 | 5.29 | 1.30 |
| 6.40 | 5.51 | 1.50 |
| 6.50 | 3.46 | 0.78 |
| 6.60 | 0.23 | −0.25 |
| 6.70 | −2.08 | −0.87 |
| 6.80 | −2.94 | −1.01 |
| 6.90 | −2.99 | −0.84 |
| 7.00 | −2.73 | −0.48 |
| 7.10 | −2.42 | −0.10 |
| 7.20 | −2.29 | 0.04 |
| 7.30 | −2.47 | −0.15 |
| 7.40 | −2.84 | −0.48 |
| 7.50 | −3.14 | −0.64 |
| 7.60 | −3.07 | −0.45 |
| 7.70 | −2.26 | 0.04 |
| 7.80 | −0.47 | 0.43 |
| 7.90 | 2.23 | 0.46 |
| 8.00 | 5.11 | 0.30 |

#### Kinetic energies and isotopes

An atom's kinetic energy K is half of its share of every mode's energy, and its mean force constant is its mass times its mean square angular frequency. K exceeds the classical 3kT/2 by an amount that, when hot, goes as the force constant over the mass, so among one element's sites the stiffest draws the heavy isotopes most. Modes too soft to count elsewhere are given their classical energy here. For a nominal isotope one unit heavier than the element's mean mass m, whether or not it has one, ln β = (K/kT − 3/2)/(m + 1), to first order in the mass. For the first site below at 300 K that is (88.163/25.852 − 1.5)/(10.81 + 1) = 161.75×10⁻³. Between two phases at equilibrium the difference of their 1000 ln β is the vibrational part of the fractionation, per thousand. In the heaviest elements the nucleus's size matters more.

| Element | Atoms | Nearest neighbour (Å) | K at 20 K (meV) | K at 300 K | K at 600 K | Force constant (N/m) | 1000 ln β at 300 K | At 600 K |
| --- | --- | --- | --- | --- | --- | --- | --- | --- |
| B | 3 | 1.376 | 82.204 | 88.163 | 108.775 | 601 | 161.75 | 51.13 |
| B | 1 | 1.377 | 82.533 | 88.428 | 108.950 | 604 | 162.62 | 51.41 |
| B | 1 | 1.378 | 82.088 | 87.970 | 108.599 | 597 | 161.12 | 50.84 |
| B | 1 | 1.374 | 83.003 | 88.888 | 109.337 | 613 | 164.13 | 52.05 |
| O | 3 | 1.377 | 41.587 | 57.090 | 88.276 | 293 | 41.67 | 12.20 |
| O | 3 | 1.377 | 42.496 | 57.654 | 88.616 | 302 | 42.95 | 12.58 |
| O | 3 | 1.378 | 42.606 | 57.768 | 88.702 | 305 | 43.21 | 12.68 |
| O | 3 | 1.378 | 42.607 | 57.796 | 88.708 | 305 | 43.28 | 12.69 |
| O | 3 | 1.376 | 42.192 | 57.270 | 88.365 | 295 | 42.08 | 12.30 |
| O | 3 | 1.374 | 42.577 | 58.087 | 88.944 | 312 | 43.94 | 12.96 |
| Sn | 1 | 2.073 | 13.057 | 41.068 | 78.749 | 228 | 0.74 | 0.19 |
| Sn | 3 | 2.052 | 12.816 | 41.127 | 78.783 | 235 | 0.76 | 0.20 |
| Pb | 3 | 2.435 | 7.047 | 39.314 | 77.830 | 91 | 0.10 | 0.03 |
| Pb | 1 | 2.208 | 8.339 | 39.804 | 78.086 | 176 | 0.19 | 0.05 |
| Pb | 1 | 2.210 | 8.410 | 39.797 | 78.082 | 175 | 0.19 | 0.05 |

### Limits

As a test, six supercells were drawn from the harmonic phonons' own distribution of displacements, with zero-point motion. This is the rms force that the harmonic constants miss in them, as a share of the whole, at the first of 100, 300 and 600 K where it passes 40%. The test's supercell is smaller than the phonons', and has harmonic constants of its own. A large share need not shift an element's mean frequency much.

| T (K) | All atoms of ordering F1-3 | B | O | Sn | Pb |
| --- | --- | --- | --- | --- | --- |
| 600 | 51% | 36% | 58% | 45% | 51% |

| T (K) | All atoms of ordering F1-7 | B | O | Sn | Pb |
| --- | --- | --- | --- | --- | --- |
| 300 | 37% | 29% | 42% | 33% | 35% |
| 600 | 52% | 37% | 59% | 44% | 47% |

| T (K) | All atoms of ordering F1-1 | B | O | Sn | Pb |
| --- | --- | --- | --- | --- | --- |
| 600 | 49% | 34% | 58% | 42% | 42% |

The motion is harmonic, so the peaks are symmetric. These values have no error bar of their own. With the force constants interpolated between the supercell's own wave vectors, ordering F1-7 has imaginary modes down to 0.20i THz, which are left out of any sum that meets them. At q = (1/2, 0, 0) in the conventional cell's reciprocal axes, interpolation gives 0.20i THz, and a supercell that holds that wave vector gives 0.64 THz. So that mode is an artefact of the interpolation. With the force constants interpolated between the supercell's own wave vectors, ordering F1-1 has imaginary modes down to 0.17i THz, which are left out of any sum that meets them. At q = (1/6, 0, 0) in the conventional cell's reciprocal axes, interpolation gives 0.17i THz, and a supercell that holds that wave vector gives 0.36 THz. So that mode is an artefact of the interpolation. In ordering F1-3 51% of the rms force at 600 K isn't harmonic, so its values at that temperature and above are rough. In ordering F1-7 52% of the rms force at 600 K isn't harmonic, so its values at that temperature and above are rough. For O in ordering F1-7 42% of the rms force isn't harmonic at 300 K, so that element's motion is rough from there. In ordering F1-1 49% of the rms force at 600 K isn't harmonic, so its values at that temperature and above are rough. No separate long-range electric term is added to the phonons, so the splitting of longitudinal from transverse optical modes is missing at Γ and rough near it. Neutrons are strongly absorbed by natural B, and that absorption is left out.

## Optical properties of Sn4B6Pb5O18 in polymorph F1

Values are weighted means over 2 orderings of this polymorph, ordering F1-3 (P1) (69%) and ordering F1-7 (P1) (16%), which together stand for 85% of its weight at 300 K. Each one's share includes the orderings that it stands for, which have no DFT of their own.

### Ordering F1-3 (P1)

#### Set-up

The cell has 33 atoms, and these vectors in Å, which fix the axes x, y and z and all fractional coordinates: a₁ = (8.2262, -0.0038, 0.0032); a₂ = (0.0041, 8.7239, -0.0004); a₃ = (0.0045, 4.3597, 7.5543). The ground state is that of r²SCAN+rVV10 in VASP, at 600 eV on a 2×3×3 mesh, with 262 valence electrons.

```
       N       E                     dE             d eps       ncg     rms          rms(c)
DAV:   1    -0.586368445603E+03   -0.58637E+03   -0.67847E+00  5848   0.344E+01    0.244E+00
DAV:   2    -0.586425053977E+03   -0.56608E-01   -0.82620E-01  6480   0.949E+00    0.125E+00
DAV:   3    -0.586442407745E+03   -0.17354E-01   -0.15827E-01  6464   0.624E+00    0.483E-01
DAV:   4    -0.586448191572E+03   -0.57838E-02   -0.41636E-02  6464   0.178E+00    0.433E-01
DAV:   5    -0.586449181784E+03   -0.99021E-03   -0.69867E-03  6480   0.788E-01    0.280E-01
DAV:   6    -0.586448959737E+03    0.22205E-03   -0.37149E-03  6392   0.100E+00    0.504E-02
DAV:   7    -0.586448968354E+03   -0.86169E-05   -0.82526E-04  5976   0.279E-01    0.209E-02
DAV:   8    -0.586448886750E+03    0.81604E-04   -0.18497E-04  4320   0.144E-01    0.157E-02
DAV:   9    -0.586448845161E+03    0.41589E-04   -0.61983E-05  3536   0.109E-01    0.318E-03
DAV:  10    -0.586448843500E+03    0.16613E-05   -0.17311E-05  2976   0.793E-02
   1 F= -.58644884E+03 E0= -.58644884E+03  d E =-.167947-110
```

Its density was then held while many empty bands were found on other meshes. ε₂ is the sum of the squared dipoles of all the vertical transitions at each energy, integrated by tetrahedra, and ε₁ follows from it by the Kramers–Kronig relation. This treats electrons and holes as independent, so it has no excitons, no local fields and no transitions that need a phonon. These are the optical run's main settings.

```
ENCUT = 600
NBANDS = 292
ISMEAR = -5
SIGMA = 0.03
METAGGA = R2SCAN
LUSE_VDW = True
BPARAM = 11.95
CPARAM = 0.0093
ICHARG = 11
LOPTICS = True
OMEGAMAX = 120
NEDOS = 12001
CSHIFT = 1e-06
```

#### Convergence

On the 2×3×3 mesh VASP's real part begins with the static tensor:

```
  frequency dependent      REAL DIELECTRIC FUNCTION (independent particle, no local field effects) density-density
     E(ev)        X           Y           Z          XY          YZ          ZX
    0.000000    3.884137    4.225434    4.222789   -0.000226   -0.002387    0.001549
```

On the 3×4×4 mesh VASP's real part begins with the static tensor:

```
  frequency dependent      REAL DIELECTRIC FUNCTION (independent particle, no local field effects) density-density
     E(ev)        X           Y           Z          XY          YZ          ZX
    0.000000    3.889712    4.236340    4.235103   -0.000947   -0.002365    0.001125
```

| Mesh | Distinct points | Bands | Complete to (eV) | Least direct gap (eV) | ε₁(0) along x | Along y | Along z | Mean |
| --- | --- | --- | --- | --- | --- | --- | --- | --- |
| 2×3×3 | 10 | 296 | 24.76 | 2.902 | 3.884 | 4.225 | 4.223 | 4.111 |
| 3×4×4 | 26 | 304 | 25.62 | 2.933 | 3.890 | 4.236 | 4.235 | 4.120 |

A run is complete up to its top band's lowest level, measured from the valence top. VASP rounds the number of bands up to suit its processors, so two meshes can have unlike numbers. The finer mesh is the one used from here on. As a check, the static limit was also summed directly from the dipoles at the mesh's points, as ε = 1 + (8π e²/V) Σ w r²/ΔE, where r² is the squared dipole as a mean over x, y and z, with e² = 14.400 eV Å, V = 542.14 Å³ and w each point's weight with its spins. That gives 4.117, against 4.120 from VASP. Up to 22 eV, where both runs are complete, this sum is 3.987 on the coarser mesh and 3.984 on the finer. The table shows how this sum and the oscillator strengths build up with the transitions' energy.

| Up to (eV) | ε₁(0) so far | Electrons' worth of strength |
| --- | --- | --- |
| 3 | 1.002 | 0.01 |
| 4 | 1.198 | 1.04 |
| 5 | 1.774 | 5.60 |
| 6 | 2.262 | 11.45 |
| 7 | 2.647 | 17.81 |
| 8 | 2.963 | 24.73 |
| 9 | 3.183 | 30.97 |
| 10 | 3.334 | 36.30 |
| 12 | 3.532 | 45.59 |
| 14 | 3.675 | 55.02 |
| 16 | 3.784 | 64.68 |
| 18 | 3.864 | 73.80 |
| 20 | 3.932 | 83.27 |
| 22 | 3.984 | 92.38 |
| 24 | 4.020 | 99.84 |
| 26 | 4.043 | 105.36 |
| 28 | 4.059 | 109.86 |
| 30 | 4.068 | 112.98 |
| all | 4.117 | 139.59 |

A complete set of bands would give about the cell's 262 electrons, so 122 are missing, all in transitions above 25.62 eV. One electron's strength at the energy ΔE adds (4π e² ħ²/mV)/ΔE² = 2.54 eV²/ΔE² to the static permittivity. So the permittivity here is too low, by at most 122 × 2.54/25.62² = 0.47, and by less as far as those transitions lie higher.

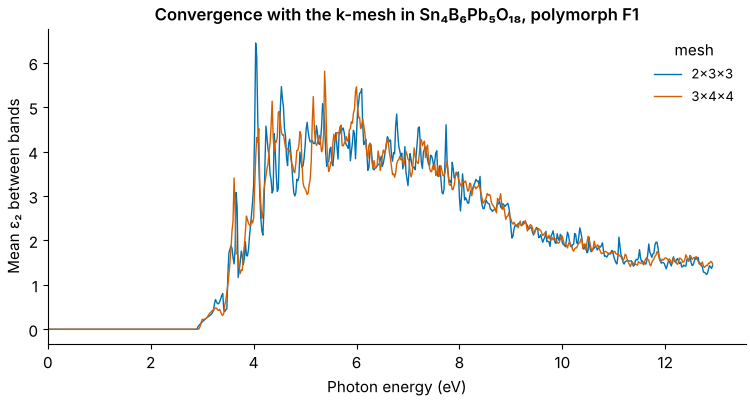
Ordering F1-3 (P1). The mean ε₂ of transitions between bands on each k-mesh, as calculated, with no shift and no further smoothing.

#### The gap

The band edges were sought on the finer mesh and in a further run at the held density, at Γ and at the band edges' own points. These are VASP's levels in eV round the gap, where the edges and the least direct gap lie.

```
 k-point     1 :       0.3333    0.0000    0.0000
  band No.  band energies     occupation
    130       1.1556      2.00000
    131       1.7853      2.00000
    132       4.7182      0.00000
    133       4.8265      0.00000
 k-point     7 :       0.3333    0.5000    0.0000
  band No.  band energies     occupation
    130       1.4540      2.00000
    131       1.7155      2.00000
    132       4.6697      0.00000
    133       5.2440      0.00000
```

So r²SCAN+rVV10 has the valence top at (0.333, 0, 0) and the conduction bottom at (0.333, 0.5, 0), and its gap is 4.6697 − 1.7853 = 2.884 eV. The least direct gap is 2.933 eV, at (0.333, 0, 0).

A semilocal functional tends to make gaps too narrow, so the levels were calculated again in the hybrid HSE06. A gap needs fewer k-points than a spectrum does. It was run at 500 eV on a 2×2×2 mesh, with the band edges' own points added at no weight where the mesh lacks them. r²SCAN was run first with the same settings and no rVV10, to give the starting orbitals and a gap to compare with.

```
 k-point     2 :       0.5000    0.0000    0.0000
  band No.  band energies     occupation
    130       1.1666      2.00000
    131       1.8845      2.00000
    132       4.9009      0.00000
    133       4.9069      0.00000
 k-point     8 :       0.5000    0.5000    0.5000
  band No.  band energies     occupation
    130       1.4812      2.00000
    131       1.7459      2.00000
    132       4.7090      0.00000
    133       5.2548      0.00000
 k-point     4 :       0.5000    0.5000    0.0000
  band No.  band energies     occupation
    130       1.4843      2.00000
    131       1.7480      2.00000
    132       4.7099      0.00000
    133       5.2562      0.00000
```

Its gap is 4.7090 − 1.8845 = 2.824 eV, and its least direct gap among these few points 2.962 eV. The hybrid then took these settings and cycles.

```
ENCUT = 500
NBANDS = 152
GGA = PE
LHFCALC = True
HFSCREEN = 0.20787
PRECFOCK = Fast
```

```
       N       E                     dE             d eps       ncg     rms          rms(c)
DAV:   1    -0.271386132294E+03   -0.27139E+03   -0.14625E+01  4624   0.412E+01    0.301E+00
DAV:   2    -0.271455120710E+03   -0.68988E-01   -0.20244E+00  5472   0.153E+01    0.247E+00
DAV:   3    -0.271341865960E+03    0.11325E+00   -0.19658E-01  4784   0.546E+00    0.163E+00
DAV:   4    -0.271301464326E+03    0.40402E-01   -0.10017E-01  4816   0.335E+00    0.106E+00
DAV:   5    -0.271287067629E+03    0.14397E-01   -0.31498E-02  4224   0.188E+00    0.711E-01
DAV:   6    -0.271281752590E+03    0.53150E-02   -0.13452E-02  3384   0.116E+00    0.476E-01
DAV:   7    -0.271279701784E+03    0.20508E-02   -0.44328E-03  2728   0.749E-01    0.330E-01
DAV:   8    -0.271278900600E+03    0.80118E-03   -0.21473E-03  2456   0.526E-01    0.232E-01
DAV:   9    -0.271278556052E+03    0.34455E-03   -0.85238E-04  1800   0.461E-01    0.169E-01
DAV:  10    -0.271278414231E+03    0.14182E-03   -0.72352E-04  1776   0.475E-01
   1 F= -.27127841E+03 E0= -.27127841E+03  d E =-.564658E-83
```

These are its levels at every point that was run.

```
 k-point     1 :       0.0000    0.0000    0.0000
  band No.  band energies     occupation
    130       0.6180      2.00000
    131       0.9922      2.00000
    132       5.0031      0.00000
    133       5.0100      0.00000
 k-point     2 :       0.5000    0.0000    0.0000
  band No.  band energies     occupation
    130       0.7225      2.00000
    131       1.5133      2.00000
    132       5.0822      0.00000
    133       5.0883      0.00000
 k-point     3 :       0.0000    0.5000    0.0000
  band No.  band energies     occupation
    130       0.9815      2.00000
    131       1.3163      2.00000
    132       5.1509      0.00000
    133       5.6230      0.00000
 k-point     4 :       0.5000    0.5000    0.0000
  band No.  band energies     occupation
    130       1.0361      2.00000
    131       1.3681      2.00000
    132       4.9016      0.00000
    133       5.4380      0.00000
 k-point     5 :       0.0000    0.0000    0.5000
  band No.  band energies     occupation
    130       0.9838      2.00000
    131       1.3138      2.00000
    132       5.1574      0.00000
    133       5.6175      0.00000
 k-point     6 :       0.5000    0.0000    0.5000
  band No.  band energies     occupation
    130       1.0353      2.00000
    131       1.3649      2.00000
    132       4.9041      0.00000
    133       5.4336      0.00000
 k-point     7 :       0.0000    0.5000    0.5000
  band No.  band energies     occupation
    130       0.9794      2.00000
    131       1.3132      2.00000
    132       5.1558      0.00000
    133       5.6172      0.00000
 k-point     8 :       0.5000    0.5000    0.5000
  band No.  band energies     occupation
    130       1.0329      2.00000
    131       1.3661      2.00000
    132       4.9008      0.00000
    133       5.4363      0.00000
 k-point     9 :       0.3333    0.0000    0.0000
  band No.  band energies     occupation
    130       0.7319      2.00000
    131       1.4298      2.00000
    132       5.0108      0.00000
    133       5.1228      0.00000
```

The valence top lies at (0.5, 0, 0) and the conduction bottom at (0.5, 0.5, 0.5), so the gap is 4.9008 − 1.5133 = 3.388 eV. Among these points the least direct gap is 3.534 eV, at (0.5, 0.5, 0). At the same settings the hybrid thus changes the gap by +0.563 eV. Those settings, with no rVV10, a lower cutoff and fewer points, take the gap from r²SCAN+rVV10's 2.884 to 2.825 eV, which no error bar here covers. Against the gap of the spectrum's own bands, HSE06's lies 3.3875 − 2.8844 = 0.5031 eV higher. Moving all their empty levels up by that puts their least direct gap at 2.933 + 0.503 = 3.44 eV.

For an error bar both were run again on a 1×2×2 mesh. First r²SCAN, then HSE06:

```
 k-point     5 :       0.3333    0.0000    0.0000
  band No.  band energies     occupation
    130       1.1689      2.00000
    131       1.7957      1.94141
    132       4.8225      0.00000
    133       4.9307      0.00000
 k-point     1 :       0.0000    0.0000    0.0000
  band No.  band energies     occupation
    130       1.1283      2.00000
    131       1.3299      2.00000
    132       4.8137      0.00000
    133       4.8206      0.00000
```

```
 k-point     5 :       0.3333    0.0000    0.0000
  band No.  band energies     occupation
    130       0.7344      2.00000
    131       1.4279      1.99964
    132       5.0018      0.00000
    133       5.1131      0.00000
 k-point     1 :       0.0000    0.0000    0.0000
  band No.  band energies     occupation
    130       0.6024      2.00000
    131       0.9776      2.00000
    132       4.9967      0.00000
    133       5.0036      0.00000
```

Here the gaps are 4.8137 − 1.7957 = 3.018 eV and 4.9967 − 1.4279 = 3.569 eV, so the hybrid's change is +0.551 eV. HSE06's gaps on the two meshes differ by |3.3875 − 3.5688| = 0.1813 eV.

Heavy atoms' orbitals make up part of the band edges, so r²SCAN was also run with spinors and spin–orbit coupling, self-consistently on a 2×2×2 mesh with the band edges' own points added. Without the coupling it gave edges that are already printed above. These are the edges with it, where each level holds one electron.

```
 k-point     2 :       0.5000    0.0000    0.0000
  band No.  band energies     occupation
    259       1.1555      1.00000
    260       1.1555      1.00000
    261       1.8670      1.00000
    262       1.8670      1.00000
    263       4.7494      0.00000
    264       4.7495      0.00000
    265       4.9504      0.00000
    266       4.9504      0.00000
 k-point     8 :       0.5000    0.5000    0.5000
  band No.  band energies     occupation
    259       1.4599      1.00000
    260       1.4599      1.00000
    261       1.7251      1.00000
    262       1.7252      1.00000
    263       4.6045      0.00000
    264       4.6045      0.00000
    265       5.0319      0.00000
    266       5.0319      0.00000
```

The gap goes from 4.7090 − 1.8845 = 2.824 eV to 4.6045 − 1.8670 = 2.737 eV, a change of -0.087 eV. Added to HSE06's gap, that gives 3.30 eV. The spectrum below leaves the coupling out.

#### Which transitions are allowed

A transition's oscillator strength along an axis is f = ΔE |r|² / (ħ²/2m), with r the dipole between its two states, read from VASP's file WAVEDER. It is added up over degenerate levels, for one spin. ħ²/2m is 3.810 eV Å². Here and below, physical constants are CODATA's. V1 is the highest filled band and C1 the lowest empty one. Here a transition counts as allowed if f reaches 0.05 along some axis, as forbidden if it stays under 0.001, and as weak in between. These are the lowest at the points of the further run, among those from at most the 11 highest filled bands to at most the 7 lowest empty ones, with r²SCAN+rVV10's own energies.

At (0.333, 0, 0):

| ΔE (eV) | From | To | r² along x, y, z (Å²) | f along x | f along y | f along z | Kind |
| --- | --- | --- | --- | --- | --- | --- | --- |
| 2.933 | V1 (O p 47%, Sn s 16%, Sn p 15% and Pb s 13%) | C1 (O p 44%, Sn p 20% and Pb p 18%) | 0.0000, 0.0536, 0.0522 | 0.0000 | 0.0413 | 0.0401 | weak |
| 3.041 | V1 (O p 47%, Sn s 16%, Sn p 15% and Pb s 13%) | C2 (O p 47%, Sn p 18% and Pb p 16%) | 0.0000, 0.0325, 0.0348 | 0.0000 | 0.0260 | 0.0278 | weak |
| 3.563 | V2 (O p 60%, Sn p 16% and Sn s 13%) | C1 (O p 44%, Sn p 20% and Pb p 18%) | 0.0195, 0.0004, 0.0003 | 0.0182 | 0.0004 | 0.0003 | weak |
| 3.652 | V3 (O p 59%, Sn p 18% and Sn s 14%) | C1 (O p 44%, Sn p 20% and Pb p 18%) | 0.0000, 0.3325, 0.3324 | 0.0000 | 0.3187 | 0.3186 | allowed |
| 3.671 | V2 (O p 60%, Sn p 16% and Sn s 13%) | C2 (O p 47%, Sn p 18% and Pb p 16%) | 0.0000, 0.2565, 0.2562 | 0.0000 | 0.2471 | 0.2468 | allowed |
| 3.753 | V1 (O p 47%, Sn s 16%, Sn p 15% and Pb s 13%) | C3 (Pb p 25%, Sn p 23%, O p 19%, Pb s 12% and O s 11%) | 0.0085, 0.0000, 0.0001 | 0.0083 | 0.0000 | 0.0001 | weak |
| 3.761 | V3 (O p 59%, Sn p 18% and Sn s 14%) | C2 (O p 47%, Sn p 18% and Pb p 16%) | 0.0107, 0.0002, 0.0001 | 0.0106 | 0.0002 | 0.0001 | weak |
| 3.807 | V4 (O p 63% and Pb s 27%) | C1 (O p 44%, Sn p 20% and Pb p 18%) | 0.2307, 0.0001, 0.0002 | 0.2305 | 0.0001 | 0.0002 | allowed |
| 3.835 | V5 (O p 62% and Pb s 29%) | C1 (O p 44%, Sn p 20% and Pb p 18%) | 0.0004, 0.0233, 0.0211 | 0.0004 | 0.0235 | 0.0212 | weak |
| 3.884 | V6 (O p 63%) | C1 (O p 44%, Sn p 20% and Pb p 18%) | 0.0001, 0.0541, 0.0532 | 0.0001 | 0.0552 | 0.0542 | allowed |
| 3.911 | V1 (O p 47%, Sn s 16%, Sn p 15% and Pb s 13%) | C4 (Pb p 46%, O p 14%, O s 13% and Sn s 11%) | 0.0000, 0.0138, 0.0127 | 0.0000 | 0.0141 | 0.0131 | weak |
| 3.915 | V4 (O p 63% and Pb s 27%) | C2 (O p 47%, Sn p 18% and Pb p 16%) | 0.0003, 0.0555, 0.0495 | 0.0003 | 0.0571 | 0.0508 | allowed |

At Γ:

| ΔE (eV) | From | To | r² along x, y, z (Å²) | f along x | f along y | f along z | Kind |
| --- | --- | --- | --- | --- | --- | --- | --- |
| 3.390 | V1 (O p 36%, Sn s 29% and Sn p 18%) | C1 (O p 42%, Sn p 21% and Pb p 18%) | 0.0000, 0.0660, 0.0482 | 0.0000 | 0.0587 | 0.0429 | allowed |
| 3.397 | V1 (O p 36%, Sn s 29% and Sn p 18%) | C2 (O p 42%, Sn p 21% and Pb p 18%) | 0.0000, 0.0464, 0.0664 | 0.0000 | 0.0413 | 0.0592 | allowed |
| 3.608 | V2 (O p 60% and Pb s 22%) | C1 (O p 42%, Sn p 21% and Pb p 18%) | 0.0000, 0.0001, 0.0199 | 0.0000 | 0.0001 | 0.0188 | weak |
| 3.615 | V2 (O p 60% and Pb s 22%) | C2 (O p 42%, Sn p 21% and Pb p 18%) | 0.0000, 0.0158, 0.0004 | 0.0000 | 0.0150 | 0.0004 | weak |
| 3.677 | V3 (O p 59%, Pb s 15% and Sn p 11%) | C1 (O p 42%, Sn p 21% and Pb p 18%) | 0.0156, 0.1025, 0.1139 | 0.0150 | 0.0989 | 0.1099 | allowed |
| 3.680 | V4 (O p 59%, Pb s 15% and Sn p 11%) | C1 (O p 42%, Sn p 21% and Pb p 18%) | 0.0710, 0.1198, 0.1040 | 0.0686 | 0.1157 | 0.1004 | allowed |
| 3.684 | V3 (O p 59%, Pb s 15% and Sn p 11%) | C2 (O p 42%, Sn p 21% and Pb p 18%) | 0.0739, 0.1137, 0.1005 | 0.0715 | 0.1099 | 0.0972 | allowed |
| 3.687 | V4 (O p 59%, Pb s 15% and Sn p 11%) | C2 (O p 42%, Sn p 21% and Pb p 18%) | 0.0151, 0.1018, 0.1114 | 0.0146 | 0.0985 | 0.1078 | allowed |
| 3.835 | V5 (O p 62% and Pb s 21%) | C1 (O p 42%, Sn p 21% and Pb p 18%) | 0.0699, 0.0680, 0.0030 | 0.0704 | 0.0685 | 0.0030 | allowed |
| 3.839 | V6 (O p 62% and Pb s 21%) | C1 (O p 42%, Sn p 21% and Pb p 18%) | 0.1157, 0.0033, 0.0703 | 0.1166 | 0.0034 | 0.0708 | allowed |
| 3.843 | V5 (O p 62% and Pb s 21%) | C2 (O p 42%, Sn p 21% and Pb p 18%) | 0.1163, 0.0028, 0.0697 | 0.1172 | 0.0029 | 0.0703 | allowed |
| 3.846 | V6 (O p 62% and Pb s 21%) | C2 (O p 42%, Sn p 21% and Pb p 18%) | 0.0693, 0.0694, 0.0030 | 0.0700 | 0.0701 | 0.0031 | allowed |

The lowest transition, at (0.333, 0, 0), goes from O p 47%, Sn s 16%, Sn p 15% and Pb s 13% to O p 44%, Sn p 20% and Pb p 18%. It is weak, with f = 0.041 along y. The lowest allowed one at the points listed lies 0.457 eV higher, at Γ.

#### The spectrum

These are rows of VASP's imaginary part, every 0.1 eV and then every 0.5, on the 3×4×4 mesh, from just under the gap, before any shift.

```
  frequency dependent IMAGINARY DIELECTRIC FUNCTION (independent particle, no local field effects) density-density
     E(ev)      X         Y         Z        XY        YZ        ZX
    2.700000    0.000000    0.000000    0.000000    0.000000    0.000000    0.000000
    2.800000    0.000000    0.000000    0.000000    0.000000    0.000000    0.000000
    2.900000    0.000000    0.000000    0.000000    0.000000    0.000000    0.000000
    3.000000    0.027806    0.312137    0.339445   -0.009375    0.006915    0.002808
    3.100000    0.026867    0.398139    0.384147    0.002784   -0.024056   -0.000343
    3.200000    0.043109    0.625325    0.607316   -0.002307   -0.021622    0.000531
    3.300000    0.048028    0.641576    0.613410    0.000439   -0.005785   -0.002322
    3.400000    0.055801    0.450148    0.419792   -0.000396    0.006642   -0.003746
    3.500000    0.339111    1.329675    1.375518   -0.002362   -0.023617    0.006010
    3.600000    0.662473    3.239085    3.441953    0.008139    0.101081    0.052058
    3.700000    0.683865    2.253182    2.112618    0.032473   -0.177428   -0.030314
    3.800000    0.675310    2.228445    2.294774   -0.048487   -0.002844    0.035071
    3.900000    1.465654    2.901398    2.824581    0.008750    0.023647    0.027763
    4.000000    1.637138    2.894116    2.839487    0.003589   -0.017751   -0.009125
    4.100000    1.391366    6.844256    6.993699   -0.127244    0.020911    0.040185
    4.200000    1.632176    3.963751    3.894258    0.054322   -0.050236    0.016096
    4.300000    1.948586    5.119922    5.153472   -0.052978    0.045942    0.005310
    4.400000    2.585129    4.714746    4.671259    0.028615   -0.079729    0.071587
    4.500000    2.735319    5.776213    5.926127   -0.076736   -0.055845    0.044091
    4.600000    2.531372    5.184259    5.090728    0.022158    0.020427    0.035801
    4.700000    2.845475    4.770210    4.579640   -0.023108    0.048366    0.009287
    4.800000    3.411989    3.450863    3.478157   -0.055914    0.043301   -0.023500
    4.900000    5.856392    3.725297    3.695752    0.112755   -0.095501    0.029588
    5.000000    3.545928    2.927526    2.999570   -0.023689   -0.047449    0.004113
    5.100000    3.908008    3.057135    3.017340   -0.009810    0.028510   -0.023176
    5.200000    5.370579    3.453645    3.604989   -0.045936    0.052775   -0.021097
    5.300000    5.855058    3.406140    3.440840    0.114108   -0.023387    0.030658
    5.400000    7.597487    3.426382    3.311036    0.004211   -0.008518    0.000783
    5.500000    5.038731    3.197488    3.176513    0.015254    0.046295    0.110580
    5.600000    5.175148    3.807636    3.791558   -0.017499    0.066012    0.050713
    5.700000    4.825241    4.585490    4.632647   -0.002533   -0.022552   -0.078832
    5.800000    4.730218    4.283339    4.363635    0.059824   -0.038338    0.061677
    5.900000    5.233422    4.496191    4.510649    0.015671   -0.060777   -0.097586
    6.000000    7.221070    4.560628    4.613332   -0.036741    0.031286   -0.013457
    6.100000    4.903276    4.455961    4.396726   -0.110270    0.027146    0.014186
    6.200000    3.664754    4.066514    4.027198   -0.018909    0.013653    0.031251
    6.300000    3.881162    3.866393    3.797907   -0.003488    0.045299    0.003328
    6.400000    3.482297    3.739712    3.878647    0.049763    0.002715    0.014370
    6.500000    4.058684    3.796130    3.844784   -0.020111    0.070644   -0.063769
    6.600000    4.516435    4.160767    4.179967    0.003314   -0.170700   -0.003993
    6.700000    3.717092    3.351144    3.251689   -0.027056   -0.025039   -0.003708
    6.800000    4.621945    3.312331    3.424329    0.008084    0.001413    0.052250
    6.900000    4.693949    3.290957    3.270496    0.004197    0.005919   -0.036234
    7.000000    4.204420    3.592146    3.585821   -0.031798   -0.005194    0.022114
    7.100000    4.506708    3.428021    3.401137    0.022195   -0.002593   -0.018734
    7.200000    4.355179    3.311127    3.306172    0.012693    0.027607    0.000427
    7.300000    4.994085    3.762674    3.732010    0.037027   -0.014537    0.020588
    7.400000    4.310564    3.490019    3.530069    0.007077   -0.009846   -0.010741
    7.500000    3.792655    3.517420    3.459728    0.005250    0.069614   -0.006021
    7.600000    3.085625    3.565153    3.626429   -0.029529   -0.047086   -0.007049
    7.700000    3.338103    3.513238    3.531303   -0.017692    0.025951    0.022542
    7.800000    3.251851    3.255482    3.205422    0.029547    0.002895    0.002372
    7.900000    2.736571    3.523598    3.458593    0.045074    0.017179   -0.012503
    8.000000    2.741638    3.492986    3.573588    0.006089   -0.040831    0.006575
    8.100000    2.765214    3.546359    3.561573   -0.004187    0.031955    0.008248
    8.200000    2.659250    3.544294    3.467411   -0.006106    0.021039    0.027754
    8.300000    2.412802    3.642173    3.663380    0.024670    0.051590   -0.002342
    8.400000    2.330523    3.522680    3.600844   -0.024714   -0.018069   -0.018934
    8.500000    2.203282    3.299013    3.271106   -0.010516   -0.016617    0.019075
    8.600000    2.235133    3.314842    3.340603    0.000989   -0.007228   -0.020920
    8.700000    2.014332    3.052635    3.029612   -0.003842    0.003969   -0.015481
    8.800000    2.158354    3.368523    3.393832   -0.018175   -0.026600    0.030517
    8.900000    2.058852    2.653045    2.594456   -0.003955    0.005104   -0.011525
    9.000000    2.061560    2.802292    2.769141   -0.024247    0.020019    0.005569
    9.100000    1.969235    2.535918    2.521510   -0.018706   -0.012078    0.010137
    9.200000    2.010784    2.410762    2.461640   -0.009874   -0.019351    0.005627
    9.300000    2.037858    2.500957    2.519987   -0.010085    0.007572   -0.005249
    9.400000    2.028201    2.512622    2.515107   -0.003525    0.009389    0.004042
    9.500000    2.200052    2.288427    2.354287    0.004118   -0.000205   -0.004226
    9.600000    1.930371    2.234833    2.233408   -0.005729   -0.009063    0.024566
    9.700000    1.757436    2.280850    2.194172    0.009293    0.000500   -0.011946
    9.800000    1.881696    2.151760    2.198458   -0.029333    0.029178   -0.018982
    9.900000    1.733335    2.025254    2.012594   -0.014649   -0.011409   -0.001766
   10.000000    2.077677    2.082761    2.036172    0.010186    0.009766    0.009693
   10.100000    1.653746    1.893107    1.872496   -0.001059   -0.008948    0.010964
   10.200000    1.686182    1.811476    1.813656    0.003523   -0.006742   -0.010015
   10.300000    1.812392    1.946288    1.916452   -0.004668   -0.006173   -0.011953
   10.400000    1.569765    1.919078    1.896943   -0.003374   -0.011067   -0.008598
   10.500000    1.735420    2.254602    2.278628    0.005557   -0.009597   -0.004521
   10.600000    1.530266    1.978779    1.970790    0.007137   -0.001644   -0.001002
   10.700000    1.725958    1.952242    1.979633    0.007416    0.013553    0.012106
   10.800000    1.526681    1.795160    1.799638   -0.003296   -0.000730   -0.006521
   10.900000    1.425093    1.841081    1.824398   -0.009212    0.011142    0.000526
   11.000000    1.652123    1.789434    1.794254    0.007851    0.004095    0.006118
   11.100000    1.780095    1.631789    1.637791    0.007579    0.008516   -0.006611
   11.200000    1.732733    1.517075    1.516808   -0.001783   -0.009863    0.005437
   11.300000    1.755235    1.350014    1.342575    0.002042   -0.013946   -0.003284
   11.400000    1.791908    1.315462    1.317524   -0.004006    0.005701    0.001811
   11.500000    1.967119    1.263315    1.262386   -0.002254   -0.000695   -0.001795
   11.600000    2.004269    1.338203    1.330173    0.003414   -0.012019    0.009096
   11.700000    1.744249    1.325194    1.307473   -0.000079    0.005992   -0.003192
   11.800000    1.986382    1.502282    1.493365    0.007966   -0.000536    0.017325
   11.900000    1.799170    1.416973    1.418539    0.003430    0.000764   -0.008637
   12.000000    1.659107    1.571357    1.590737    0.003093    0.001845   -0.003807
   12.100000    1.620002    1.479773    1.489474   -0.004073    0.020807    0.005016
   12.200000    1.625692    1.453337    1.426583   -0.007193    0.006447    0.005345
   12.300000    1.715223    1.486310    1.516664   -0.000162    0.001939   -0.003059
   12.400000    1.949124    1.595338    1.613206   -0.001244   -0.011084   -0.008286
   12.500000    1.813310    1.514195    1.511948    0.003411   -0.003936   -0.000089
   12.600000    1.833820    1.552265    1.553069   -0.002448    0.001977   -0.003863
   12.700000    1.684760    1.363887    1.370444    0.000210   -0.000296    0.013732
   12.800000    1.415534    1.441354    1.460765   -0.000197    0.003830    0.013347
   12.900000    1.478478    1.556344    1.545910    0.011837   -0.003912   -0.007440
   13.000000    1.384390    1.433263    1.455693   -0.002608    0.006378   -0.003263
   13.500000    1.386236    1.338440    1.343945   -0.001335    0.003023    0.006402
   14.000000    1.528632    1.393405    1.417688   -0.002730    0.004708   -0.002945
   14.500000    1.356396    1.241673    1.221391   -0.006535    0.009880    0.006406
   15.000000    1.429454    1.166712    1.180824    0.005602    0.004800   -0.004557
   15.500000    1.304887    1.192023    1.191791    0.000481   -0.001604    0.002741
   16.000000    1.014510    1.155014    1.152322    0.006294   -0.005399    0.004929
   16.500000    0.689865    1.050939    1.052089   -0.001029   -0.001812   -0.004300
   17.000000    0.768807    1.190471    1.183175    0.002976    0.006455    0.014946
   17.500000    0.667099    1.398784    1.395257    0.006718    0.009608    0.002703
   18.000000    0.653403    1.447957    1.465120    0.004084   -0.002140   -0.003474
   18.500000    0.663757    1.249169    1.261927    0.003374    0.001571    0.006334
   19.000000    0.576272    1.203233    1.191048    0.000119    0.004486    0.004927
   19.500000    0.502801    1.083294    1.056461   -0.001976    0.001153   -0.004929
   20.000000    0.533469    1.081628    1.093074   -0.002558   -0.008446   -0.000185
   20.500000    0.531272    0.952362    0.959112    0.000001    0.001199    0.002318
   21.000000    0.674853    1.007582    1.021632    0.002712   -0.000210    0.003901
   21.500000    0.770839    1.022487    1.028436    0.003243    0.000280   -0.004619
   22.000000    0.805034    0.954502    0.962242    0.003932    0.000577    0.001433
   22.500000    0.643990    0.680688    0.682190    0.000391    0.002193    0.000855
   23.000000    0.549128    0.681462    0.672212    0.001199   -0.001019   -0.005238
   23.500000    0.544294    0.540555    0.544696    0.000432    0.000107   -0.001746
   24.000000    0.505099    0.511904    0.510720   -0.000460   -0.000077   -0.001937
```

Every transition under 30 eV was moved up by the 0.503 eV that brings the gap to HSE06's, with its dipole kept, and ε₁ was found again. That takes the mean static permittivity from 4.12 to 3.90, with principal values from 3.70 to 4.01.

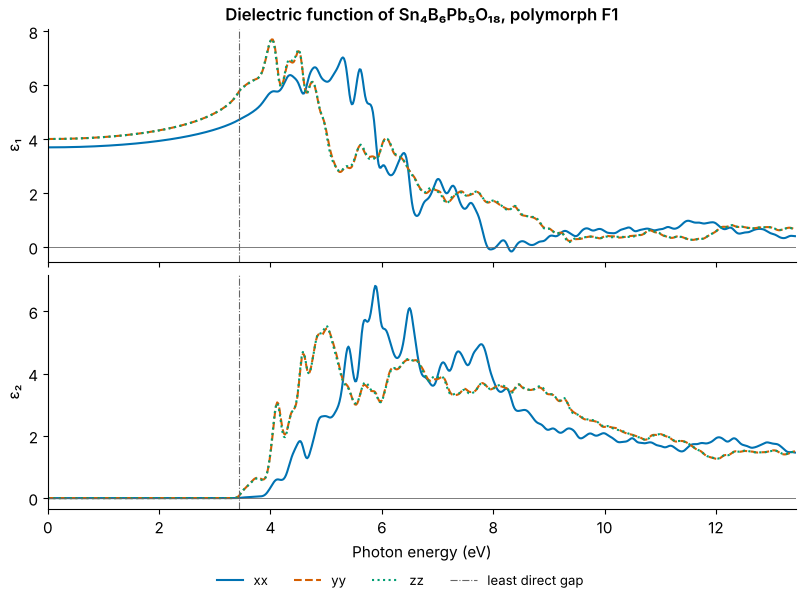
Ordering F1-3 (P1). The real (top) and imaginary (bottom) diagonal parts of the dielectric tensor from independent transitions in r²SCAN+rVV10, moved up by 0.50 eV to HSE06's gap, smoothed by 0.05 eV.

The table gives the tensor that results, in the axes above, each value as a mean over 0.02 eV. The complex index is n + ik = √ε, the absorption coefficient is α = 4πk/λ, and the reflectance face on is |(√ε − 1)/(√ε + 1)|². In the table n, k and α are those of the mean of the tensor's diagonal, and R is the mean over its three principal polarisations.

| Energy (eV) | ε₁ xx | ε₁ yy | ε₁ zz | ε₁ xy | ε₁ xz | ε₁ yz | ε₂ xx | ε₂ yy | ε₂ zz | ε₂ xy | ε₂ xz | ε₂ yz | n | k | α (1/µm) | R (%) |
| --- | --- | --- | --- | --- | --- | --- | --- | --- | --- | --- | --- | --- | --- | --- | --- | --- |
| 0.0 | 3.70 | 4.01 | 4.01 | 0.00 | 0.00 | 0.00 | 0.00 | 0.00 | 0.00 | 0.00 | 0.00 | 0.00 | 1.976 | 0.000 | 0.00 | 10.8 |
| 0.5 | 3.71 | 4.03 | 4.02 | 0.00 | 0.00 | 0.00 | 0.00 | 0.00 | 0.00 | 0.00 | 0.00 | 0.00 | 1.980 | 0.000 | 0.00 | 10.8 |
| 1.0 | 3.75 | 4.08 | 4.08 | 0.00 | 0.00 | 0.00 | 0.00 | 0.00 | 0.00 | 0.00 | 0.00 | 0.00 | 1.992 | 0.000 | 0.00 | 11.0 |
| 1.5 | 3.83 | 4.18 | 4.17 | 0.00 | 0.00 | 0.00 | 0.00 | 0.00 | 0.00 | 0.00 | 0.00 | 0.00 | 2.015 | 0.000 | 0.00 | 11.3 |
| 2.0 | 3.94 | 4.33 | 4.33 | 0.00 | 0.00 | 0.00 | 0.00 | 0.00 | 0.00 | 0.00 | 0.00 | 0.00 | 2.049 | 0.000 | 0.00 | 11.8 |
| 2.5 | 4.11 | 4.57 | 4.57 | 0.00 | 0.00 | 0.00 | 0.00 | 0.00 | 0.00 | 0.00 | 0.00 | 0.00 | 2.101 | 0.000 | 0.00 | 12.6 |
| 2.6 | 4.15 | 4.63 | 4.63 | 0.00 | 0.00 | 0.00 | 0.00 | 0.00 | 0.00 | 0.00 | 0.00 | 0.00 | 2.114 | 0.000 | 0.00 | 12.8 |
| 2.7 | 4.19 | 4.70 | 4.70 | 0.00 | 0.00 | 0.00 | 0.00 | 0.00 | 0.00 | 0.00 | 0.00 | 0.00 | 2.129 | 0.000 | 0.00 | 13.0 |
| 2.8 | 4.24 | 4.78 | 4.78 | 0.00 | 0.00 | 0.00 | 0.00 | 0.00 | 0.00 | 0.00 | 0.00 | 0.00 | 2.145 | 0.000 | 0.00 | 13.2 |
| 2.9 | 4.30 | 4.87 | 4.86 | 0.00 | 0.00 | -0.01 | 0.00 | 0.00 | 0.00 | 0.00 | 0.00 | 0.00 | 2.162 | 0.000 | 0.00 | 13.5 |
| 3.0 | 4.36 | 4.97 | 4.96 | 0.00 | 0.00 | -0.01 | 0.00 | 0.00 | 0.00 | 0.00 | 0.00 | 0.00 | 2.182 | 0.000 | 0.00 | 13.8 |
| 3.1 | 4.42 | 5.08 | 5.08 | 0.00 | 0.00 | -0.01 | 0.00 | 0.00 | 0.00 | 0.00 | 0.00 | 0.00 | 2.205 | 0.000 | 0.00 | 14.1 |
| 3.2 | 4.50 | 5.22 | 5.22 | 0.00 | 0.00 | -0.01 | 0.00 | 0.00 | 0.00 | 0.00 | 0.00 | 0.00 | 2.231 | 0.000 | 0.00 | 14.5 |
| 3.3 | 4.58 | 5.39 | 5.39 | 0.00 | 0.00 | -0.01 | 0.00 | 0.00 | 0.00 | 0.00 | 0.00 | 0.00 | 2.263 | 0.000 | 0.00 | 15.0 |
| 3.4 | 4.68 | 5.64 | 5.63 | 0.00 | 0.00 | -0.01 | 0.00 | 0.00 | 0.00 | 0.00 | 0.00 | 0.00 | 2.306 | 0.000 | 0.00 | 15.6 |
| 3.5 | 4.80 | 5.95 | 5.95 | 0.00 | 0.01 | -0.02 | 0.03 | 0.29 | 0.32 | -0.01 | 0.00 | 0.00 | 2.360 | 0.045 | 1.59 | 16.3 |
| 3.6 | 4.91 | 6.09 | 6.07 | 0.00 | 0.00 | -0.01 | 0.03 | 0.39 | 0.38 | 0.00 | 0.00 | -0.02 | 2.386 | 0.056 | 2.04 | 16.7 |
| 3.7 | 5.04 | 6.21 | 6.20 | -0.01 | 0.00 | 0.00 | 0.04 | 0.62 | 0.60 | 0.00 | 0.00 | -0.02 | 2.413 | 0.087 | 3.27 | 17.2 |
| 3.8 | 5.21 | 6.25 | 6.25 | 0.00 | 0.00 | 0.03 | 0.05 | 0.65 | 0.62 | 0.00 | 0.00 | -0.01 | 2.432 | 0.091 | 3.49 | 17.4 |
| 3.9 | 5.47 | 6.76 | 6.79 | -0.02 | 0.00 | -0.01 | 0.06 | 0.46 | 0.43 | 0.00 | 0.00 | 0.01 | 2.520 | 0.062 | 2.47 | 18.6 |
| 4.0 | 5.76 | 7.73 | 7.80 | 0.02 | 0.03 | -0.02 | 0.33 | 1.30 | 1.34 | 0.00 | 0.01 | -0.02 | 2.670 | 0.185 | 7.50 | 20.8 |
| 4.1 | 5.84 | 7.85 | 7.57 | 0.01 | 0.01 | 0.02 | 0.64 | 3.22 | 3.37 | 0.02 | 0.05 | 0.08 | 2.699 | 0.446 | 18.55 | 22.2 |
| 4.2 | 5.85 | 5.74 | 5.72 | -0.05 | 0.01 | -0.04 | 0.64 | 2.25 | 2.10 | 0.04 | -0.04 | -0.15 | 2.427 | 0.342 | 14.55 | 18.4 |
| 4.3 | 6.45 | 7.00 | 7.13 | -0.01 | -0.01 | 0.04 | 0.79 | 2.07 | 2.07 | -0.04 | 0.03 | -0.02 | 2.638 | 0.311 | 13.57 | 20.9 |
| 4.4 | 6.32 | 6.55 | 6.66 | -0.04 | -0.02 | 0.05 | 1.45 | 2.90 | 2.84 | 0.02 | 0.02 | 0.03 | 2.593 | 0.462 | 20.61 | 21.0 |
| 4.5 | 6.25 | 7.63 | 7.67 | 0.01 | -0.06 | 0.04 | 1.65 | 2.91 | 2.88 | -0.01 | -0.01 | -0.01 | 2.719 | 0.456 | 20.81 | 22.5 |
| 4.6 | 5.30 | 5.62 | 5.47 | 0.01 | 0.01 | -0.02 | 1.40 | 5.94 | 6.06 | -0.10 | 0.05 | 0.03 | 2.502 | 0.893 | 41.64 | 23.7 |
| 4.7 | 6.64 | 6.32 | 6.28 | 0.01 | -0.04 | -0.02 | 1.53 | 3.84 | 3.79 | 0.04 | 0.02 | -0.05 | 2.599 | 0.587 | 27.95 | 22.1 |
| 4.8 | 6.81 | 6.13 | 6.16 | 0.03 | -0.02 | 0.02 | 1.95 | 4.95 | 4.98 | -0.05 | 0.00 | 0.03 | 2.633 | 0.752 | 36.60 | 23.9 |
| 4.9 | 6.17 | 4.72 | 4.74 | 0.06 | 0.03 | 0.04 | 2.61 | 4.80 | 4.77 | 0.03 | 0.05 | -0.07 | 2.430 | 0.835 | 41.45 | 22.5 |
| 5.0 | 6.07 | 4.34 | 4.24 | -0.01 | 0.07 | -0.03 | 2.75 | 5.89 | 6.06 | -0.08 | 0.02 | -0.06 | 2.429 | 1.009 | 51.12 | 24.7 |
| 5.1 | 6.25 | 3.27 | 3.16 | 0.02 | -0.04 | 0.12 | 2.52 | 5.19 | 5.08 | 0.02 | 0.04 | 0.00 | 2.262 | 0.943 | 48.73 | 23.0 |
| 5.2 | 6.51 | 2.84 | 2.92 | -0.01 | -0.03 | 0.03 | 2.86 | 4.70 | 4.54 | -0.03 | 0.00 | 0.05 | 2.218 | 0.909 | 47.93 | 22.2 |
| 5.3 | 7.30 | 2.85 | 2.87 | 0.04 | 0.01 | -0.04 | 3.48 | 3.55 | 3.56 | -0.05 | -0.02 | 0.04 | 2.229 | 0.792 | 42.54 | 20.2 |
| 5.4 | 6.21 | 3.00 | 3.02 | 0.10 | -0.05 | -0.14 | 5.76 | 3.73 | 3.71 | 0.10 | 0.04 | -0.09 | 2.245 | 0.980 | 53.66 | 21.7 |
| 5.5 | 5.31 | 3.14 | 3.23 | -0.05 | -0.03 | 0.12 | 3.56 | 2.94 | 3.01 | -0.02 | 0.00 | -0.05 | 2.111 | 0.751 | 41.86 | 17.6 |
| 5.6 | 7.05 | 3.98 | 3.95 | -0.01 | -0.02 | 0.08 | 3.95 | 3.09 | 3.05 | -0.01 | -0.01 | 0.03 | 2.347 | 0.717 | 40.69 | 19.7 |
| 5.7 | 4.76 | 3.35 | 3.45 | 0.07 | -0.01 | 0.03 | 5.55 | 3.55 | 3.70 | -0.03 | -0.03 | 0.08 | 2.191 | 0.974 | 56.26 | 21.0 |
| 5.8 | 5.13 | 3.22 | 3.03 | 0.06 | 0.00 | -0.03 | 5.86 | 3.41 | 3.45 | 0.11 | 0.03 | -0.02 | 2.177 | 0.974 | 57.24 | 20.7 |
| 5.9 | 3.06 | 2.90 | 2.91 | -0.11 | 0.05 | -0.02 | 8.52 | 3.76 | 3.72 | -0.02 | -0.12 | 0.01 | 2.128 | 1.252 | 74.90 | 24.0 |
| 6.0 | 3.17 | 3.90 | 3.87 | -0.03 | 0.02 | 0.05 | 5.04 | 3.11 | 3.08 | -0.01 | 0.06 | 0.02 | 2.106 | 0.889 | 54.05 | 19.5 |
| 6.1 | 2.58 | 4.17 | 4.16 | -0.04 | -0.02 | 0.01 | 5.23 | 3.78 | 3.76 | -0.02 | 0.05 | 0.06 | 2.149 | 0.991 | 61.27 | 21.6 |
| 6.2 | 2.51 | 3.37 | 3.48 | 0.03 | -0.02 | -0.03 | 4.76 | 4.49 | 4.52 | -0.01 | -0.06 | 0.01 | 2.082 | 1.102 | 69.25 | 22.4 |
| 6.3 | 3.15 | 3.39 | 3.36 | 0.00 | -0.03 | -0.05 | 4.54 | 4.18 | 4.24 | 0.03 | 0.03 | -0.02 | 2.090 | 1.033 | 65.97 | 21.3 |
| 6.4 | 3.57 | 3.20 | 3.18 | -0.04 | 0.01 | 0.03 | 5.06 | 4.42 | 4.46 | 0.02 | -0.10 | -0.05 | 2.125 | 1.093 | 70.93 | 22.4 |
| 6.5 | 2.15 | 2.79 | 2.76 | -0.04 | 0.08 | 0.05 | 7.24 | 4.51 | 4.57 | -0.03 | -0.01 | 0.04 | 2.071 | 1.313 | 86.50 | 25.5 |
| 6.6 | 1.24 | 2.68 | 2.66 | 0.03 | 0.04 | -0.08 | 4.92 | 4.44 | 4.39 | -0.07 | 0.04 | 0.03 | 1.907 | 1.202 | 80.37 | 23.2 |
| 6.7 | 1.19 | 2.06 | 2.03 | -0.02 | -0.01 | 0.01 | 3.77 | 4.12 | 4.08 | -0.03 | 0.03 | 0.02 | 1.750 | 1.140 | 77.40 | 21.2 |
| 6.8 | 1.64 | 1.83 | 1.89 | 0.09 | -0.05 | -0.05 | 3.87 | 3.83 | 3.75 | -0.01 | 0.01 | 0.05 | 1.732 | 1.102 | 75.94 | 20.2 |
| 6.9 | 2.05 | 2.35 | 2.47 | -0.01 | 0.01 | 0.03 | 3.49 | 3.71 | 3.83 | 0.04 | 0.00 | 0.00 | 1.820 | 1.010 | 70.62 | 18.9 |
| 7.0 | 2.89 | 2.14 | 2.09 | -0.01 | 0.00 | -0.03 | 3.93 | 3.81 | 3.83 | -0.01 | -0.06 | 0.07 | 1.857 | 1.038 | 73.63 | 19.7 |
| 7.1 | 2.20 | 1.96 | 1.85 | 0.00 | 0.00 | -0.13 | 4.54 | 4.11 | 4.15 | -0.01 | 0.01 | -0.13 | 1.832 | 1.164 | 83.75 | 21.8 |
| 7.2 | 1.90 | 1.60 | 1.62 | 0.00 | 0.00 | 0.00 | 3.82 | 3.40 | 3.30 | -0.02 | 0.00 | -0.02 | 1.674 | 1.047 | 76.44 | 18.8 |
| 7.3 | 2.40 | 1.93 | 2.00 | 0.01 | 0.00 | 0.03 | 4.60 | 3.33 | 3.42 | 0.02 | 0.03 | -0.01 | 1.795 | 1.054 | 77.99 | 19.4 |
| 7.4 | 1.54 | 2.03 | 2.00 | 0.01 | -0.03 | 0.00 | 4.74 | 3.31 | 3.28 | 0.00 | -0.03 | 0.01 | 1.741 | 1.085 | 81.38 | 19.8 |
| 7.5 | 1.32 | 1.85 | 1.83 | -0.01 | 0.03 | 0.02 | 4.29 | 3.63 | 3.62 | -0.03 | 0.02 | 0.00 | 1.712 | 1.124 | 85.42 | 20.6 |
| 7.6 | 2.02 | 2.11 | 2.18 | -0.02 | -0.01 | -0.04 | 4.41 | 3.40 | 3.35 | 0.01 | 0.00 | 0.01 | 1.786 | 1.042 | 80.25 | 19.2 |
| 7.7 | 1.24 | 2.19 | 2.21 | 0.01 | -0.02 | -0.01 | 4.57 | 3.32 | 3.32 | 0.02 | -0.01 | 0.02 | 1.741 | 1.073 | 83.72 | 19.8 |
| 7.8 | 0.74 | 1.81 | 1.84 | 0.03 | 0.02 | 0.00 | 5.06 | 3.75 | 3.72 | 0.01 | 0.03 | -0.02 | 1.716 | 1.217 | 96.22 | 22.6 |
| 7.9 | -0.31 | 1.48 | 1.55 | 0.00 | -0.01 | 0.04 | 4.46 | 3.57 | 3.59 | 0.00 | 0.01 | -0.02 | 1.562 | 1.239 | 99.24 | 23.4 |
| 8.0 | -0.11 | 1.81 | 1.82 | -0.01 | 0.02 | 0.03 | 3.84 | 3.52 | 3.46 | 0.00 | -0.01 | 0.06 | 1.576 | 1.144 | 92.79 | 21.6 |
| 8.1 | 0.06 | 1.56 | 1.62 | -0.02 | 0.00 | -0.03 | 3.21 | 3.57 | 3.64 | -0.03 | 0.00 | -0.04 | 1.536 | 1.131 | 92.86 | 21.2 |
| 8.2 | 0.38 | 1.47 | 1.43 | 0.01 | -0.01 | 0.01 | 3.34 | 3.49 | 3.54 | -0.02 | 0.03 | 0.02 | 1.536 | 1.125 | 93.51 | 20.6 |
| 8.3 | -0.32 | 1.30 | 1.26 | 0.04 | 0.01 | 0.00 | 3.33 | 3.31 | 3.26 | 0.03 | 0.00 | 0.00 | 1.436 | 1.148 | 96.56 | 21.7 |
| 8.4 | 0.08 | 1.67 | 1.72 | 0.01 | -0.01 | -0.04 | 2.74 | 3.52 | 3.46 | 0.04 | 0.00 | 0.01 | 1.516 | 1.068 | 90.96 | 19.9 |
| 8.5 | 0.23 | 1.07 | 1.13 | 0.00 | 0.01 | 0.00 | 2.78 | 3.55 | 3.62 | 0.01 | 0.00 | -0.04 | 1.453 | 1.141 | 98.30 | 21.0 |
| 8.6 | 0.17 | 1.15 | 1.16 | -0.03 | 0.03 | 0.00 | 2.80 | 3.56 | 3.57 | 0.01 | 0.01 | 0.03 | 1.456 | 1.137 | 99.14 | 21.0 |
| 8.7 | 0.12 | 1.19 | 1.20 | -0.01 | 0.00 | 0.00 | 2.68 | 3.58 | 3.54 | 0.00 | 0.03 | 0.02 | 1.450 | 1.126 | 99.30 | 20.8 |
| 8.8 | 0.17 | 0.99 | 1.04 | -0.03 | -0.03 | 0.01 | 2.40 | 3.61 | 3.63 | 0.02 | 0.01 | 0.04 | 1.420 | 1.132 | 100.93 | 20.8 |
| 8.9 | 0.14 | 0.68 | 0.63 | -0.01 | -0.01 | 0.01 | 2.35 | 3.54 | 3.64 | -0.03 | -0.02 | -0.02 | 1.360 | 1.168 | 105.36 | 21.8 |
| 9.0 | 0.43 | 0.76 | 0.79 | 0.00 | 0.00 | -0.02 | 2.16 | 3.28 | 3.26 | 0.00 | 0.01 | -0.01 | 1.348 | 1.076 | 98.16 | 19.2 |
| 9.1 | 0.36 | 0.46 | 0.47 | 0.00 | -0.01 | 0.00 | 2.26 | 3.37 | 3.39 | 0.01 | -0.02 | -0.03 | 1.316 | 1.143 | 105.39 | 21.0 |
| 9.2 | 0.47 | 0.51 | 0.53 | 0.00 | 0.02 | -0.01 | 2.01 | 3.03 | 3.02 | 0.00 | -0.01 | 0.01 | 1.272 | 1.056 | 98.45 | 18.8 |
| 9.3 | 0.68 | 0.31 | 0.22 | -0.01 | 0.00 | -0.02 | 2.21 | 3.40 | 3.49 | -0.01 | 0.01 | -0.03 | 1.315 | 1.152 | 108.63 | 21.0 |
| 9.4 | 0.42 | 0.22 | 0.20 | -0.01 | -0.01 | 0.03 | 2.15 | 2.71 | 2.64 | 0.00 | -0.01 | 0.00 | 1.182 | 1.057 | 100.70 | 19.5 |
| 9.5 | 0.26 | 0.28 | 0.34 | 0.02 | 0.01 | 0.00 | 2.03 | 2.73 | 2.71 | -0.01 | 0.01 | 0.01 | 1.184 | 1.052 | 101.31 | 19.4 |
| 9.6 | 0.69 | 0.27 | 0.29 | -0.01 | 0.00 | -0.02 | 1.95 | 2.56 | 2.55 | -0.01 | 0.01 | -0.01 | 1.185 | 0.993 | 96.61 | 17.7 |
| 9.7 | 0.76 | 0.31 | 0.32 | 0.00 | -0.01 | 0.02 | 2.05 | 2.48 | 2.51 | -0.01 | 0.00 | -0.02 | 1.195 | 0.981 | 96.49 | 17.3 |
| 9.8 | 0.52 | 0.30 | 0.30 | 0.00 | 0.00 | 0.02 | 2.04 | 2.52 | 2.54 | 0.00 | 0.00 | 0.00 | 1.177 | 1.005 | 99.87 | 18.1 |
| 9.9 | 0.71 | 0.25 | 0.27 | 0.01 | 0.01 | 0.01 | 2.02 | 2.51 | 2.49 | 0.00 | 0.00 | 0.00 | 1.181 | 0.992 | 99.50 | 17.7 |
| 10.0 | 0.53 | 0.48 | 0.45 | 0.00 | 0.00 | 0.02 | 2.19 | 2.27 | 2.31 | 0.01 | -0.01 | 0.00 | 1.181 | 0.955 | 96.78 | 16.7 |
| 10.1 | 0.52 | 0.34 | 0.30 | 0.01 | 0.00 | 0.00 | 1.97 | 2.27 | 2.27 | 0.00 | 0.02 | -0.01 | 1.138 | 0.953 | 97.55 | 16.9 |
| 10.2 | 0.43 | 0.38 | 0.36 | -0.02 | 0.00 | -0.01 | 1.81 | 2.28 | 2.20 | 0.01 | -0.01 | 0.00 | 1.124 | 0.933 | 96.41 | 16.4 |
| 10.3 | 0.69 | 0.35 | 0.39 | -0.01 | -0.01 | -0.01 | 1.85 | 2.15 | 2.18 | -0.02 | -0.01 | 0.02 | 1.138 | 0.905 | 94.48 | 15.6 |
| 10.4 | 0.69 | 0.34 | 0.32 | -0.01 | 0.01 | 0.00 | 1.76 | 2.07 | 2.07 | -0.01 | 0.00 | -0.01 | 1.112 | 0.885 | 93.30 | 15.2 |
| 10.5 | 0.66 | 0.38 | 0.33 | 0.01 | 0.00 | 0.01 | 2.09 | 2.11 | 2.08 | 0.00 | 0.01 | 0.01 | 1.139 | 0.918 | 97.73 | 16.0 |
| 10.6 | 0.67 | 0.44 | 0.47 | 0.01 | 0.00 | -0.02 | 1.68 | 1.93 | 1.91 | 0.00 | 0.01 | -0.01 | 1.104 | 0.833 | 89.51 | 13.8 |
| 10.7 | 0.61 | 0.42 | 0.42 | -0.01 | -0.01 | 0.00 | 1.72 | 1.84 | 1.84 | 0.00 | -0.01 | -0.01 | 1.083 | 0.831 | 90.14 | 13.9 |
| 10.8 | 0.68 | 0.70 | 0.68 | 0.00 | 0.01 | 0.01 | 1.83 | 1.93 | 1.90 | 0.00 | -0.01 | -0.01 | 1.161 | 0.813 | 89.03 | 12.9 |
| 10.9 | 0.52 | 0.50 | 0.53 | 0.02 | 0.01 | 0.00 | 1.65 | 1.96 | 1.95 | 0.00 | 0.00 | 0.00 | 1.105 | 0.839 | 92.66 | 13.9 |
| 11.0 | 0.69 | 0.55 | 0.56 | -0.01 | 0.00 | -0.01 | 1.73 | 2.23 | 2.25 | 0.01 | 0.00 | 0.00 | 1.174 | 0.882 | 98.35 | 14.6 |
| 11.1 | 0.78 | 0.51 | 0.50 | 0.00 | 0.00 | 0.01 | 1.55 | 1.96 | 1.97 | 0.00 | 0.00 | 0.00 | 1.123 | 0.814 | 91.54 | 13.1 |
| 11.2 | 0.68 | 0.31 | 0.33 | -0.01 | 0.00 | 0.01 | 1.74 | 1.95 | 1.97 | 0.01 | 0.00 | 0.01 | 1.090 | 0.865 | 98.19 | 14.9 |
| 11.3 | 0.69 | 0.45 | 0.43 | 0.00 | 0.00 | -0.02 | 1.54 | 1.80 | 1.81 | 0.00 | 0.00 | 0.00 | 1.075 | 0.797 | 91.28 | 13.0 |
| 11.4 | 0.85 | 0.37 | 0.35 | 0.01 | 0.01 | 0.01 | 1.43 | 1.85 | 1.84 | 0.00 | 0.00 | 0.01 | 1.075 | 0.794 | 91.78 | 13.1 |
| 11.5 | 1.02 | 0.30 | 0.30 | 0.00 | -0.01 | 0.01 | 1.64 | 1.78 | 1.79 | 0.01 | 0.01 | 0.01 | 1.086 | 0.800 | 93.23 | 13.5 |
| 11.6 | 0.91 | 0.25 | 0.26 | 0.00 | -0.01 | -0.01 | 1.77 | 1.63 | 1.64 | 0.01 | -0.01 | 0.01 | 1.053 | 0.798 | 93.79 | 13.7 |
| 11.7 | 0.98 | 0.38 | 0.37 | -0.01 | 0.00 | -0.02 | 1.72 | 1.51 | 1.51 | 0.00 | 0.00 | -0.01 | 1.063 | 0.744 | 88.22 | 12.1 |
| 11.8 | 0.83 | 0.28 | 0.30 | 0.00 | 0.00 | 0.00 | 1.73 | 1.35 | 1.34 | 0.00 | 0.00 | -0.01 | 1.005 | 0.734 | 87.82 | 12.4 |
| 11.9 | 0.89 | 0.46 | 0.46 | 0.00 | 0.00 | 0.01 | 1.79 | 1.33 | 1.33 | -0.01 | 0.00 | 0.01 | 1.050 | 0.706 | 85.16 | 11.0 |
| 12.0 | 0.92 | 0.55 | 0.55 | 0.00 | 0.00 | 0.00 | 1.96 | 1.27 | 1.27 | 0.00 | 0.00 | 0.00 | 1.077 | 0.697 | 84.80 | 10.4 |
| 12.1 | 0.74 | 0.81 | 0.81 | -0.01 | 0.01 | -0.01 | 1.95 | 1.31 | 1.31 | 0.00 | 0.00 | -0.01 | 1.117 | 0.681 | 83.49 | 9.6 |
| 12.2 | 0.65 | 0.67 | 0.66 | 0.00 | 0.00 | 0.00 | 1.73 | 1.35 | 1.33 | 0.00 | 0.00 | 0.01 | 1.067 | 0.690 | 85.36 | 10.1 |
| 12.3 | 0.72 | 0.86 | 0.86 | 0.00 | 0.00 | 0.00 | 1.96 | 1.47 | 1.47 | 0.00 | 0.02 | 0.00 | 1.149 | 0.710 | 88.56 | 10.3 |
| 12.4 | 0.44 | 0.70 | 0.70 | -0.01 | 0.00 | 0.00 | 1.78 | 1.42 | 1.42 | 0.00 | -0.01 | 0.00 | 1.066 | 0.723 | 90.91 | 11.0 |
| 12.5 | 0.54 | 0.76 | 0.76 | -0.01 | 0.00 | 0.00 | 1.68 | 1.56 | 1.57 | 0.00 | 0.00 | 0.00 | 1.103 | 0.727 | 92.17 | 10.9 |
| 12.6 | 0.47 | 0.70 | 0.70 | 0.01 | 0.00 | 0.00 | 1.65 | 1.51 | 1.51 | 0.00 | 0.00 | 0.02 | 1.073 | 0.725 | 92.61 | 11.1 |
| 12.7 | 0.62 | 0.64 | 0.65 | 0.01 | -0.01 | 0.00 | 1.64 | 1.48 | 1.45 | -0.01 | 0.01 | 0.00 | 1.070 | 0.713 | 91.75 | 10.7 |
| 12.8 | 0.67 | 0.72 | 0.70 | 0.00 | 0.00 | -0.01 | 1.72 | 1.51 | 1.54 | 0.00 | 0.00 | 0.00 | 1.104 | 0.721 | 93.51 | 10.7 |
| 12.9 | 0.65 | 0.76 | 0.77 | -0.01 | 0.00 | 0.00 | 1.90 | 1.54 | 1.54 | 0.00 | -0.01 | -0.02 | 1.126 | 0.736 | 96.26 | 11.0 |
| 13.0 | 0.46 | 0.72 | 0.72 | 0.00 | -0.01 | 0.00 | 1.84 | 1.54 | 1.54 | 0.00 | 0.00 | -0.01 | 1.094 | 0.750 | 98.78 | 11.6 |
| 13.1 | 0.46 | 0.61 | 0.64 | -0.01 | 0.01 | 0.00 | 1.81 | 1.54 | 1.54 | 0.00 | -0.01 | 0.00 | 1.072 | 0.761 | 101.10 | 12.0 |
| 13.2 | 0.39 | 0.67 | 0.66 | 0.02 | 0.01 | 0.00 | 1.64 | 1.37 | 1.38 | 0.00 | 0.01 | 0.00 | 1.034 | 0.707 | 94.54 | 10.8 |
| 13.3 | 0.43 | 0.72 | 0.72 | 0.00 | 0.00 | 0.00 | 1.42 | 1.44 | 1.45 | 0.00 | 0.01 | 0.00 | 1.046 | 0.687 | 92.63 | 10.3 |
| 13.4 | 0.39 | 0.66 | 0.65 | 0.00 | 0.00 | 0.01 | 1.47 | 1.55 | 1.54 | 0.01 | -0.01 | 0.00 | 1.045 | 0.727 | 98.72 | 11.4 |
| 13.5 | 0.42 | 0.61 | 0.59 | 0.00 | 0.00 | 0.00 | 1.38 | 1.43 | 1.46 | 0.00 | 0.00 | 0.01 | 1.015 | 0.701 | 95.89 | 10.9 |
| 14.0 | 0.71 | 0.81 | 0.81 | -0.01 | 0.01 | 0.00 | 1.40 | 1.35 | 1.35 | 0.00 | 0.00 | 0.00 | 1.084 | 0.631 | 89.49 | 8.6 |
| 14.5 | 0.74 | 0.76 | 0.77 | 0.00 | 0.01 | 0.00 | 1.51 | 1.37 | 1.38 | 0.00 | 0.00 | 0.00 | 1.088 | 0.653 | 95.98 | 9.1 |
| 15.0 | 0.31 | 0.67 | 0.66 | -0.01 | 0.00 | 0.00 | 1.37 | 1.25 | 1.23 | -0.01 | 0.01 | 0.01 | 0.985 | 0.650 | 98.90 | 9.9 |
| 15.5 | 0.30 | 0.58 | 0.57 | 0.01 | 0.00 | 0.00 | 1.45 | 1.19 | 1.20 | 0.00 | 0.00 | 0.00 | 0.961 | 0.667 | 104.72 | 10.4 |
| 16.0 | 0.19 | 0.70 | 0.70 | 0.00 | 0.00 | 0.00 | 1.31 | 1.22 | 1.22 | 0.00 | 0.00 | 0.00 | 0.970 | 0.644 | 104.42 | 10.1 |
| 16.5 | -0.01 | 0.67 | 0.67 | 0.00 | 0.00 | 0.00 | 1.01 | 1.14 | 1.14 | 0.00 | 0.00 | -0.01 | 0.902 | 0.608 | 101.76 | 10.8 |
| 17.0 | 0.23 | 0.77 | 0.78 | 0.00 | 0.00 | 0.00 | 0.70 | 1.05 | 1.05 | 0.00 | 0.00 | 0.00 | 0.921 | 0.506 | 87.24 | 7.8 |
| 17.5 | 0.25 | 0.88 | 0.88 | 0.00 | 0.00 | 0.00 | 0.77 | 1.19 | 1.18 | 0.00 | 0.01 | 0.00 | 0.978 | 0.536 | 95.03 | 8.0 |
| 18.0 | 0.35 | 0.74 | 0.74 | 0.00 | 0.01 | 0.00 | 0.67 | 1.42 | 1.41 | 0.00 | 0.00 | 0.01 | 0.982 | 0.594 | 108.34 | 8.8 |
| 18.5 | 0.46 | 0.60 | 0.59 | 0.00 | 0.00 | 0.00 | 0.66 | 1.44 | 1.45 | 0.00 | 0.00 | 0.00 | 0.964 | 0.614 | 115.16 | 9.1 |
| 19.0 | 0.45 | 0.43 | 0.45 | 0.00 | 0.01 | 0.00 | 0.67 | 1.26 | 1.28 | 0.00 | 0.00 | 0.00 | 0.897 | 0.598 | 115.06 | 9.3 |
| 19.5 | 0.44 | 0.41 | 0.41 | 0.00 | 0.00 | 0.01 | 0.58 | 1.21 | 1.20 | 0.00 | 0.00 | 0.00 | 0.865 | 0.575 | 113.55 | 9.2 |
| 20.0 | 0.50 | 0.30 | 0.31 | 0.00 | 0.00 | 0.00 | 0.50 | 1.08 | 1.07 | 0.00 | 0.00 | 0.00 | 0.815 | 0.543 | 109.99 | 9.1 |
| 20.5 | 0.63 | 0.36 | 0.37 | 0.00 | 0.00 | 0.00 | 0.53 | 1.06 | 1.07 | 0.00 | 0.00 | -0.01 | 0.850 | 0.520 | 108.15 | 8.0 |
| 21.0 | 0.67 | 0.29 | 0.29 | 0.00 | 0.00 | 0.00 | 0.54 | 0.96 | 0.96 | 0.00 | 0.00 | 0.00 | 0.817 | 0.500 | 106.37 | 8.3 |
| 21.5 | 0.73 | 0.43 | 0.44 | 0.00 | 0.00 | 0.00 | 0.67 | 1.02 | 1.03 | 0.00 | 0.01 | 0.00 | 0.891 | 0.510 | 111.06 | 7.3 |
| 22.0 | 0.59 | 0.24 | 0.23 | 0.00 | 0.00 | 0.00 | 0.77 | 1.03 | 1.03 | 0.00 | 0.00 | 0.00 | 0.826 | 0.572 | 127.44 | 10.0 |
| 22.5 | 0.45 | 0.05 | 0.05 | 0.00 | 0.00 | 0.00 | 0.81 | 0.96 | 0.96 | 0.00 | 0.00 | 0.00 | 0.745 | 0.612 | 139.50 | 13.2 |
| 23.0 | 0.53 | 0.13 | 0.12 | 0.00 | 0.00 | -0.01 | 0.65 | 0.69 | 0.69 | 0.00 | 0.00 | 0.00 | 0.703 | 0.482 | 112.37 | 11.0 |
| 23.5 | 0.46 | 0.21 | 0.20 | 0.00 | 0.00 | 0.00 | 0.55 | 0.67 | 0.67 | 0.00 | 0.00 | 0.00 | 0.702 | 0.449 | 106.87 | 9.6 |
| 24.0 | 0.44 | 0.20 | 0.20 | 0.00 | 0.00 | 0.00 | 0.54 | 0.54 | 0.55 | 0.00 | 0.00 | 0.00 | 0.667 | 0.407 | 99.01 | 9.8 |
| 24.5 | 0.41 | 0.26 | 0.26 | 0.00 | 0.00 | 0.00 | 0.51 | 0.51 | 0.51 | 0.00 | 0.00 | 0.00 | 0.674 | 0.379 | 94.12 | 8.7 |
| 25.0 | 0.46 | 0.30 | 0.30 | 0.00 | 0.00 | 0.00 | 0.47 | 0.46 | 0.46 | 0.00 | 0.00 | -0.01 | 0.683 | 0.339 | 85.94 | 7.5 |

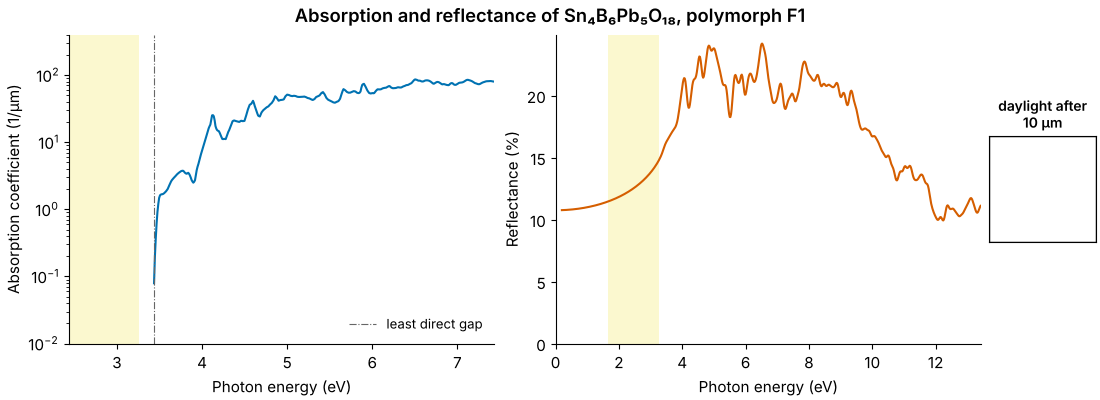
Ordering F1-3 (P1). The absorption coefficient of the mean permittivity (left), and the reflectance face on as a mean over polarisations, smoothed by 0.05 eV (middle), moved up by 0.50 eV to HSE06's gap. Yellow marks the visible range. The square is the colour of daylight after 10 µm of the crystal, with no loss to reflection.

Daylight that has passed 10 µm of the crystal has the CIELAB coordinates L* 100, a* 0, b* 0, which is colourless. With no shift it has L* 100, a* -2, b* 4, which is colourless. Daylight and the eye are the CIE's standards, D65 and the observer of 1931. Excitons, which are left out, absorb below the gap, and so could colour it.

These are the most prominent peaks of the mean ε₂ between bands below 13 eV, after smoothing by 0.1 eV. The shares are those of the transitions within 0.25 eV of each, by the shells on which they start and end.

| Energy (eV) | ε₂ | Largest shares |
| --- | --- | --- |
| 4.98 | 4.39 | O p → Pb p 18%, O p → Sn p 15% and O p → O p 13% |
| 6.50 | 4.77 | O p → Pb p 24%, O p → O p 16% and O p → Sn p 13% |

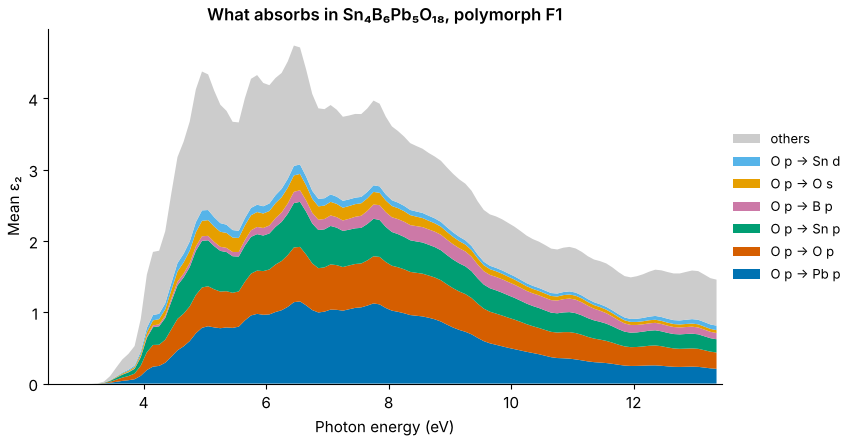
Ordering F1-3 (P1). The mean ε₂, moved up by 0.50 eV to HSE06's gap, smoothed by 0.1 eV and split by the shells on which its transitions start and end. The shares are those at the coarser mesh's points, by the states' weights in the atoms' spheres.

#### Energy loss and films

A fast electron loses energy in proportion to −Im(1/ε), which peaks at a plasmon, where ε₁ passes through zero. A peak at which ε₁ stays far from zero comes from transitions between bands, and the main plasmon can lie above the range shown. Local fields, which are left out, move such peaks, and transitions above 30 eV count here only by their static part. The curve is highest near the end of its range, and isn't reliable there, since local fields can damp such a rise strongly and the calculated bands are running out.

A free-standing film of thickness d passes the share |(1 − r²) e^(iδ) / (1 − r² e^(2iδ))|² of the light, with r = (√ε − 1)/(√ε + 1) and δ = 2π √ε d/λ. The table gives it in %, for the mean permittivity.

| Wavelength (nm) | 50 nm | 200 nm | 1000 nm |
| --- | --- | --- | --- |
| 193 | 2.1 | 0.0 | 0.0 |
| 248 | 5.5 | 0.0 | 0.0 |
| 355 | 55.7 | 46.4 | 17.1 |
| 405 | 57.3 | 83.8 | 85.7 |
| 486 | 61.1 | 73.2 | 67.1 |
| 589 | 67.1 | 64.3 | 99.9 |
| 656 | 70.8 | 77.6 | 80.4 |
| 1064 | 85.2 | 78.2 | 78.8 |
| 1550 | 92.2 | 64.6 | 65.4 |
| 2500 | 96.8 | 72.3 | 66.4 |

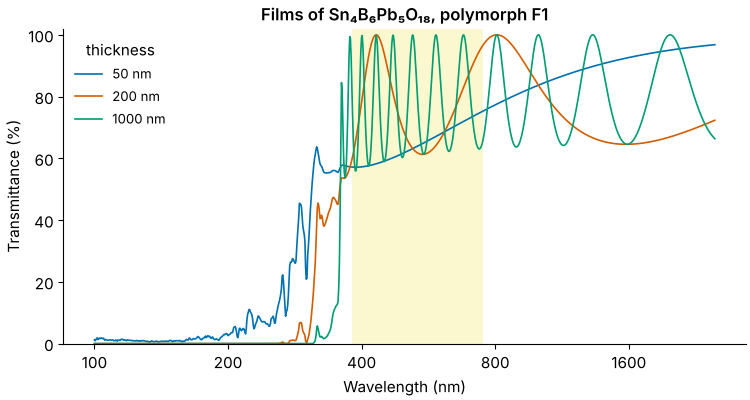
Ordering F1-3 (P1). The transmittance of free-standing films of fine grains, with their interference fringes, moved up by 0.50 eV to HSE06's gap. Yellow marks the visible range.

#### Refractive index

Under the gap the principal indices are the roots of the tensor's eigenvalues, and the birefringence is the greatest less the least. The lattice's part, which lowers the index in the infrared, is left out.

| Wavelength (nm) | Least | Middle | Greatest | Mean | Birefringence |
| --- | --- | --- | --- | --- | --- |
| 405 | 2.097 | 2.242 | 2.245 | 2.195 | 0.148 |
| 486 | 2.031 | 2.143 | 2.145 | 2.107 | 0.114 |
| 589 | 1.992 | 2.090 | 2.091 | 2.057 | 0.099 |
| 656 | 1.977 | 2.070 | 2.071 | 2.040 | 0.094 |
| 1064 | 1.942 | 2.026 | 2.027 | 1.998 | 0.084 |
| 1550 | 1.932 | 2.013 | 2.014 | 1.986 | 0.082 |
| 2500 | 1.926 | 2.006 | 2.007 | 1.980 | 0.080 |
| 5000 | 1.924 | 2.002 | 2.004 | 1.977 | 0.080 |

The Abbe number is (n₅₈₉ − 1)/(n₄₈₆ − n₆₅₆) = 1.0575/0.06703 = 16. Infrared phonons and excitons, which are missing, would both lower it.

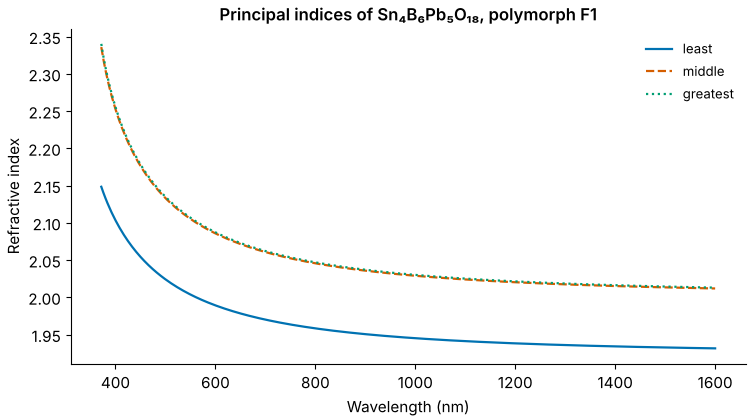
Ordering F1-3 (P1). The three principal refractive indices where the crystal doesn't absorb by direct transitions, moved up by 0.50 eV to HSE06's gap. The lattice's part is left out.

Up to 2.58 eV the mean permittivity fits Sellmeier's form n² = 2.2159 + 1.6890 λ²/(λ² − 0.05683), with λ in µm, and misses by 2.5e-04 as a root mean square. From it come the group index, n − λ dn/dλ, and the dispersion of the group velocity, λ³/(2πc²) d²n/dλ². The lattice's part, which turns the dispersion negative in the infrared, is left out.

| Wavelength (nm) | Index | Group index | Dispersion (fs²/mm) |
| --- | --- | --- | --- |
| 486 | 2.107 | 2.442 | 1183 |
| 589 | 2.058 | 2.250 | 740 |
| 656 | 2.040 | 2.185 | 596 |
| 1064 | 1.999 | 2.046 | 282 |
| 1550 | 1.986 | 2.007 | 179 |
| 2500 | 1.980 | 1.988 | 106 |

#### As a solar absorber

A film of thickness d with a mirror behind it absorbs the share 1 − exp(−2αd) of each energy in the standard spectrum AM1.5G (ASTM G173, 1000 W/m²), which gives its short-circuit current J. Its dark current is taken as the emission of a perfect absorber with its gap of 3.3875 eV, without spin–orbit coupling, at 300 K: J₀ = 2πq (kT)³ (x² + 2x + 2) exp(−x)/(h³c²) = 5.90e-51 mA/cm², with q the electron's charge and x the gap over kT. So a weak edge lowers the current, and isn't allowed to raise the open-circuit voltage, V = kT ln(J/J₀ + 1)/q. The efficiency is the greatest power on the diode's curve, J × V × the fill factor, over the sunlight's. All the sunlight above the gap would give 0.6 mA/cm² and 1.8%, which is Shockley and Queisser's limit. Defects, reflection and transport are left out.

| Thickness (nm) | J (mA/cm²) | Share of the light above the gap (%) | V (V) | Fill factor | Efficiency (%) |
| --- | --- | --- | --- | --- | --- |
| 50 | 0.11 | 18 | 2.933 | 0.950 | 0.3 |
| 100 | 0.20 | 31 | 2.948 | 0.950 | 0.5 |
| 200 | 0.31 | 49 | 2.959 | 0.950 | 0.9 |
| 500 | 0.44 | 71 | 2.969 | 0.950 | 1.3 |
| 1000 | 0.50 | 79 | 2.972 | 0.950 | 1.4 |
| 2000 | 0.52 | 83 | 2.973 | 0.950 | 1.5 |
| 5000 | 0.53 | 84 | 2.974 | 0.950 | 1.5 |

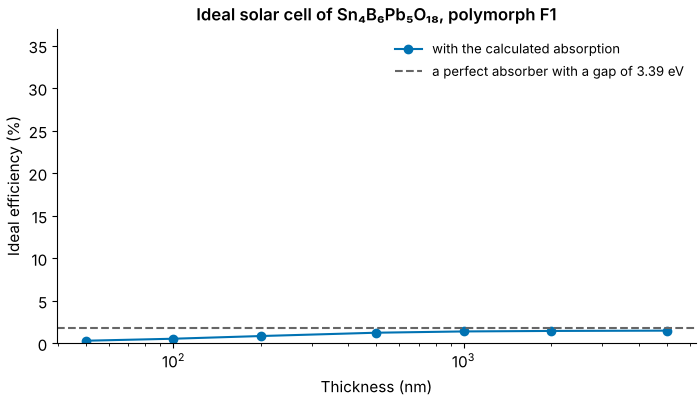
Ordering F1-3 (P1). An ideal solar cell's efficiency against the film's thickness, with two passes of the light and a perfect absorber's dark current.

#### Error bars

Each value was found again from the coarser mesh's spectrum, and with the gap raised by its own error bar. Its error bar is the root of the sum of the two changes' squares. That covers the sampling of the Brillouin zone alone. The last column has each value with r²SCAN+rVV10's own gap, and so shows how much it hangs on the functional. Neither covers excitons, local fields or the lattice's motion.

|  | Finer mesh | Coarser mesh | Gap raised by its error bar | ± | With no shift |
| --- | --- | --- | --- | --- | --- |
| Mean electronic permittivity after the shift | 3.905 | 3.903 | 3.835 | 0.069 | 4.120 |
| Least principal permittivity | 3.698 | 3.701 | 3.636 | 0.062 | 3.890 |
| Greatest principal permittivity | 4.010 | 4.006 | 3.937 | 0.073 | 4.238 |
| Mean index at 589 nm | 2.0575 | 2.0572 | 2.0322 | 0.0253 | 2.1410 |
| Birefringence at 589 nm without local fields | 0.0990 | 0.0971 | 0.0941 | 0.0053 | 0.1184 |
| Abbe number | 15.8 | 15.7 | 17.4 | 1.6 | 11.3 |
| Energy at which absorption first reaches 1 per µm (eV) | 3.479 | 3.478 | 3.658 | 0.180 | 2.982 |
| Absorption 0.5 eV above the least direct gap (1/µm) | 3.76 | 3.37 | 3.94 | 0.43 | 3.23 |
| Absorption 1 eV above the least direct gap (1/µm) | 20.09 | 18.30 | 20.95 | 1.99 | 17.71 |
| Ideal solar efficiency of a 500 nm film (%) | 1.25 | 1.28 | 0.64 | 0.62 | 4.37 |
| Ideal solar efficiency of a 2 µm film (%) | 1.46 | 1.50 | 0.78 | 0.68 | 5.12 |
| Solar limit of a perfect absorber with the same gap (%) | 1.78 | 1.78 | 1.01 | 0.77 | 6.01 |
| Reflectance at 589 nm (%) | 11.96 | 11.96 | 11.59 | 0.37 | 13.19 |

The error bar of HSE06's gaps is the 0.1813 eV between its two meshes, and covers the mesh alone.

### Ordering F1-7 (P1)

#### Set-up

The cell has 33 atoms, and these vectors in Å, which fix the axes x, y and z and all fractional coordinates: a₁ = (8.2046, 0.0010, 0.0015); a₂ = (0.0225, 8.7218, -0.0024); a₃ = (0.0496, 4.3450, 7.5697). The ground state is that of r²SCAN+rVV10 in VASP, at 600 eV on a 2×3×3 mesh, with 262 valence electrons.

```
       N       E                     dE             d eps       ncg     rms          rms(c)
DAV:   1    -0.586316658268E+03   -0.58632E+03   -0.66183E+00  5840   0.342E+01    0.247E+00
DAV:   2    -0.586372637857E+03   -0.55980E-01   -0.84417E-01  6480   0.977E+00    0.128E+00
DAV:   3    -0.586390471851E+03   -0.17834E-01   -0.16656E-01  6448   0.660E+00    0.489E-01
DAV:   4    -0.586395912791E+03   -0.54409E-02   -0.43554E-02  6480   0.192E+00    0.465E-01
DAV:   5    -0.586397075585E+03   -0.11628E-02   -0.75258E-03  6480   0.762E-01    0.280E-01
DAV:   6    -0.586396767294E+03    0.30829E-03   -0.43259E-03  6392   0.113E+00    0.460E-02
DAV:   7    -0.586396776935E+03   -0.96407E-05   -0.84086E-04  6008   0.315E-01    0.227E-02
DAV:   8    -0.586396700681E+03    0.76254E-04   -0.18161E-04  4240   0.130E-01    0.165E-02
DAV:   9    -0.586396655435E+03    0.45245E-04   -0.63589E-05  3632   0.112E-01    0.542E-03
DAV:  10    -0.586396644218E+03    0.11217E-04   -0.18632E-05  2952   0.767E-02    0.263E-03
DAV:  11    -0.586396644897E+03   -0.67956E-06   -0.77223E-06  2608   0.582E-02
   1 F= -.58639664E+03 E0= -.58639664E+03  d E =-.332261-127
```

Its density was then held while many empty bands were found on other meshes. ε₂ is the sum of the squared dipoles of all the vertical transitions at each energy, integrated by tetrahedra, and ε₁ follows from it by the Kramers–Kronig relation. This treats electrons and holes as independent, so it has no excitons, no local fields and no transitions that need a phonon. These are the optical run's main settings.

```
ENCUT = 600
NBANDS = 292
ISMEAR = -5
SIGMA = 0.03
METAGGA = R2SCAN
LUSE_VDW = True
BPARAM = 11.95
CPARAM = 0.0093
ICHARG = 11
LOPTICS = True
OMEGAMAX = 120
NEDOS = 12001
CSHIFT = 1e-06
```

#### Convergence

On the 2×3×3 mesh VASP's real part begins with the static tensor:

```
  frequency dependent      REAL DIELECTRIC FUNCTION (independent particle, no local field effects) density-density
     E(ev)        X           Y           Z          XY          YZ          ZX
    0.000000    3.888133    4.257532    4.205105   -0.007270   -0.012219   -0.006931
```

On the 3×4×4 mesh VASP's real part begins with the static tensor:

```
  frequency dependent      REAL DIELECTRIC FUNCTION (independent particle, no local field effects) density-density
     E(ev)        X           Y           Z          XY          YZ          ZX
    0.000000    3.893254    4.266197    4.213393   -0.006954   -0.011195   -0.007511
```

| Mesh | Distinct points | Bands | Complete to (eV) | Least direct gap (eV) | ε₁(0) along x | Along y | Along z | Mean |
| --- | --- | --- | --- | --- | --- | --- | --- | --- |
| 2×3×3 | 10 | 296 | 24.78 | 2.775 | 3.888 | 4.258 | 4.205 | 4.117 |
| 3×4×4 | 26 | 304 | 25.6 | 2.816 | 3.893 | 4.266 | 4.213 | 4.124 |

A run is complete up to its top band's lowest level, measured from the valence top. VASP rounds the number of bands up to suit its processors, so two meshes can have unlike numbers. The finer mesh is the one used from here on. As a check, the static limit was also summed directly from the dipoles at the mesh's points, as ε = 1 + (8π e²/V) Σ w r²/ΔE, where r² is the squared dipole as a mean over x, y and z, with e² = 14.400 eV Å, V = 541.77 Å³ and w each point's weight with its spins. That gives 4.126, against 4.124 from VASP. Up to 22 eV, where both runs are complete, this sum is 3.996 on the coarser mesh and 3.993 on the finer. The table shows how this sum and the oscillator strengths build up with the transitions' energy.

| Up to (eV) | ε₁(0) so far | Electrons' worth of strength |
| --- | --- | --- |
| 3 | 1.003 | 0.01 |
| 4 | 1.209 | 1.11 |
| 5 | 1.774 | 5.57 |
| 6 | 2.274 | 11.55 |
| 7 | 2.661 | 17.93 |
| 8 | 2.972 | 24.76 |
| 9 | 3.192 | 30.98 |
| 10 | 3.343 | 36.29 |
| 12 | 3.540 | 45.58 |
| 14 | 3.683 | 55.00 |
| 16 | 3.793 | 64.67 |
| 18 | 3.874 | 73.88 |
| 20 | 3.941 | 83.31 |
| 22 | 3.993 | 92.35 |
| 24 | 4.029 | 99.82 |
| 26 | 4.052 | 105.35 |
| 28 | 4.068 | 109.87 |
| 30 | 4.077 | 112.96 |
| all | 4.126 | 139.60 |

A complete set of bands would give about the cell's 262 electrons, so 122 are missing, all in transitions above 25.6 eV. One electron's strength at the energy ΔE adds (4π e² ħ²/mV)/ΔE² = 2.55 eV²/ΔE² to the static permittivity. So the permittivity here is too low, by at most 122 × 2.55/25.6² = 0.48, and by less as far as those transitions lie higher.

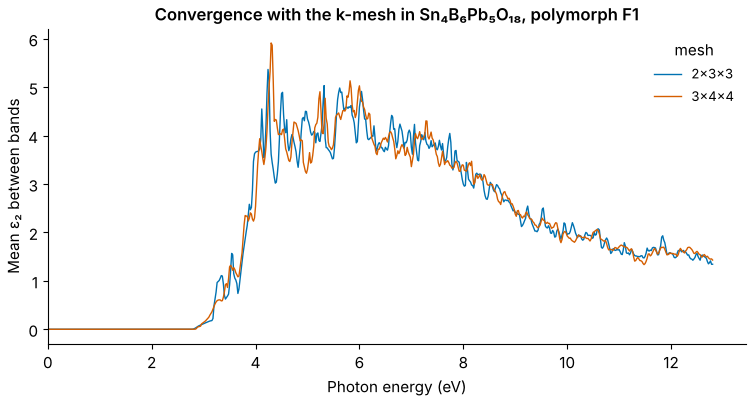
Ordering F1-7 (P1). The mean ε₂ of transitions between bands on each k-mesh, as calculated, with no shift and no further smoothing.

#### The gap

The band edges were sought on the finer mesh and in a further run at the held density, at Γ and at the band edges' own points. These are VASP's levels in eV round the gap, where the edges and the least direct gap lie.

```
 k-point     2 :       0.3333    0.0000    0.0000
  band No.  band energies     occupation
    130       1.1481      2.00000
    131       1.8325      2.00000
    132       4.6981      0.00000
    133       4.8103      0.00000
 k-point     1 :       0.3333    0.5000    0.0000
  band No.  band energies     occupation
    130       1.4377      2.00000
    131       1.7705      2.00000
    132       4.5861      0.00000
    133       5.2699      0.00000
```

So r²SCAN+rVV10 has the valence top at (0.333, 0, 0) and the conduction bottom at (0.333, 0.5, 0), and its gap is 4.5861 − 1.8325 = 2.754 eV. The least direct gap is 2.816 eV, at (0.333, 0.5, 0).

A semilocal functional tends to make gaps too narrow, so the levels were calculated again in the hybrid HSE06. A gap needs fewer k-points than a spectrum does. It was run at 500 eV on a 2×2×2 mesh, with the band edges' own points added at no weight where the mesh lacks them. r²SCAN was run first with the same settings and no rVV10, to give the starting orbitals and a gap to compare with.

```
 k-point     2 :       0.5000    0.0000    0.0000
  band No.  band energies     occupation
    130       1.1978      2.00000
    131       1.9318      2.00000
    132       4.8697      0.00000
    133       4.9063      0.00000
 k-point     4 :       0.5000    0.5000    0.0000
  band No.  band energies     occupation
    130       1.4737      2.00000
    131       1.8013      2.00000
    132       4.6316      0.00000
    133       5.3078      0.00000
```

Its gap is 4.6316 − 1.9318 = 2.700 eV, and its least direct gap among these few points 2.830 eV. The hybrid then took these settings and cycles.

```
ENCUT = 500
NBANDS = 152
GGA = PE
LHFCALC = True
HFSCREEN = 0.20787
PRECFOCK = Fast
```

```
       N       E                     dE             d eps       ncg     rms          rms(c)
DAV:   1    -0.271336100556E+03   -0.27134E+03   -0.14675E+01  5264   0.416E+01    0.302E+00
DAV:   2    -0.271400288854E+03   -0.64188E-01   -0.19828E+00  6080   0.154E+01    0.247E+00
DAV:   3    -0.271287267053E+03    0.11302E+00   -0.19552E-01  5400   0.554E+00    0.163E+00
DAV:   4    -0.271246484838E+03    0.40782E-01   -0.96214E-02  5368   0.341E+00    0.106E+00
DAV:   5    -0.271232231955E+03    0.14253E-01   -0.31867E-02  4600   0.189E+00    0.711E-01
DAV:   6    -0.271226890153E+03    0.53418E-02   -0.12785E-02  3816   0.116E+00    0.479E-01
DAV:   7    -0.271224914112E+03    0.19760E-02   -0.53407E-03  3344   0.764E-01    0.331E-01
DAV:   8    -0.271224141097E+03    0.77301E-03   -0.19517E-03  2664   0.521E-01    0.234E-01
DAV:   9    -0.271223819602E+03    0.32149E-03   -0.97555E-04  2048   0.434E-01
   1 F= -.27122382E+03 E0= -.27122382E+03  d E =-.748036-104
```

These are its levels at every point that was run.

```
 k-point     1 :       0.0000    0.0000    0.0000
  band No.  band energies     occupation
    130       0.7400      2.00000
    131       1.0324      2.00000
    132       4.9728      0.00000
    133       4.9915      0.00000
 k-point     2 :       0.5000    0.0000    0.0000
  band No.  band energies     occupation
    130       0.7576      2.00000
    131       1.5607      2.00000
    132       5.0475      0.00000
    133       5.0854      0.00000
 k-point     3 :       0.0000    0.5000    0.0000
  band No.  band energies     occupation
    130       1.0321      2.00000
    131       1.3670      2.00000
    132       5.0512      0.00000
    133       5.6432      0.00000
 k-point     4 :       0.5000    0.5000    0.0000
  band No.  band energies     occupation
    130       1.0138      2.00000
    131       1.4232      2.00000
    132       4.8212      0.00000
    133       5.4906      0.00000
 k-point     5 :       0.0000    0.0000    0.5000
  band No.  band energies     occupation
    130       1.1475      2.00000
    131       1.2680      2.00000
    132       5.1753      0.00000
    133       5.5576      0.00000
 k-point     6 :       0.5000    0.0000    0.5000
  band No.  band energies     occupation
    130       1.1755      2.00000
    131       1.3897      2.00000
    132       4.9162      0.00000
    133       5.4231      0.00000
 k-point     7 :       0.0000    0.5000    0.5000
  band No.  band energies     occupation
    130       1.1235      2.00000
    131       1.3224      2.00000
    132       5.2102      0.00000
    133       5.5443      0.00000
 k-point     8 :       0.5000    0.5000    0.5000
  band No.  band energies     occupation
    130       1.2478      2.00000
    131       1.3015      2.00000
    132       4.9435      0.00000
    133       5.4028      0.00000
 k-point     9 :       0.3333    0.0000    0.0000
  band No.  band energies     occupation
    130       0.7289      2.00000
    131       1.4771      2.00000
    132       4.9882      0.00000
    133       5.1048      0.00000
 k-point    10 :      -0.3333    0.3333    0.0000
  band No.  band energies     occupation
    130       0.9329      2.00000
    131       1.4395      2.00000
    132       4.9297      0.00000
    133       5.3295      0.00000
```

The valence top lies at (0.5, 0, 0) and the conduction bottom at (0.5, 0.5, 0), so the gap is 4.8212 − 1.5607 = 3.261 eV. Among these points the least direct gap is 3.398 eV, at (0.5, 0.5, 0). At the same settings the hybrid thus changes the gap by +0.561 eV. Those settings, with no rVV10, a lower cutoff and fewer points, take the gap from r²SCAN+rVV10's 2.754 to 2.700 eV, which no error bar here covers. Against the gap of the spectrum's own bands, HSE06's lies 3.2605 − 2.7536 = 0.5069 eV higher. Moving all their empty levels up by that puts their least direct gap at 2.816 + 0.507 = 3.32 eV.

For an error bar both were run again on a 1×2×2 mesh. First r²SCAN, then HSE06:

```
 k-point     5 :       0.3333    0.0000    0.0000
  band No.  band energies     occupation
    130       1.1615      2.00000
    131       1.8427      2.00000
    132       4.8024      0.00000
    133       4.9149      0.00000
 k-point     6 :      -0.3333    0.3333    0.0000
  band No.  band energies     occupation
    130       1.3760      2.00000
    131       1.8069      2.00000
    132       4.7346      0.00000
    133       5.1349      0.00000
```

```
 k-point     5 :       0.3333    0.0000    0.0000
  band No.  band energies     occupation
    130       0.7321      2.00000
    131       1.4760      2.00000
    132       4.9786      0.00000
    133       5.0942      0.00000
 k-point     6 :      -0.3333    0.3333    0.0000
  band No.  band energies     occupation
    130       0.9386      2.00000
    131       1.4402      2.00000
    132       4.9210      0.00000
    133       5.3201      0.00000
```

Here the gaps are 4.7346 − 1.8427 = 2.892 eV and 4.9210 − 1.4760 = 3.445 eV, so the hybrid's change is +0.553 eV. HSE06's gaps on the two meshes differ by |3.2605 − 3.4450| = 0.1845 eV.

Heavy atoms' orbitals make up part of the band edges, so r²SCAN was also run with spinors and spin–orbit coupling, self-consistently on a 2×2×2 mesh with the band edges' own points added. Without the coupling it gave edges that are already printed above. These are the edges with it, where each level holds one electron.

```
 k-point     2 :       0.5000    0.0000    0.0000
  band No.  band energies     occupation
    259       1.1786      1.00000
    260       1.1786      1.00000
    261       1.9147      1.00000
    262       1.9147      1.00000
    263       4.7849      0.00000
    264       4.7849      0.00000
    265       4.8470      0.00000
    266       4.8470      0.00000
 k-point     4 :       0.5000    0.5000    0.0000
  band No.  band energies     occupation
    259       1.4519      1.00000
    260       1.4519      1.00000
    261       1.7799      1.00000
    262       1.7799      1.00000
    263       4.5286      0.00000
    264       4.5286      0.00000
    265       5.1359      0.00000
    266       5.1359      0.00000
```

The gap goes from 4.6316 − 1.9318 = 2.700 eV to 4.5286 − 1.9147 = 2.614 eV, a change of -0.086 eV. Added to HSE06's gap, that gives 3.17 eV. The spectrum below leaves the coupling out.

#### Which transitions are allowed

A transition's oscillator strength along an axis is f = ΔE |r|² / (ħ²/2m), with r the dipole between its two states, read from VASP's file WAVEDER. It is added up over degenerate levels, for one spin. ħ²/2m is 3.810 eV Å². Here and below, physical constants are CODATA's. V1 is the highest filled band and C1 the lowest empty one. Here a transition counts as allowed if f reaches 0.05 along some axis, as forbidden if it stays under 0.001, and as weak in between. These are the lowest at the points of the further run, among those from at most the 11 highest filled bands to at most the 7 lowest empty ones, with r²SCAN+rVV10's own energies.

At (0.333, 0.5, 0):

| ΔE (eV) | From | To | r² along x, y, z (Å²) | f along x | f along y | f along z | Kind |
| --- | --- | --- | --- | --- | --- | --- | --- |
| 2.816 | V1 (O p 51%, Sn s 21% and Sn p 17%) | C1 (Pb p 25%, O p 20%, Sn p 18% and O s 10%) | 0.0004, 0.0010, 0.0007 | 0.0003 | 0.0007 | 0.0005 | forbidden |
| 3.148 | V2 (O p 63% and Pb s 16%) | C1 (Pb p 25%, O p 20%, Sn p 18% and O s 10%) | 0.0337, 0.0122, 0.0471 | 0.0279 | 0.0100 | 0.0389 | weak |
| 3.303 | V3 (O p 59%, Sn s 12%, Pb s 12% and Sn p 11%) | C1 (Pb p 25%, O p 20%, Sn p 18% and O s 10%) | 0.0023, 0.0280, 0.0024 | 0.0020 | 0.0242 | 0.0021 | weak |
| 3.499 | V1 (O p 51%, Sn s 21% and Sn p 17%) | C2 (Pb p 32%, Sn p 26% and O p 17%) | 0.0031, 0.4703, 0.0825 | 0.0029 | 0.4320 | 0.0757 | allowed |
| 3.575 | V1 (O p 51%, Sn s 21% and Sn p 17%) | C3 (Pb p 34%, Sn p 23% and O p 17%) | 0.0007, 0.0962, 0.0127 | 0.0006 | 0.0903 | 0.0119 | allowed |
| 3.644 | V4 (O p 63% and Pb s 17%) | C1 (Pb p 25%, O p 20%, Sn p 18% and O s 10%) | 0.0147, 0.0024, 0.0329 | 0.0140 | 0.0023 | 0.0315 | weak |
| 3.684 | V5 (O p 63% and Pb s 19%) | C1 (Pb p 25%, O p 20%, Sn p 18% and O s 10%) | 0.0138, 0.0116, 0.0208 | 0.0133 | 0.0112 | 0.0201 | weak |
| 3.746 | V1 (O p 51%, Sn s 21% and Sn p 17%) | C4 (O p 26%, Pb p 25% and Sn p 22%) | 0.0007, 0.0330, 0.2655 | 0.0007 | 0.0324 | 0.2611 | allowed |
| 3.769 | V6 (O p 65% and Pb s 18%) | C1 (Pb p 25%, O p 20%, Sn p 18% and O s 10%) | 0.1216, 0.1184, 0.1963 | 0.1203 | 0.1172 | 0.1942 | allowed |
| 3.817 | V1 (O p 51%, Sn s 21% and Sn p 17%) | C5 (O p 27%, Pb p 24% and Sn p 21%) | 0.0785, 0.0244, 0.1405 | 0.0786 | 0.0244 | 0.1408 | allowed |
| 3.832 | V2 (O p 63% and Pb s 16%) | C2 (Pb p 32%, Sn p 26% and O p 17%) | 0.0005, 0.0180, 0.0214 | 0.0005 | 0.0181 | 0.0215 | weak |
| 3.908 | V2 (O p 63% and Pb s 16%) | C3 (Pb p 34%, Sn p 23% and O p 17%) | 0.0040, 0.1074, 0.1086 | 0.0041 | 0.1101 | 0.1114 | allowed |

At (0.333, 0, 0):

| ΔE (eV) | From | To | r² along x, y, z (Å²) | f along x | f along y | f along z | Kind |
| --- | --- | --- | --- | --- | --- | --- | --- |
| 2.866 | V1 (O p 47%, Sn s 17%, Sn p 16% and Pb s 13%) | C1 (O p 44%, Pb p 20% and Sn p 17%) | 0.0013, 0.0853, 0.0375 | 0.0010 | 0.0642 | 0.0282 | allowed |
| 2.978 | V1 (O p 47%, Sn s 17%, Sn p 16% and Pb s 13%) | C2 (O p 48%, Sn p 17% and Pb p 17%) | 0.0014, 0.0230, 0.0206 | 0.0011 | 0.0180 | 0.0161 | weak |
| 3.550 | V2 (O p 59%, Sn p 17% and Sn s 14%) | C1 (O p 44%, Pb p 20% and Sn p 17%) | 0.0097, 0.0914, 0.1435 | 0.0090 | 0.0852 | 0.1337 | allowed |
| 3.600 | V3 (O p 59%, Sn p 19% and Sn s 16%) | C1 (O p 44%, Pb p 20% and Sn p 17%) | 0.0060, 0.1570, 0.0477 | 0.0057 | 0.1483 | 0.0450 | allowed |
| 3.662 | V2 (O p 59%, Sn p 17% and Sn s 14%) | C2 (O p 48%, Sn p 17% and Pb p 17%) | 0.0004, 0.2216, 0.0080 | 0.0004 | 0.2130 | 0.0077 | allowed |
| 3.711 | V1 (O p 47%, Sn s 17%, Sn p 16% and Pb s 13%) | C3 (Pb p 30%, O p 18%, Sn p 18%, Pb s 13% and O s 11%) | 0.0201, 0.0002, 0.0082 | 0.0196 | 0.0002 | 0.0080 | weak |
| 3.712 | V3 (O p 59%, Sn p 19% and Sn s 16%) | C2 (O p 48%, Sn p 17% and Pb p 17%) | 0.0030, 0.0662, 0.3359 | 0.0029 | 0.0645 | 0.3273 | allowed |
| 3.748 | V4 (O p 62% and Pb s 29%) | C1 (O p 44%, Pb p 20% and Sn p 17%) | 0.2155, 0.0381, 0.0220 | 0.2120 | 0.0375 | 0.0216 | allowed |
| 3.789 | V1 (O p 47%, Sn s 17%, Sn p 16% and Pb s 13%) | C4 (Pb p 38%, O p 17%, Sn p 14% and O s 12%) | 0.0005, 0.0012, 0.0009 | 0.0005 | 0.0012 | 0.0009 | weak |
| 3.799 | V5 (O p 62% and Pb s 31%) | C1 (O p 44%, Pb p 20% and Sn p 17%) | 0.0091, 0.0019, 0.0116 | 0.0091 | 0.0019 | 0.0116 | weak |
| 3.860 | V4 (O p 62% and Pb s 29%) | C2 (O p 48%, Sn p 17% and Pb p 17%) | 0.0041, 0.0069, 0.0003 | 0.0042 | 0.0070 | 0.0003 | weak |
| 3.911 | V5 (O p 62% and Pb s 31%) | C2 (O p 48%, Sn p 17% and Pb p 17%) | 0.0005, 0.0060, 0.0001 | 0.0005 | 0.0061 | 0.0001 | weak |

At (-0.333, 0.333, 0):

| ΔE (eV) | From | To | r² along x, y, z (Å²) | f along x | f along y | f along z | Kind |
| --- | --- | --- | --- | --- | --- | --- | --- |
| 2.839 | V1 (O p 50%, Sn s 19% and Sn p 16%) | C1 (O p 26%, Pb p 23% and Sn p 18%) | 0.0061, 0.0124, 0.0089 | 0.0046 | 0.0093 | 0.0067 | weak |
| 3.250 | V1 (O p 50%, Sn s 19% and Sn p 16%) | C2 (O p 30%, Pb p 25% and Sn p 23%) | 0.0143, 0.1733, 0.0668 | 0.0122 | 0.1478 | 0.0570 | allowed |
| 3.276 | V2 (O p 62%, Pb s 13% and Sn p 11%) | C1 (O p 26%, Pb p 23% and Sn p 18%) | 0.0113, 0.0265, 0.0358 | 0.0097 | 0.0228 | 0.0308 | weak |
| 3.369 | V3 (O p 59%, Sn s 12%, Sn p 12% and Pb s 11%) | C1 (O p 26%, Pb p 23% and Sn p 18%) | 0.0002, 0.0025, 0.0278 | 0.0001 | 0.0022 | 0.0245 | weak |
| 3.565 | V1 (O p 50%, Sn s 19% and Sn p 16%) | C3 (Pb p 31%, O p 20%, Sn p 17% and O s 10%) | 0.0063, 0.0402, 0.0455 | 0.0059 | 0.0376 | 0.0426 | weak |
| 3.658 | V4 (O p 64% and Pb s 20%) | C1 (O p 26%, Pb p 23% and Sn p 18%) | 0.0037, 0.0055, 0.0459 | 0.0035 | 0.0053 | 0.0441 | weak |
| 3.687 | V2 (O p 62%, Pb s 13% and Sn p 11%) | C2 (O p 30%, Pb p 25% and Sn p 23%) | 0.0359, 0.1185, 0.1853 | 0.0347 | 0.1146 | 0.1793 | allowed |
| 3.749 | V5 (O p 66% and Pb s 21%) | C1 (O p 26%, Pb p 23% and Sn p 18%) | 0.0448, 0.0966, 0.0007 | 0.0441 | 0.0951 | 0.0007 | allowed |
| 3.752 | V1 (O p 50%, Sn s 19% and Sn p 16%) | C4 (Pb p 33%, Sn p 25% and O p 18%) | 0.0066, 0.2212, 0.0043 | 0.0065 | 0.2179 | 0.0042 | allowed |
| 3.779 | V3 (O p 59%, Sn s 12%, Sn p 12% and Pb s 11%) | C2 (O p 30%, Pb p 25% and Sn p 23%) | 0.0111, 0.0549, 0.0010 | 0.0110 | 0.0544 | 0.0010 | allowed |
| 3.873 | V1 (O p 50%, Sn s 19% and Sn p 16%) | C5 (Pb p 29%, Sn p 26% and O p 21%) | 0.0244, 0.3234, 0.0012 | 0.0248 | 0.3288 | 0.0012 | allowed |
| 3.940 | V6 (O p 63% and Pb s 13%) | C1 (O p 26%, Pb p 23% and Sn p 18%) | 0.1165, 0.0932, 0.1978 | 0.1205 | 0.0963 | 0.2046 | allowed |

At Γ:

| ΔE (eV) | From | To | r² along x, y, z (Å²) | f along x | f along y | f along z | Kind |
| --- | --- | --- | --- | --- | --- | --- | --- |
| 3.325 | V1 (O p 34%, Sn s 31% and Sn p 18%) | C1 (O p 42%, Pb p 21% and Sn p 19%) | 0.0002, 0.1167, 0.1067 | 0.0001 | 0.1018 | 0.0932 | allowed |
| 3.343 | V1 (O p 34%, Sn s 31% and Sn p 18%) | C2 (O p 42%, Sn p 21% and Pb p 19%) | 0.0001, 0.0083, 0.0085 | 0.0001 | 0.0073 | 0.0074 | weak |
| 3.481 | V2 (O p 60%, Pb s 17% and Sn p 11%) | C1 (O p 42%, Pb p 21% and Sn p 19%) | 0.0000, 0.0097, 0.0037 | 0.0000 | 0.0089 | 0.0034 | weak |
| 3.498 | V2 (O p 60%, Pb s 17% and Sn p 11%) | C2 (O p 42%, Sn p 21% and Pb p 19%) | 0.0005, 0.1425, 0.0482 | 0.0005 | 0.1308 | 0.0442 | allowed |
| 3.669 | V3 (O p 57%, Sn p 18% and Sn s 14%) | C1 (O p 42%, Pb p 21% and Sn p 19%) | 0.0331, 0.2576, 0.1175 | 0.0319 | 0.2480 | 0.1131 | allowed |
| 3.686 | V3 (O p 57%, Sn p 18% and Sn s 14%) | C2 (O p 42%, Sn p 21% and Pb p 19%) | 0.0037, 0.0193, 0.0091 | 0.0036 | 0.0187 | 0.0088 | weak |
| 3.712 | V4 (O p 61% and Pb s 30%) | C1 (O p 42%, Pb p 21% and Sn p 19%) | 0.0275, 0.0018, 0.0011 | 0.0268 | 0.0018 | 0.0010 | weak |
| 3.729 | V4 (O p 61% and Pb s 30%) | C2 (O p 42%, Sn p 21% and Pb p 19%) | 0.2216, 0.0183, 0.0374 | 0.2169 | 0.0179 | 0.0366 | allowed |
| 3.767 | V5 (O p 60% and Pb s 23%) | C1 (O p 42%, Pb p 21% and Sn p 19%) | 0.1762, 0.0128, 0.0756 | 0.1742 | 0.0126 | 0.0748 | allowed |
| 3.771 | V6 (O p 60%, Pb s 15% and Sn p 11%) | C1 (O p 42%, Pb p 21% and Sn p 19%) | 0.0480, 0.0143, 0.0001 | 0.0475 | 0.0141 | 0.0001 | weak |
| 3.785 | V5 (O p 60% and Pb s 23%) | C2 (O p 42%, Sn p 21% and Pb p 19%) | 0.0008, 0.0142, 0.0791 | 0.0008 | 0.0141 | 0.0785 | allowed |
| 3.788 | V6 (O p 60%, Pb s 15% and Sn p 11%) | C2 (O p 42%, Sn p 21% and Pb p 19%) | 0.0644, 0.0060, 0.2440 | 0.0640 | 0.0060 | 0.2426 | allowed |

The lowest transition, at (0.333, 0.5, 0), goes from O p 51%, Sn s 21% and Sn p 17% to Pb p 25%, O p 20%, Sn p 18% and O s 10%. It is forbidden. The lowest allowed one at the points listed lies 0.050 eV higher, at (0.333, 0, 0).

#### The spectrum

These are rows of VASP's imaginary part, every 0.1 eV and then every 0.5, on the 3×4×4 mesh, from just under the gap, before any shift.

```
  frequency dependent IMAGINARY DIELECTRIC FUNCTION (independent particle, no local field effects) density-density
     E(ev)      X         Y         Z        XY        YZ        ZX
    2.600000    0.000000    0.000000    0.000000    0.000000    0.000000    0.000000
    2.700000    0.000000    0.000000    0.000000    0.000000    0.000000    0.000000
    2.800000    0.000000    0.000000    0.000000    0.000000    0.000000    0.000000
    2.900000    0.012908    0.104954    0.037414    0.011666    0.055215    0.012562
    3.000000    0.032275    0.296464    0.097007   -0.015014    0.023500    0.017665
    3.100000    0.040327    0.501993    0.197151   -0.014433    0.113826   -0.000889
    3.200000    0.075505    0.827310    0.509679    0.003216    0.149222    0.032921
    3.300000    0.105497    0.962214    0.753743   -0.002541    0.193783    0.072224
    3.400000    0.144104    1.075547    1.105235   -0.047432    0.078494    0.111542
    3.500000    0.214033    1.983505    1.616973    0.062960   -0.178792    0.031391
    3.600000    0.369875    2.100612    1.245808    0.011317   -0.029935   -0.171458
    3.700000    0.641973    1.752149    1.290294    0.008802    0.164650    0.037314
    3.800000    1.430587    3.301746    2.292858    0.088646    0.045180    0.157428
    3.900000    1.379805    3.283474    2.593573   -0.199729   -0.112511   -0.073723
    4.000000    1.448939    3.333853    2.801489   -0.071636   -0.144741    0.086287
    4.100000    1.623462    5.021083    4.693812   -0.084914    0.291813   -0.244293
    4.200000    1.610342    5.266270    4.339201   -0.315586   -0.336401   -0.594490
    4.300000    2.356054    8.005676    7.294603   -0.639500   -0.430950   -0.505787
    4.400000    2.187124    5.562470    5.207292   -0.449298   -0.532765   -0.109365
    4.500000    2.495507    4.481270    5.067058   -0.134710   -0.578816    0.054747
    4.600000    2.730228    3.725488    4.489317    0.077942   -0.524266   -0.020265
    4.700000    3.158354    3.746939    4.657104    0.195476   -0.018066    0.297608
    4.800000    4.052269    4.062343    4.397055    0.462144   -0.024006   -0.056682
    4.900000    4.982958    3.229181    3.554993    0.461391    0.062276   -0.643343
    5.000000    4.205491    2.586143    3.096992   -0.044409    0.243892   -0.232101
    5.100000    4.132579    3.331950    3.315690   -0.432576    0.260894   -0.120586
    5.200000    5.878975    3.499029    3.762004   -0.428935    0.321666    0.023497
    5.300000    5.677886    3.027469    3.350940   -0.296777    0.024865    0.475181
    5.400000    5.063805    2.870695    3.587770    0.045909    0.037269   -0.041124
    5.500000    4.949194    3.035627    3.388567    0.068686    0.064857    0.228468
    5.600000    5.797709    3.865038    3.722125    0.456258   -0.296388   -0.005106
    5.700000    4.928624    4.437847    4.185568    0.468272   -0.216006    0.046213
    5.800000    5.193252    4.680759    4.777151    0.332360    0.065835    0.458968
    5.900000    4.882707    4.154997    4.658115    0.247811    0.124195    0.484661
    6.000000    6.529628    4.291057    4.510536   -0.106218    0.203783   -0.014384
    6.100000    4.958413    4.348620    4.345334    0.078983    0.041479   -0.127687
    6.200000    4.944152    4.236831    4.456817   -0.164971    0.102649   -0.198473
    6.300000    3.460877    4.260075    3.631132   -0.027152   -0.162365   -0.071734
    6.400000    3.509598    4.113003    3.702961    0.065663   -0.119103   -0.143210
    6.500000    4.063133    4.085690    3.786554    0.235511    0.253744    0.000833
    6.600000    4.107884    4.304626    3.847614    0.073089    0.157703    0.098138
    6.700000    3.747856    3.234056    3.534406    0.035042    0.274307   -0.053691
    6.800000    4.704756    3.316571    3.387639    0.033086    0.062282   -0.000327
    6.900000    4.781140    2.935415    3.109690    0.135102   -0.143945   -0.130044
    7.000000    4.109368    2.772755    3.072976   -0.133903   -0.157805   -0.105508
    7.100000    5.063121    3.263657    3.539752   -0.309364   -0.031916    0.001256
    7.200000    5.077729    3.268864    3.299049   -0.078546   -0.032464   -0.122691
    7.300000    5.333661    3.791341    3.894945    0.074177   -0.082501    0.058359
    7.400000    4.288280    3.694498    3.823759    0.047951   -0.104060    0.254445
    7.500000    3.690620    3.366787    3.675637    0.086943   -0.053414   -0.029202
    7.600000    3.363647    3.831935    3.927239    0.070140    0.170116   -0.000880
    7.700000    3.122892    3.787543    3.575467   -0.057151    0.172231   -0.018097
    7.800000    3.117391    3.454362    3.412754    0.036066    0.108026   -0.019610
    7.900000    2.841712    3.541220    3.676236   -0.082475    0.033939    0.001367
    8.000000    3.030471    3.502611    3.683861    0.162635   -0.047291    0.201256
    8.100000    2.677769    3.734325    3.852075    0.049413    0.061461    0.099063
    8.200000    2.213711    3.478224    3.203178   -0.056421    0.070207   -0.083499
    8.300000    2.209709    3.523582    3.682989    0.105266    0.121281   -0.004202
    8.400000    2.210473    3.853568    3.580411    0.044207   -0.031343   -0.037574
    8.500000    2.183348    3.604999    3.164210    0.030826    0.177885    0.051977
    8.600000    2.307783    3.208337    3.076770    0.016292   -0.019785    0.050373
    8.700000    2.078018    2.918081    2.916349    0.028674   -0.140660    0.039396
    8.800000    2.234232    3.035891    3.272248    0.004787   -0.053013    0.042020
    8.900000    2.134739    3.019030    2.833211   -0.032234    0.046214    0.122654
    9.000000    2.028638    2.571786    2.534399    0.040067   -0.039074    0.095432
    9.100000    2.225707    2.411749    2.501514   -0.006489   -0.014420   -0.006682
    9.200000    2.354152    2.448522    2.427196   -0.082325   -0.083001   -0.021443
    9.300000    2.081042    2.356288    2.432344    0.016996   -0.020972   -0.078659
    9.400000    1.939422    2.281703    2.262207    0.047467   -0.000666   -0.059318
    9.500000    2.074814    2.355032    2.289464    0.056448    0.112480    0.094387
    9.600000    1.979793    2.234452    2.363265    0.072697    0.036635   -0.026596
    9.700000    1.784084    2.257366    2.191922    0.013091   -0.005305    0.032527
    9.800000    1.853636    2.323817    2.430303   -0.038203   -0.081195   -0.022557
    9.900000    1.616846    1.983893    1.941661   -0.011939    0.021177   -0.032219
   10.000000    1.832253    1.976579    1.966419   -0.009910   -0.017407   -0.017098
   10.100000    1.976257    1.702653    1.800956   -0.065534   -0.025878    0.001997
   10.200000    1.913870    1.927806    1.914644   -0.029523   -0.104109   -0.038723
   10.300000    1.715609    1.979869    1.981350   -0.017416   -0.081853   -0.051063
   10.400000    1.670472    2.024554    1.935792    0.072421   -0.038254    0.017508
   10.500000    1.671473    2.256087    2.147735   -0.024587   -0.042279   -0.006787
   10.600000    1.603575    2.177653    2.324876    0.023131   -0.039516    0.018603
   10.700000    1.488078    2.001903    1.974033    0.052436   -0.051819   -0.014400
   10.800000    1.468461    1.740342    1.690640   -0.022219   -0.035612   -0.011463
   10.900000    1.556109    1.667925    1.706875    0.053596    0.060482    0.022336
   11.000000    1.732631    1.677062    1.687333    0.027322    0.043388   -0.030775
   11.100000    1.825496    1.669355    1.653286   -0.009637    0.016724   -0.041057
   11.200000    1.768518    1.527428    1.510955    0.000097    0.036308   -0.023639
   11.300000    1.642394    1.267007    1.301196    0.017170    0.019754    0.005038
   11.400000    1.725956    1.282780    1.244552    0.026187    0.061025    0.046966
   11.500000    1.727082    1.161065    1.169878   -0.004990    0.003458    0.047122
   11.600000    1.953674    1.295296    1.281939    0.023577   -0.025703    0.010725
   11.700000    2.044188    1.458718    1.426388    0.031126    0.061757    0.024830
   11.800000    1.956718    1.564677    1.501305    0.059923    0.044093    0.048156
   11.900000    1.882922    1.469590    1.439607    0.010102    0.041561   -0.000312
   12.000000    1.670149    1.529850    1.494343    0.039923   -0.015238    0.002468
   12.100000    1.591982    1.519216    1.496087   -0.039455   -0.022927    0.001153
   12.200000    1.726503    1.587896    1.593864   -0.058670    0.003496   -0.012641
   12.300000    1.869043    1.532221    1.486638    0.005549   -0.011431   -0.019403
   12.400000    1.765740    1.597057    1.591194   -0.038477   -0.082820    0.013856
   12.500000    1.718663    1.552894    1.541391   -0.018661   -0.038089    0.013966
   12.600000    1.591207    1.447002    1.428287    0.005330    0.030420   -0.003694
   12.700000    1.682006    1.496133    1.393722    0.028911   -0.009742    0.072558
   12.800000    1.443581    1.425672    1.425404   -0.038399   -0.002217    0.045704
   13.000000    1.400679    1.411781    1.427187   -0.064831   -0.054530   -0.014212
   13.500000    1.463541    1.366531    1.333000    0.012388    0.028482   -0.005743
   14.000000    1.523177    1.313183    1.340392   -0.005160   -0.040326    0.000888
   14.500000    1.272711    1.288911    1.326538   -0.035617   -0.006047    0.009960
   15.000000    1.456591    1.181296    1.186931    0.010741    0.001183   -0.010961
   15.500000    1.279522    1.286495    1.184854   -0.013910    0.008045   -0.015475
   16.000000    0.986726    1.026991    1.045299   -0.004051    0.013711   -0.016674
   16.500000    0.754646    1.038238    0.985356    0.005648   -0.003750   -0.009918
   17.000000    0.698458    1.208482    1.249741   -0.025676   -0.023852    0.012064
   17.500000    0.681818    1.497336    1.471007   -0.024797    0.000839    0.014190
   18.000000    0.680534    1.487628    1.452793   -0.010820   -0.029952   -0.016855
   18.500000    0.682469    1.252933    1.273570    0.002154    0.015196    0.006890
   19.000000    0.575826    1.221104    1.219335   -0.008840    0.034030    0.010057
   19.500000    0.503852    1.141810    1.126164   -0.027933   -0.040269    0.013506
   20.000000    0.509078    1.016124    1.023721    0.018979    0.025809    0.000807
   20.500000    0.504052    0.946121    0.930225   -0.008057   -0.007041   -0.002928
   21.000000    0.694048    0.984747    0.963027    0.003067   -0.005480   -0.002947
   21.500000    0.785412    0.993062    0.997516    0.010389    0.006323    0.004111
   22.000000    0.737442    0.958615    0.994705   -0.017279   -0.000980    0.002167
   22.500000    0.749975    0.718362    0.725761   -0.002291   -0.011835   -0.004608
   23.000000    0.617630    0.665440    0.681320    0.011747    0.001348   -0.007579
   23.500000    0.528774    0.509456    0.510143   -0.007210    0.008358   -0.001167
   24.000000    0.474523    0.490114    0.478597   -0.013570    0.010284   -0.004783
```

Every transition under 30 eV was moved up by the 0.507 eV that brings the gap to HSE06's, with its dipole kept, and ε₁ was found again. That takes the mean static permittivity from 4.12 to 3.91, with principal values from 3.70 to 4.03.

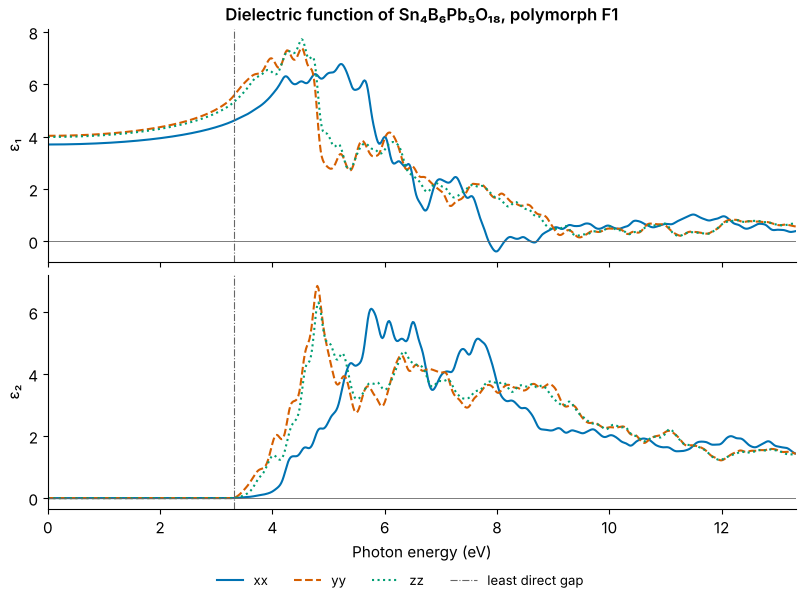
Ordering F1-7 (P1). The real (top) and imaginary (bottom) diagonal parts of the dielectric tensor from independent transitions in r²SCAN+rVV10, moved up by 0.51 eV to HSE06's gap, smoothed by 0.05 eV.

The table gives the tensor that results, in the axes above, each value as a mean over 0.02 eV. The complex index is n + ik = √ε, the absorption coefficient is α = 4πk/λ, and the reflectance face on is |(√ε − 1)/(√ε + 1)|². In the table n, k and α are those of the mean of the tensor's diagonal, and R is the mean over its three principal polarisations.

| Energy (eV) | ε₁ xx | ε₁ yy | ε₁ zz | ε₁ xy | ε₁ xz | ε₁ yz | ε₂ xx | ε₂ yy | ε₂ zz | ε₂ xy | ε₂ xz | ε₂ yz | n | k | α (1/µm) | R (%) |
| --- | --- | --- | --- | --- | --- | --- | --- | --- | --- | --- | --- | --- | --- | --- | --- | --- |
| 0.0 | 3.70 | 4.03 | 3.99 | -0.01 | -0.01 | -0.01 | 0.00 | 0.00 | 0.00 | 0.00 | 0.00 | 0.00 | 1.976 | 0.000 | 0.00 | 10.8 |
| 0.5 | 3.71 | 4.05 | 4.00 | -0.01 | -0.01 | -0.01 | 0.00 | 0.00 | 0.00 | 0.00 | 0.00 | 0.00 | 1.980 | 0.000 | 0.00 | 10.8 |
| 1.0 | 3.75 | 4.10 | 4.06 | -0.01 | -0.01 | -0.01 | 0.00 | 0.00 | 0.00 | 0.00 | 0.00 | 0.00 | 1.993 | 0.000 | 0.00 | 11.0 |
| 1.5 | 3.83 | 4.20 | 4.15 | -0.01 | -0.01 | -0.01 | 0.00 | 0.00 | 0.00 | 0.00 | 0.00 | 0.00 | 2.015 | 0.000 | 0.00 | 11.3 |
| 2.0 | 3.94 | 4.36 | 4.30 | -0.01 | -0.01 | -0.01 | 0.00 | 0.00 | 0.00 | 0.00 | 0.00 | 0.00 | 2.049 | 0.000 | 0.00 | 11.8 |
| 2.4 | 4.07 | 4.55 | 4.47 | -0.01 | -0.01 | -0.01 | 0.00 | 0.00 | 0.00 | 0.00 | 0.00 | 0.00 | 2.089 | 0.000 | 0.00 | 12.4 |
| 2.5 | 4.11 | 4.61 | 4.53 | -0.01 | -0.01 | -0.01 | 0.00 | 0.00 | 0.00 | 0.00 | 0.00 | 0.00 | 2.101 | 0.000 | 0.00 | 12.6 |
| 2.6 | 4.15 | 4.68 | 4.59 | -0.01 | -0.01 | -0.01 | 0.00 | 0.00 | 0.00 | 0.00 | 0.00 | 0.00 | 2.115 | 0.000 | 0.00 | 12.8 |
| 2.7 | 4.20 | 4.75 | 4.65 | -0.01 | -0.01 | -0.01 | 0.00 | 0.00 | 0.00 | 0.00 | 0.00 | 0.00 | 2.129 | 0.000 | 0.00 | 13.0 |
| 2.8 | 4.25 | 4.84 | 4.72 | -0.01 | -0.01 | -0.01 | 0.00 | 0.00 | 0.00 | 0.00 | 0.00 | 0.00 | 2.145 | 0.000 | 0.00 | 13.2 |
| 2.9 | 4.30 | 4.93 | 4.81 | -0.01 | -0.01 | -0.01 | 0.00 | 0.00 | 0.00 | 0.00 | 0.00 | 0.00 | 2.163 | 0.000 | 0.00 | 13.5 |
| 3.0 | 4.36 | 5.04 | 4.90 | -0.02 | -0.01 | -0.01 | 0.00 | 0.00 | 0.00 | 0.00 | 0.00 | 0.00 | 2.183 | 0.000 | 0.00 | 13.8 |
| 3.1 | 4.43 | 5.16 | 5.01 | -0.02 | -0.01 | 0.00 | 0.00 | 0.00 | 0.00 | 0.00 | 0.00 | 0.00 | 2.206 | 0.000 | 0.00 | 14.1 |
| 3.2 | 4.51 | 5.32 | 5.13 | -0.02 | -0.01 | 0.00 | 0.00 | 0.00 | 0.00 | 0.00 | 0.00 | 0.00 | 2.233 | 0.000 | 0.00 | 14.5 |
| 3.3 | 4.59 | 5.52 | 5.29 | -0.02 | -0.01 | 0.02 | 0.00 | 0.00 | 0.00 | 0.00 | 0.00 | 0.00 | 2.266 | 0.000 | 0.00 | 15.0 |
| 3.4 | 4.70 | 5.80 | 5.49 | -0.03 | 0.00 | 0.04 | 0.01 | 0.10 | 0.04 | 0.01 | 0.01 | 0.05 | 2.308 | 0.011 | 0.36 | 15.6 |
| 3.5 | 4.79 | 6.05 | 5.71 | -0.03 | -0.02 | 0.02 | 0.03 | 0.28 | 0.09 | -0.02 | 0.02 | 0.02 | 2.349 | 0.029 | 1.03 | 16.2 |
| 3.6 | 4.91 | 6.27 | 5.98 | -0.03 | -0.02 | 0.03 | 0.04 | 0.49 | 0.19 | -0.01 | 0.00 | 0.11 | 2.393 | 0.050 | 1.82 | 16.8 |
| 3.7 | 5.06 | 6.42 | 6.29 | -0.02 | 0.02 | -0.03 | 0.07 | 0.80 | 0.48 | 0.00 | 0.03 | 0.15 | 2.435 | 0.093 | 3.47 | 17.5 |
| 3.8 | 5.19 | 6.39 | 6.32 | -0.05 | -0.02 | -0.12 | 0.10 | 0.97 | 0.75 | 0.00 | 0.07 | 0.19 | 2.446 | 0.124 | 4.77 | 17.7 |
| 3.9 | 5.39 | 6.87 | 6.67 | -0.05 | -0.07 | -0.30 | 0.14 | 1.03 | 1.03 | -0.04 | 0.10 | 0.09 | 2.516 | 0.146 | 5.76 | 18.7 |
| 4.0 | 5.63 | 7.22 | 6.55 | 0.04 | -0.16 | -0.08 | 0.20 | 1.87 | 1.54 | 0.04 | 0.04 | -0.19 | 2.554 | 0.236 | 9.56 | 19.5 |
| 4.1 | 5.87 | 6.50 | 6.37 | -0.05 | -0.09 | -0.10 | 0.36 | 2.14 | 1.25 | 0.01 | -0.17 | 0.00 | 2.512 | 0.249 | 10.34 | 19.1 |
| 4.2 | 6.34 | 7.02 | 7.08 | -0.08 | 0.03 | -0.02 | 0.59 | 1.73 | 1.29 | 0.02 | 0.03 | 0.16 | 2.621 | 0.229 | 9.76 | 20.4 |
| 4.3 | 6.18 | 7.38 | 7.34 | -0.13 | -0.02 | -0.27 | 1.41 | 3.21 | 2.24 | 0.08 | 0.15 | 0.05 | 2.674 | 0.427 | 18.62 | 21.8 |
| 4.4 | 5.96 | 6.93 | 7.14 | -0.24 | -0.35 | -0.24 | 1.36 | 3.19 | 2.54 | -0.16 | -0.02 | -0.12 | 2.623 | 0.451 | 20.12 | 21.3 |
| 4.5 | 6.20 | 7.65 | 7.88 | -0.15 | -0.16 | -0.12 | 1.41 | 3.23 | 2.73 | -0.06 | 0.07 | -0.14 | 2.729 | 0.451 | 20.55 | 22.5 |
| 4.6 | 5.90 | 6.72 | 7.00 | -0.12 | -0.39 | -0.15 | 1.68 | 5.07 | 4.75 | -0.11 | -0.22 | 0.27 | 2.657 | 0.722 | 33.65 | 23.6 |
| 4.7 | 6.29 | 6.83 | 7.23 | -0.26 | -0.18 | -0.41 | 1.61 | 5.16 | 4.28 | -0.28 | -0.59 | -0.35 | 2.692 | 0.684 | 32.57 | 23.8 |
| 4.8 | 6.48 | 5.06 | 6.36 | -0.14 | 0.17 | -0.34 | 2.29 | 7.84 | 6.99 | -0.62 | -0.51 | -0.36 | 2.667 | 1.070 | 52.08 | 27.5 |
| 4.9 | 6.20 | 3.23 | 4.01 | 0.29 | 0.44 | -0.08 | 2.18 | 5.51 | 5.29 | -0.43 | -0.14 | -0.51 | 2.313 | 0.935 | 46.43 | 23.4 |
| 5.0 | 6.50 | 2.80 | 4.25 | 0.61 | 0.20 | 0.05 | 2.47 | 4.57 | 5.04 | -0.19 | 0.05 | -0.59 | 2.299 | 0.876 | 44.39 | 22.5 |
| 5.1 | 6.40 | 2.78 | 3.46 | 0.31 | 0.25 | 0.45 | 2.73 | 3.77 | 4.55 | 0.09 | -0.01 | -0.52 | 2.215 | 0.832 | 42.99 | 20.9 |
| 5.2 | 6.91 | 3.56 | 4.01 | 0.45 | -0.06 | 0.47 | 3.06 | 3.65 | 4.53 | 0.17 | 0.29 | -0.05 | 2.338 | 0.801 | 42.20 | 21.3 |
| 5.3 | 6.57 | 2.98 | 2.77 | 0.23 | -0.21 | 0.43 | 4.01 | 4.08 | 4.53 | 0.44 | -0.04 | -0.06 | 2.235 | 0.941 | 50.54 | 22.1 |
| 5.4 | 5.90 | 2.56 | 2.67 | -0.23 | -0.06 | 0.38 | 4.82 | 3.27 | 3.61 | 0.46 | -0.56 | 0.06 | 2.132 | 0.915 | 50.07 | 20.0 |
| 5.5 | 5.93 | 3.45 | 3.38 | -0.58 | 0.12 | 0.33 | 4.18 | 2.57 | 3.08 | 0.01 | -0.23 | 0.23 | 2.193 | 0.747 | 41.63 | 18.2 |
| 5.6 | 6.02 | 4.02 | 3.75 | -0.28 | 0.39 | 0.21 | 4.12 | 3.24 | 3.26 | -0.40 | -0.14 | 0.24 | 2.281 | 0.777 | 44.08 | 19.6 |
| 5.7 | 6.18 | 3.51 | 3.78 | 0.06 | 0.58 | -0.07 | 5.81 | 3.54 | 3.66 | -0.44 | -0.01 | 0.32 | 2.317 | 0.936 | 54.09 | 21.6 |
| 5.8 | 4.55 | 3.19 | 3.45 | 0.45 | 0.25 | -0.10 | 5.67 | 3.08 | 3.40 | -0.32 | 0.46 | 0.03 | 2.149 | 0.942 | 55.39 | 20.1 |
| 5.9 | 3.41 | 3.11 | 3.18 | 0.45 | -0.03 | 0.00 | 5.28 | 3.00 | 3.70 | 0.05 | -0.04 | 0.01 | 2.046 | 0.976 | 58.36 | 19.8 |
| 6.0 | 4.33 | 4.03 | 3.46 | 0.55 | 0.08 | -0.11 | 4.94 | 3.00 | 3.42 | 0.04 | 0.22 | 0.06 | 2.168 | 0.874 | 53.13 | 19.6 |
| 6.1 | 3.00 | 4.23 | 3.75 | 0.32 | -0.11 | -0.10 | 5.89 | 3.77 | 3.73 | 0.43 | 0.06 | -0.26 | 2.172 | 1.027 | 63.51 | 22.0 |
| 6.2 | 2.99 | 3.88 | 3.71 | 0.12 | 0.30 | 0.17 | 4.96 | 4.38 | 4.22 | 0.45 | 0.00 | -0.23 | 2.152 | 1.050 | 66.01 | 22.1 |
| 6.3 | 3.07 | 3.27 | 3.61 | -0.14 | 0.18 | 0.34 | 5.21 | 4.68 | 4.72 | 0.34 | 0.47 | 0.04 | 2.146 | 1.135 | 72.47 | 23.3 |
| 6.4 | 2.88 | 2.64 | 2.62 | -0.17 | -0.30 | 0.22 | 4.81 | 4.11 | 4.61 | 0.24 | 0.48 | 0.12 | 1.997 | 1.129 | 73.24 | 22.2 |
| 6.5 | 2.42 | 3.01 | 2.53 | -0.20 | -0.41 | 0.05 | 6.35 | 4.22 | 4.42 | -0.07 | 0.00 | 0.22 | 2.038 | 1.226 | 80.74 | 23.9 |
| 6.6 | 1.55 | 2.39 | 2.33 | -0.17 | -0.25 | -0.01 | 4.99 | 4.35 | 4.33 | 0.08 | -0.12 | 0.07 | 1.884 | 1.209 | 80.90 | 23.1 |
| 6.7 | 1.01 | 2.57 | 1.94 | -0.03 | 0.03 | -0.17 | 4.83 | 4.13 | 4.39 | -0.17 | -0.25 | 0.06 | 1.825 | 1.219 | 82.79 | 23.2 |
| 6.8 | 1.42 | 2.29 | 1.90 | 0.03 | -0.05 | 0.03 | 3.50 | 4.23 | 3.65 | -0.05 | -0.06 | -0.14 | 1.746 | 1.086 | 74.85 | 20.0 |
| 6.9 | 2.26 | 2.08 | 2.37 | 0.10 | 0.01 | 0.23 | 3.50 | 4.12 | 3.64 | 0.04 | -0.13 | -0.11 | 1.817 | 1.034 | 72.28 | 19.3 |
| 7.0 | 2.40 | 1.90 | 2.07 | 0.02 | 0.14 | 0.23 | 3.99 | 4.08 | 3.78 | 0.20 | -0.02 | 0.24 | 1.817 | 1.086 | 77.08 | 20.3 |
| 7.1 | 2.29 | 1.57 | 2.08 | -0.05 | 0.02 | 0.03 | 4.09 | 4.31 | 3.82 | 0.06 | 0.11 | 0.17 | 1.804 | 1.129 | 81.26 | 21.1 |
| 7.2 | 2.26 | 1.32 | 1.57 | -0.03 | -0.12 | -0.17 | 3.82 | 3.32 | 3.64 | 0.03 | -0.02 | 0.32 | 1.687 | 1.064 | 77.66 | 19.3 |
| 7.3 | 2.52 | 1.64 | 1.76 | -0.05 | -0.06 | -0.28 | 4.60 | 3.26 | 3.36 | 0.01 | 0.00 | 0.08 | 1.761 | 1.061 | 78.53 | 19.5 |
| 7.4 | 1.94 | 1.67 | 1.96 | -0.02 | 0.02 | -0.18 | 4.77 | 2.95 | 3.11 | 0.12 | -0.13 | -0.14 | 1.721 | 1.049 | 78.66 | 18.8 |
| 7.5 | 1.50 | 2.06 | 2.01 | -0.29 | 0.03 | 0.04 | 4.30 | 2.82 | 3.16 | -0.07 | -0.09 | -0.18 | 1.696 | 1.010 | 76.79 | 18.1 |
| 7.6 | 1.57 | 2.12 | 2.13 | -0.02 | 0.14 | 0.02 | 5.12 | 3.31 | 3.54 | -0.31 | -0.03 | -0.03 | 1.786 | 1.117 | 86.05 | 20.6 |
| 7.7 | 0.74 | 2.20 | 2.07 | 0.22 | 0.03 | 0.02 | 5.15 | 3.30 | 3.35 | -0.07 | -0.09 | -0.05 | 1.724 | 1.141 | 89.08 | 21.1 |
| 7.8 | 0.20 | 2.02 | 2.01 | 0.07 | 0.22 | 0.02 | 5.29 | 3.76 | 3.86 | 0.07 | 0.03 | -0.08 | 1.722 | 1.249 | 98.72 | 23.5 |
| 7.9 | -0.25 | 1.74 | 1.82 | 0.03 | -0.03 | 0.13 | 4.43 | 3.71 | 3.83 | 0.03 | 0.26 | -0.10 | 1.620 | 1.232 | 98.67 | 23.4 |
| 8.0 | -0.49 | 1.63 | 1.62 | -0.02 | -0.05 | 0.16 | 3.73 | 3.37 | 3.66 | 0.09 | -0.01 | -0.05 | 1.520 | 1.179 | 95.59 | 22.7 |
| 8.1 | 0.02 | 1.93 | 1.50 | -0.06 | 0.00 | 0.16 | 3.29 | 3.71 | 3.88 | 0.06 | -0.02 | 0.16 | 1.574 | 1.152 | 94.60 | 21.8 |
| 8.2 | 0.24 | 1.67 | 1.21 | 0.08 | 0.06 | -0.02 | 3.09 | 3.73 | 3.60 | -0.07 | -0.02 | 0.18 | 1.528 | 1.137 | 94.49 | 21.0 |
| 8.3 | 0.08 | 1.45 | 1.57 | 0.03 | 0.02 | -0.04 | 3.14 | 3.47 | 3.38 | 0.04 | -0.01 | 0.10 | 1.504 | 1.108 | 93.17 | 20.5 |
| 8.4 | 0.00 | 1.29 | 1.38 | 0.07 | 0.14 | 0.00 | 2.90 | 3.57 | 3.66 | -0.04 | -0.01 | 0.04 | 1.481 | 1.141 | 97.12 | 21.4 |
| 8.5 | 0.15 | 1.38 | 1.16 | 0.08 | 0.09 | -0.13 | 3.02 | 3.48 | 3.67 | 0.14 | 0.18 | 0.00 | 1.485 | 1.142 | 98.40 | 21.2 |
| 8.6 | 0.00 | 1.43 | 1.32 | -0.06 | -0.13 | 0.03 | 2.70 | 3.67 | 3.76 | 0.07 | 0.14 | 0.04 | 1.486 | 1.137 | 99.08 | 21.3 |
| 8.7 | -0.16 | 0.97 | 0.84 | -0.02 | -0.10 | 0.00 | 2.31 | 3.57 | 3.33 | -0.06 | -0.07 | 0.07 | 1.354 | 1.133 | 99.94 | 21.6 |
| 8.8 | 0.30 | 1.03 | 0.81 | 0.06 | 0.02 | -0.03 | 2.20 | 3.52 | 3.70 | 0.10 | -0.03 | 0.09 | 1.403 | 1.118 | 99.76 | 20.3 |
| 8.9 | 0.39 | 0.99 | 0.57 | -0.01 | 0.06 | -0.07 | 2.20 | 3.76 | 3.53 | 0.05 | -0.04 | -0.02 | 1.393 | 1.135 | 102.39 | 20.6 |
| 9.0 | 0.53 | 0.57 | 0.48 | -0.06 | 0.02 | 0.04 | 2.17 | 3.59 | 3.17 | 0.05 | 0.06 | 0.13 | 1.332 | 1.118 | 101.95 | 20.1 |
| 9.1 | 0.54 | 0.16 | 0.47 | -0.07 | 0.07 | -0.23 | 2.31 | 3.27 | 3.09 | 0.03 | 0.04 | 0.02 | 1.285 | 1.124 | 103.66 | 20.6 |
| 9.2 | 0.45 | 0.32 | 0.60 | -0.03 | 0.00 | -0.16 | 2.08 | 2.91 | 2.89 | 0.03 | 0.06 | -0.13 | 1.250 | 1.052 | 98.05 | 18.9 |
| 9.3 | 0.70 | 0.43 | 0.35 | -0.05 | 0.06 | 0.02 | 2.21 | 3.04 | 3.28 | 0.02 | 0.03 | -0.08 | 1.299 | 1.093 | 103.03 | 19.6 |
| 9.4 | 0.59 | 0.18 | 0.21 | -0.03 | 0.03 | 0.04 | 2.13 | 3.03 | 2.88 | -0.04 | 0.12 | 0.02 | 1.230 | 1.089 | 103.73 | 19.9 |
| 9.5 | 0.54 | 0.12 | 0.21 | -0.01 | -0.10 | -0.06 | 2.06 | 2.60 | 2.58 | 0.04 | 0.11 | -0.04 | 1.167 | 1.034 | 99.55 | 19.0 |
| 9.6 | 0.71 | 0.24 | 0.20 | -0.13 | -0.14 | 0.02 | 2.18 | 2.41 | 2.52 | 0.00 | 0.00 | -0.03 | 1.180 | 1.005 | 97.74 | 18.2 |
| 9.7 | 0.67 | 0.43 | 0.40 | 0.04 | -0.07 | 0.00 | 2.29 | 2.42 | 2.40 | -0.09 | -0.02 | -0.08 | 1.210 | 0.980 | 96.36 | 17.2 |
| 9.8 | 0.48 | 0.33 | 0.39 | 0.05 | -0.09 | 0.06 | 2.08 | 2.37 | 2.40 | 0.01 | -0.05 | -0.02 | 1.165 | 0.979 | 97.21 | 17.4 |
| 9.9 | 0.53 | 0.41 | 0.37 | 0.06 | 0.03 | 0.04 | 1.93 | 2.25 | 2.26 | 0.04 | -0.07 | 0.01 | 1.147 | 0.937 | 94.01 | 16.4 |
| 10.0 | 0.65 | 0.53 | 0.68 | 0.03 | 0.04 | 0.05 | 2.05 | 2.32 | 2.25 | 0.05 | 0.08 | 0.11 | 1.207 | 0.915 | 92.73 | 15.4 |
| 10.1 | 0.51 | 0.50 | 0.44 | -0.04 | -0.06 | -0.11 | 1.97 | 2.23 | 2.37 | 0.06 | -0.02 | 0.06 | 1.167 | 0.939 | 96.08 | 16.3 |
| 10.2 | 0.44 | 0.47 | 0.40 | -0.06 | -0.02 | -0.05 | 1.81 | 2.27 | 2.23 | 0.02 | 0.04 | -0.01 | 1.137 | 0.925 | 95.65 | 16.1 |
| 10.3 | 0.56 | 0.25 | 0.32 | -0.06 | -0.08 | -0.02 | 1.84 | 2.33 | 2.41 | -0.03 | 0.00 | -0.08 | 1.141 | 0.962 | 100.47 | 17.1 |
| 10.4 | 0.78 | 0.45 | 0.36 | -0.03 | -0.03 | 0.00 | 1.60 | 1.96 | 1.94 | -0.01 | -0.03 | 0.02 | 1.104 | 0.829 | 87.38 | 13.7 |
| 10.5 | 0.74 | 0.27 | 0.34 | -0.08 | -0.01 | -0.05 | 1.85 | 2.01 | 1.98 | 0.00 | -0.02 | -0.01 | 1.107 | 0.880 | 93.64 | 15.2 |
| 10.6 | 0.70 | 0.42 | 0.43 | -0.02 | -0.04 | -0.04 | 1.97 | 1.72 | 1.81 | -0.07 | 0.00 | -0.02 | 1.101 | 0.832 | 89.41 | 13.9 |
| 10.7 | 0.64 | 0.70 | 0.67 | 0.05 | -0.02 | -0.04 | 1.90 | 1.91 | 1.90 | -0.04 | -0.04 | -0.10 | 1.159 | 0.821 | 89.08 | 13.1 |
| 10.8 | 0.51 | 0.67 | 0.61 | 0.06 | 0.03 | 0.03 | 1.73 | 1.98 | 1.98 | -0.03 | -0.06 | -0.07 | 1.137 | 0.833 | 91.22 | 13.6 |
| 10.9 | 0.60 | 0.64 | 0.56 | 0.01 | 0.06 | 0.03 | 1.68 | 2.01 | 1.94 | 0.07 | 0.02 | -0.03 | 1.134 | 0.828 | 91.46 | 13.4 |
| 11.0 | 0.70 | 0.64 | 0.76 | -0.01 | -0.01 | 0.01 | 1.65 | 2.19 | 2.10 | -0.01 | -0.01 | 0.00 | 1.183 | 0.837 | 93.35 | 13.4 |
| 11.1 | 0.61 | 0.40 | 0.37 | 0.03 | -0.01 | 0.01 | 1.62 | 2.19 | 2.32 | 0.03 | 0.03 | -0.04 | 1.130 | 0.904 | 101.73 | 15.5 |
| 11.2 | 0.77 | 0.27 | 0.23 | -0.03 | -0.02 | 0.02 | 1.49 | 2.01 | 1.99 | 0.06 | -0.02 | -0.05 | 1.073 | 0.852 | 96.74 | 14.6 |
| 11.3 | 0.84 | 0.18 | 0.22 | -0.01 | 0.04 | 0.09 | 1.48 | 1.77 | 1.72 | -0.02 | -0.02 | -0.04 | 1.029 | 0.805 | 92.18 | 14.0 |
| 11.4 | 0.95 | 0.41 | 0.34 | 0.00 | 0.00 | 0.08 | 1.55 | 1.66 | 1.71 | 0.05 | 0.02 | 0.05 | 1.074 | 0.765 | 88.36 | 12.5 |
| 11.5 | 1.08 | 0.36 | 0.36 | -0.04 | -0.03 | -0.02 | 1.71 | 1.69 | 1.69 | 0.04 | -0.03 | 0.05 | 1.095 | 0.774 | 90.17 | 12.8 |
| 11.6 | 0.92 | 0.34 | 0.31 | -0.03 | 0.01 | 0.03 | 1.82 | 1.67 | 1.65 | 0.00 | -0.04 | 0.02 | 1.076 | 0.796 | 93.56 | 13.4 |
| 11.7 | 0.85 | 0.30 | 0.31 | -0.03 | 0.01 | 0.02 | 1.79 | 1.55 | 1.54 | 0.00 | -0.02 | 0.03 | 1.045 | 0.778 | 92.20 | 13.1 |
| 11.8 | 0.74 | 0.29 | 0.27 | 0.03 | 0.07 | -0.01 | 1.68 | 1.30 | 1.33 | 0.01 | 0.00 | 0.02 | 0.984 | 0.730 | 87.29 | 12.4 |
| 11.9 | 0.84 | 0.42 | 0.45 | 0.01 | 0.04 | 0.00 | 1.74 | 1.30 | 1.25 | 0.02 | 0.04 | 0.05 | 1.027 | 0.697 | 84.04 | 10.9 |
| 12.0 | 0.96 | 0.65 | 0.66 | -0.03 | -0.01 | -0.02 | 1.72 | 1.16 | 1.17 | 0.00 | 0.05 | 0.00 | 1.072 | 0.629 | 76.54 | 8.7 |
| 12.1 | 0.87 | 0.78 | 0.71 | 0.01 | 0.00 | 0.02 | 1.98 | 1.31 | 1.30 | 0.02 | 0.01 | -0.02 | 1.121 | 0.682 | 83.68 | 9.6 |
| 12.2 | 0.65 | 0.81 | 0.76 | -0.03 | 0.01 | 0.00 | 2.07 | 1.45 | 1.43 | 0.03 | 0.02 | 0.06 | 1.129 | 0.731 | 90.43 | 10.8 |
| 12.3 | 0.68 | 0.84 | 0.85 | 0.01 | -0.03 | 0.02 | 1.94 | 1.55 | 1.48 | 0.05 | 0.04 | 0.04 | 1.146 | 0.724 | 90.28 | 10.6 |
| 12.4 | 0.46 | 0.68 | 0.67 | -0.07 | -0.01 | -0.06 | 1.90 | 1.48 | 1.47 | 0.02 | -0.01 | 0.05 | 1.080 | 0.749 | 94.08 | 11.6 |
| 12.5 | 0.50 | 0.79 | 0.77 | -0.05 | -0.01 | -0.05 | 1.68 | 1.54 | 1.49 | 0.03 | 0.01 | -0.01 | 1.096 | 0.716 | 90.73 | 10.7 |
| 12.6 | 0.59 | 0.72 | 0.78 | -0.05 | -0.02 | -0.02 | 1.61 | 1.53 | 1.50 | -0.04 | 0.00 | -0.02 | 1.093 | 0.706 | 90.20 | 10.4 |
| 12.7 | 0.64 | 0.74 | 0.73 | -0.03 | -0.02 | -0.04 | 1.76 | 1.59 | 1.60 | -0.05 | -0.01 | 0.01 | 1.117 | 0.738 | 94.97 | 11.1 |
| 12.8 | 0.65 | 0.77 | 0.77 | -0.01 | -0.03 | -0.03 | 1.87 | 1.54 | 1.50 | 0.01 | -0.02 | -0.01 | 1.122 | 0.728 | 94.44 | 10.8 |
| 12.9 | 0.37 | 0.68 | 0.66 | -0.04 | 0.03 | -0.02 | 1.78 | 1.60 | 1.59 | -0.04 | 0.00 | -0.08 | 1.078 | 0.767 | 100.35 | 12.2 |
| 13.0 | 0.47 | 0.61 | 0.65 | -0.02 | 0.00 | 0.06 | 1.70 | 1.56 | 1.54 | -0.02 | 0.01 | -0.05 | 1.069 | 0.750 | 98.84 | 11.7 |
| 13.1 | 0.46 | 0.64 | 0.59 | 0.00 | 0.00 | 0.02 | 1.60 | 1.45 | 1.44 | 0.00 | 0.00 | 0.03 | 1.040 | 0.719 | 95.44 | 11.1 |
| 13.2 | 0.36 | 0.62 | 0.65 | -0.04 | 0.02 | -0.01 | 1.63 | 1.49 | 1.39 | 0.02 | 0.05 | -0.01 | 1.035 | 0.726 | 97.18 | 11.4 |
| 13.3 | 0.39 | 0.55 | 0.68 | -0.07 | -0.02 | 0.00 | 1.44 | 1.44 | 1.43 | -0.03 | 0.04 | 0.00 | 1.019 | 0.706 | 95.17 | 11.0 |
| 13.5 | 0.49 | 0.60 | 0.62 | 0.02 | -0.01 | 0.04 | 1.38 | 1.38 | 1.41 | -0.07 | -0.01 | -0.05 | 1.018 | 0.684 | 93.57 | 10.3 |
| 14.0 | 0.60 | 0.76 | 0.82 | 0.04 | 0.01 | -0.04 | 1.47 | 1.37 | 1.33 | 0.01 | 0.00 | 0.03 | 1.072 | 0.648 | 91.96 | 9.1 |
| 14.5 | 0.67 | 0.76 | 0.71 | -0.01 | 0.00 | -0.05 | 1.50 | 1.28 | 1.33 | 0.00 | 0.00 | -0.03 | 1.063 | 0.646 | 94.89 | 9.0 |
| 15.0 | 0.36 | 0.73 | 0.66 | 0.01 | -0.01 | -0.01 | 1.28 | 1.30 | 1.34 | -0.04 | 0.01 | 0.00 | 1.004 | 0.651 | 98.90 | 9.7 |
| 15.5 | 0.31 | 0.55 | 0.53 | 0.00 | -0.01 | 0.01 | 1.47 | 1.20 | 1.21 | 0.01 | -0.01 | 0.00 | 0.959 | 0.675 | 106.01 | 10.7 |
| 16.0 | 0.12 | 0.71 | 0.73 | 0.00 | 0.02 | 0.01 | 1.29 | 1.29 | 1.18 | -0.01 | -0.02 | 0.01 | 0.969 | 0.646 | 104.70 | 10.4 |
| 16.5 | 0.03 | 0.67 | 0.68 | -0.02 | 0.02 | -0.01 | 0.99 | 1.05 | 1.06 | 0.00 | -0.02 | 0.01 | 0.892 | 0.580 | 96.94 | 10.1 |
| 17.0 | 0.20 | 0.73 | 0.80 | -0.01 | 0.02 | 0.01 | 0.76 | 1.05 | 0.99 | 0.01 | -0.01 | 0.00 | 0.915 | 0.511 | 88.00 | 8.0 |
| 17.5 | 0.28 | 0.96 | 0.92 | 0.01 | 0.00 | 0.00 | 0.70 | 1.20 | 1.25 | -0.02 | 0.01 | -0.02 | 0.998 | 0.526 | 93.23 | 7.7 |
| 18.0 | 0.39 | 0.82 | 0.83 | -0.01 | 0.02 | 0.00 | 0.68 | 1.50 | 1.48 | -0.02 | 0.01 | 0.01 | 1.018 | 0.599 | 109.36 | 8.7 |
| 18.5 | 0.46 | 0.58 | 0.55 | 0.02 | -0.01 | 0.00 | 0.69 | 1.49 | 1.47 | -0.01 | -0.02 | -0.03 | 0.964 | 0.631 | 118.35 | 9.5 |
| 19.0 | 0.41 | 0.37 | 0.39 | -0.01 | 0.02 | 0.01 | 0.68 | 1.25 | 1.26 | 0.00 | 0.00 | 0.02 | 0.871 | 0.610 | 117.43 | 10.0 |
| 19.5 | 0.47 | 0.40 | 0.46 | -0.02 | 0.02 | -0.01 | 0.57 | 1.22 | 1.20 | -0.01 | 0.01 | 0.03 | 0.876 | 0.569 | 112.53 | 8.8 |
| 20.0 | 0.52 | 0.34 | 0.32 | 0.00 | 0.01 | -0.03 | 0.50 | 1.14 | 1.13 | -0.02 | 0.01 | -0.03 | 0.836 | 0.552 | 111.84 | 9.0 |
| 20.5 | 0.61 | 0.33 | 0.33 | 0.01 | 0.00 | -0.02 | 0.51 | 1.02 | 1.03 | 0.02 | 0.00 | 0.02 | 0.829 | 0.515 | 107.05 | 8.3 |
| 21.0 | 0.67 | 0.32 | 0.30 | 0.00 | 0.00 | 0.00 | 0.51 | 0.95 | 0.94 | 0.00 | 0.00 | 0.00 | 0.818 | 0.489 | 104.05 | 8.0 |
| 21.5 | 0.79 | 0.45 | 0.48 | -0.01 | 0.00 | 0.02 | 0.69 | 0.99 | 0.96 | 0.00 | 0.00 | 0.00 | 0.901 | 0.487 | 106.22 | 6.7 |
| 22.0 | 0.60 | 0.30 | 0.29 | 0.01 | 0.01 | 0.01 | 0.79 | 0.99 | 0.99 | 0.01 | 0.01 | 0.01 | 0.837 | 0.551 | 122.84 | 9.2 |
| 22.5 | 0.52 | 0.06 | 0.10 | 0.02 | 0.00 | 0.01 | 0.74 | 0.98 | 1.00 | -0.02 | 0.00 | -0.01 | 0.763 | 0.594 | 135.56 | 12.2 |
| 23.0 | 0.46 | 0.17 | 0.18 | 0.01 | -0.02 | 0.02 | 0.73 | 0.72 | 0.73 | 0.00 | 0.00 | -0.01 | 0.724 | 0.502 | 117.00 | 10.6 |
| 23.5 | 0.44 | 0.20 | 0.21 | 0.00 | 0.00 | 0.00 | 0.63 | 0.67 | 0.68 | 0.01 | -0.01 | 0.00 | 0.708 | 0.468 | 111.58 | 10.0 |
| 24.0 | 0.42 | 0.19 | 0.16 | 0.00 | 0.00 | 0.01 | 0.53 | 0.51 | 0.52 | -0.01 | 0.00 | 0.00 | 0.646 | 0.400 | 97.40 | 10.5 |
| 24.5 | 0.48 | 0.24 | 0.23 | 0.00 | -0.01 | 0.01 | 0.47 | 0.48 | 0.48 | -0.01 | 0.00 | 0.01 | 0.666 | 0.358 | 88.82 | 8.7 |
| 25.0 | 0.47 | 0.32 | 0.31 | 0.01 | 0.00 | 0.00 | 0.52 | 0.48 | 0.48 | 0.01 | 0.00 | 0.01 | 0.702 | 0.353 | 89.48 | 7.3 |

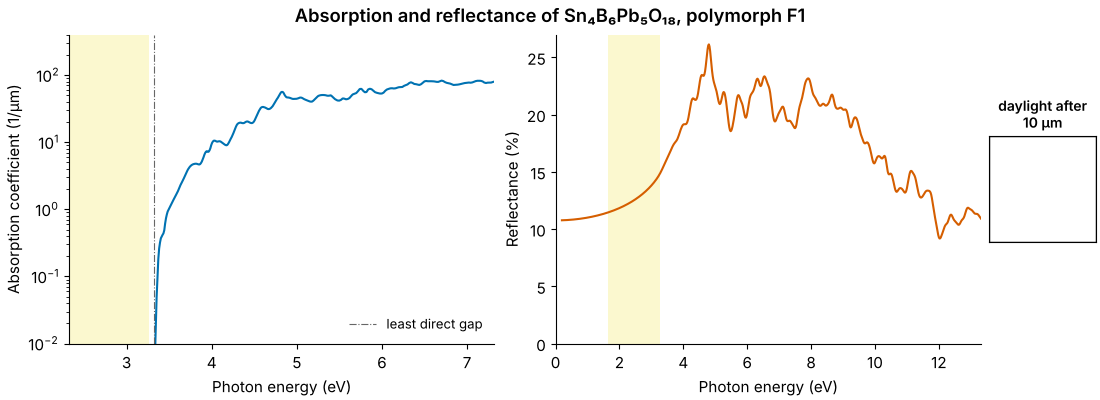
Ordering F1-7 (P1). The absorption coefficient of the mean permittivity (left), and the reflectance face on as a mean over polarisations, smoothed by 0.05 eV (middle), moved up by 0.51 eV to HSE06's gap. Yellow marks the visible range. The square is the colour of daylight after 10 µm of the crystal, with no loss to reflection.

Daylight that has passed 10 µm of the crystal has the CIELAB coordinates L* 100, a* 0, b* 0, which is colourless. With no shift it has L* 100, a* -7, b* 12, which is pale yellow-green. Daylight and the eye are the CIE's standards, D65 and the observer of 1931. Excitons, which are left out, absorb below the gap, and so could colour it.

These are the most prominent peaks of the mean ε₂ between bands below 13 eV, after smoothing by 0.1 eV. The shares are those of the transitions within 0.25 eV of each, by the shells on which they start and end.

| Energy (eV) | ε₂ | Largest shares |
| --- | --- | --- |
| 4.82 | 4.61 | O p → Pb p 16%, O p → Sn p 15% and O p → O p 13% |
| 6.36 | 4.70 | O p → Pb p 25%, O p → O p 16% and O p → Sn p 13% |

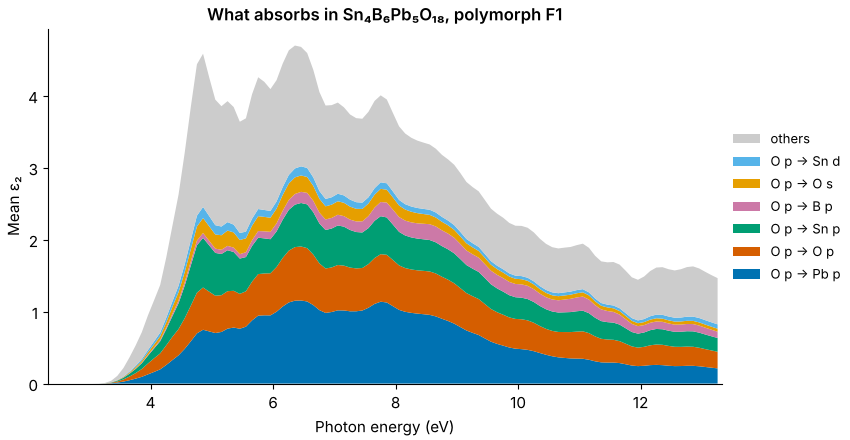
Ordering F1-7 (P1). The mean ε₂, moved up by 0.51 eV to HSE06's gap, smoothed by 0.1 eV and split by the shells on which its transitions start and end. The shares are those at the coarser mesh's points, by the states' weights in the atoms' spheres.

#### Energy loss and films

A fast electron loses energy in proportion to −Im(1/ε), which peaks at a plasmon, where ε₁ passes through zero. A peak at which ε₁ stays far from zero comes from transitions between bands, and the main plasmon can lie above the range shown. Local fields, which are left out, move such peaks, and transitions above 30 eV count here only by their static part. The curve is highest near the end of its range, and isn't reliable there, since local fields can damp such a rise strongly and the calculated bands are running out.

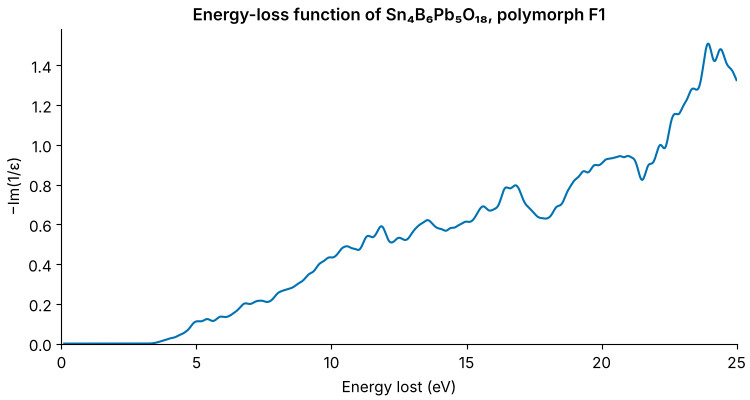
Ordering F1-7 (P1). The loss function of the mean permittivity, as fast electrons would see it at small angles, moved up by 0.51 eV to HSE06's gap, smoothed by 0.1 eV.

| Peak (eV) | −Im(1/ε) | ε₁ there | ε₂ there |
| --- | --- | --- | --- |
| 16.82 | 0.80 | 0.49 | 0.96 |
| 23.94 | 1.51 | 0.23 | 0.53 |

A free-standing film of thickness d passes the share |(1 − r²) e^(iδ) / (1 − r² e^(2iδ))|² of the light, with r = (√ε − 1)/(√ε + 1) and δ = 2π √ε d/λ. The table gives it in %, for the mean permittivity.

| Wavelength (nm) | 50 nm | 200 nm | 1000 nm |
| --- | --- | --- | --- |
| 193 | 2.2 | 0.0 | 0.0 |
| 248 | 8.1 | 0.0 | 0.0 |
| 355 | 56.6 | 49.0 | 26.6 |
| 405 | 57.3 | 83.6 | 86.4 |
| 486 | 61.0 | 73.3 | 67.3 |
| 589 | 67.1 | 64.2 | 99.9 |
| 656 | 70.8 | 77.5 | 80.2 |
| 1064 | 85.2 | 78.2 | 78.9 |
| 1550 | 92.2 | 64.5 | 65.4 |
| 2500 | 96.8 | 72.3 | 66.4 |

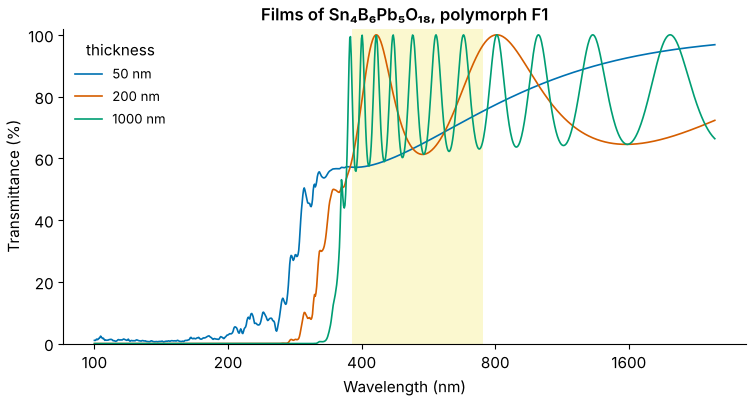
Ordering F1-7 (P1). The transmittance of free-standing films of fine grains, with their interference fringes, moved up by 0.51 eV to HSE06's gap. Yellow marks the visible range.

#### Refractive index

Under the gap the principal indices are the roots of the tensor's eigenvalues, and the birefringence is the greatest less the least. The lattice's part, which lowers the index in the infrared, is left out.

| Wavelength (nm) | Least | Middle | Greatest | Mean | Birefringence |
| --- | --- | --- | --- | --- | --- |
| 405 | 2.098 | 2.228 | 2.261 | 2.196 | 0.163 |
| 486 | 2.032 | 2.134 | 2.156 | 2.107 | 0.124 |
| 589 | 1.992 | 2.082 | 2.100 | 2.058 | 0.107 |
| 656 | 1.978 | 2.063 | 2.079 | 2.040 | 0.102 |
| 1064 | 1.943 | 2.020 | 2.033 | 1.999 | 0.091 |
| 1550 | 1.932 | 2.007 | 2.020 | 1.987 | 0.088 |
| 2500 | 1.927 | 2.000 | 2.013 | 1.980 | 0.086 |
| 5000 | 1.924 | 1.997 | 2.010 | 1.977 | 0.085 |

The Abbe number is (n₅₈₉ − 1)/(n₄₈₆ − n₆₅₆) = 1.0581/0.06713 = 16. Infrared phonons and excitons, which are missing, would both lower it.

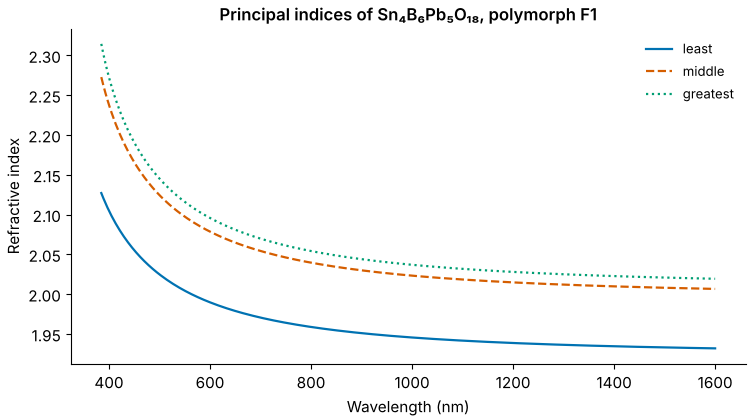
Ordering F1-7 (P1). The three principal refractive indices where the crystal doesn't absorb by direct transitions, moved up by 0.51 eV to HSE06's gap. The lattice's part is left out.

Up to 2.49 eV the mean permittivity fits Sellmeier's form n² = 2.1990 + 1.7077 λ²/(λ² − 0.05639), with λ in µm, and misses by 1.9e-04 as a root mean square. From it come the group index, n − λ dn/dλ, and the dispersion of the group velocity, λ³/(2πc²) d²n/dλ². The lattice's part, which turns the dispersion negative in the infrared, is left out.

| Wavelength (nm) | Index | Group index | Dispersion (fs²/mm) |
| --- | --- | --- | --- |
| 589 | 2.059 | 2.251 | 738 |
| 656 | 2.041 | 2.186 | 596 |
| 1064 | 1.999 | 2.046 | 283 |
| 1550 | 1.987 | 2.008 | 179 |
| 2500 | 1.980 | 1.988 | 106 |

#### Excitons

The gap is indirect, so this is the exciton between the two band edges, and not the one that light makes directly. The band structure's run gave the edges' curvatures along x, y and z, as inverse masses in units of the free electron's: 1.186, 0.147, 0.142 for holes and 0.210, 0.509, 0.908 for electrons. Their means are 0.492 and 0.542, so the reduced mass is μ = 1/(0.492 + 0.542) = 0.967. With the electronic permittivity ε = 3.91, the hydrogen model binds an exciton by 13.606 eV × μ/ε² = 862 meV, at a radius of 0.529 Å × ε/μ = 2.1 Å. That radius is under 8 Å, the least at which the model is trusted here, so the number only says that the exciton is tightly bound.

#### As a solar absorber

A film of thickness d with a mirror behind it absorbs the share 1 − exp(−2αd) of each energy in the standard spectrum AM1.5G (ASTM G173, 1000 W/m²), which gives its short-circuit current J. Its dark current is taken as the emission of a perfect absorber with its gap of 3.2605 eV, without spin–orbit coupling, at 300 K: J₀ = 2πq (kT)³ (x² + 2x + 2) exp(−x)/(h³c²) = 7.44e-49 mA/cm², with q the electron's charge and x the gap over kT. So a weak edge lowers the current, and isn't allowed to raise the open-circuit voltage, V = kT ln(J/J₀ + 1)/q. The efficiency is the greatest power on the diode's curve, J × V × the fill factor, over the sunlight's. All the sunlight above the gap would give 0.9 mA/cm² and 2.5%, which is Shockley and Queisser's limit. Defects, reflection and transport are left out.

| Thickness (nm) | J (mA/cm²) | Share of the light above the gap (%) | V (V) | Fill factor | Efficiency (%) |
| --- | --- | --- | --- | --- | --- |
| 50 | 0.13 | 14 | 2.811 | 0.948 | 0.3 |
| 100 | 0.21 | 23 | 2.825 | 0.948 | 0.6 |
| 200 | 0.33 | 36 | 2.836 | 0.948 | 0.9 |
| 500 | 0.48 | 52 | 2.846 | 0.949 | 1.3 |
| 1000 | 0.57 | 62 | 2.851 | 0.949 | 1.6 |
| 2000 | 0.64 | 69 | 2.853 | 0.949 | 1.7 |
| 5000 | 0.69 | 75 | 2.855 | 0.949 | 1.9 |

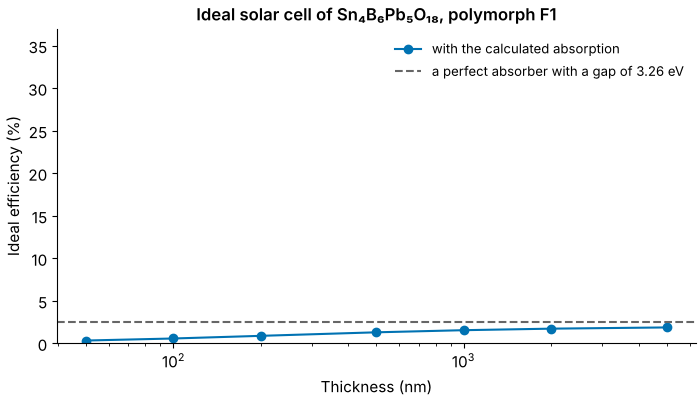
Ordering F1-7 (P1). An ideal solar cell's efficiency against the film's thickness, with two passes of the light and a perfect absorber's dark current.

#### Error bars

Each value was found again from the coarser mesh's spectrum, and with the gap raised by its own error bar. Its error bar is the root of the sum of the two changes' squares. That covers the sampling of the Brillouin zone alone. The last column has each value with r²SCAN+rVV10's own gap, and so shows how much it hangs on the functional. Neither covers excitons, local fields or the lattice's motion.

|  | Finer mesh | Coarser mesh | Gap raised by its error bar | ± | With no shift |
| --- | --- | --- | --- | --- | --- |
| Mean electronic permittivity after the shift | 3.906 | 3.907 | 3.836 | 0.071 | 4.124 |
| Least principal permittivity | 3.700 | 3.703 | 3.636 | 0.063 | 3.893 |
| Greatest principal permittivity | 4.034 | 4.033 | 3.959 | 0.076 | 4.269 |
| Mean index at 589 nm | 2.0581 | 2.0583 | 2.0323 | 0.0258 | 2.1424 |
| Birefringence at 589 nm without local fields | 0.1071 | 0.1060 | 0.1015 | 0.0057 | 0.1289 |
| Abbe number | 15.8 | 15.7 | 17.4 | 1.6 | 11.2 |
| Energy at which absorption first reaches 1 per µm (eV) | 3.495 | 3.541 | 3.670 | 0.181 | 3.017 |
| Absorption 0.5 eV above the least direct gap (1/µm) | 4.78 | 8.24 | 5.01 | 3.47 | 4.12 |
| Absorption 1 eV above the least direct gap (1/µm) | 19.43 | 15.97 | 20.30 | 3.56 | 17.05 |
| Ideal solar efficiency of a 500 nm film (%) | 1.30 | 1.28 | 0.67 | 0.63 | 4.41 |
| Ideal solar efficiency of a 2 µm film (%) | 1.73 | 1.86 | 0.98 | 0.77 | 5.67 |
| Solar limit of a perfect absorber with the same gap (%) | 2.51 | 2.51 | 1.50 | 1.00 | 7.88 |
| Reflectance at 589 nm (%) | 11.97 | 11.97 | 11.59 | 0.38 | 13.22 |

The error bar of HSE06's gaps is the 0.1845 eV between its two meshes, and covers the mesh alone.

### Means over the orderings

The weights are scaled to add to one: 0.808 and 0.192. The spread is the weighted standard deviation, and the error bar is the weighted mean of the orderings' own.

|  | F1-3 (P1) | F1-7 (P1) | Weighted mean | Spread |
| --- | --- | --- | --- | --- |
| Gap in r²SCAN+rVV10 (eV) | 2.88 | 2.75 | 2.86 | 0.05 |
| Least direct gap in r²SCAN+rVV10 (eV) | 2.93 | 2.82 | 2.91 | 0.05 |
| Gap in HSE06 (eV) | 3.39 | 3.26 | 3.36 ± 0.18 | 0.05 |
| Least direct gap after the shift (eV) | 3.44 | 3.32 | 3.41 ± 0.18 | 0.04 |
| Change of the gap by spin–orbit coupling (eV) | -0.09 | -0.09 | -0.09 | 0.00 |
| Gap in HSE06 with r²SCAN's spin–orbit change (eV) | 3.30 | 3.17 | 3.28 ± 0.18 | 0.05 |
| Mean electronic permittivity after the shift | 3.90 | 3.91 | 3.90 ± 0.07 | 0.00 |
| Most that the missing bands could add to it, by the sum rule | 0.47 | 0.48 | 0.47 | 0.00 |
| Least principal permittivity | 3.70 | 3.70 | 3.70 ± 0.06 | 0.00 |
| Greatest principal permittivity | 4.01 | 4.03 | 4.01 ± 0.07 | 0.01 |
| Mean permittivity with no shift | 4.12 | 4.12 | 4.12 | 0.00 |
| Mean index at 589 nm | 2.057 | 2.058 | 2.058 ± 0.025 | 0.000 |
| Birefringence at 589 nm without local fields | 0.099 | 0.107 | 0.101 ± 0.005 | 0.003 |
| Abbe number | 16 | 16 | 16 ± 2 | 0 |
| Energy at which absorption first reaches 1 per µm (eV) | 3.48 | 3.49 | 3.48 ± 0.18 | 0.01 |
| Absorption 0.5 eV above the least direct gap (1/µm) | 3.8 | 4.8 | 4.0 ± 1.0 | 0.4 |
| Absorption 1 eV above the least direct gap (1/µm) | 20.1 | 19.4 | 20.0 ± 2.3 | 0.3 |
| Ideal solar efficiency of a 500 nm film (%) | 1.3 | 1.3 | 1.3 ± 0.6 | 0.0 |
| Ideal solar efficiency of a 2 µm film (%) | 1.5 | 1.7 | 1.5 ± 0.7 | 0.1 |
| Solar limit of a perfect absorber with the same gap (%) | 1.8 | 2.5 | 1.9 ± 0.8 | 0.3 |
| Reflectance at 589 nm (%) | 12.0 | 12.0 | 12.0 ± 0.4 | 0.0 |

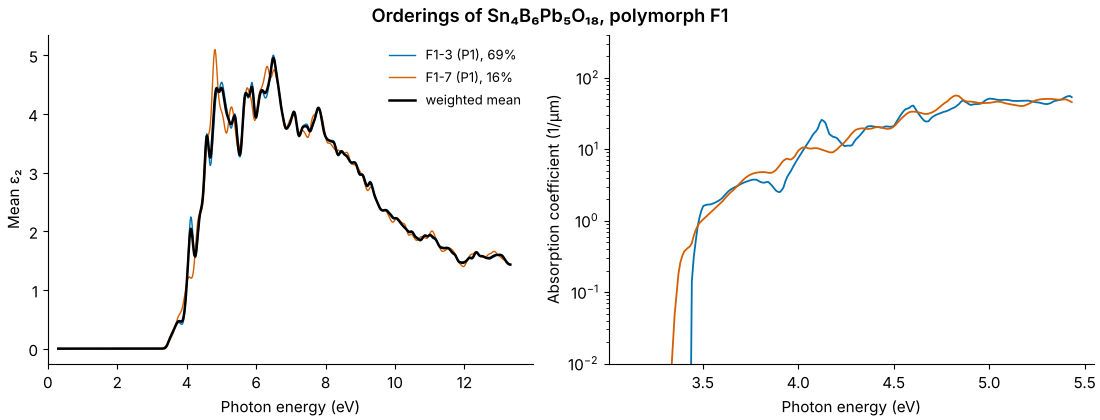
The mean ε₂ of each ordering, with the weight that it stands for at 300 K, and their weighted mean, smoothed by 0.05 eV (left), and each one's absorption near its edge (right). Any shift is each ordering's own.

### Limits

The shift rests on HSE06. Another hybrid can give another gap, which the error bars don't cover.

The exciton's radius is too small for the hydrogen model, so its binding is only a rough size.

Local fields differ between the axes, so they can change the birefringence by far more than its error bar here. A self-consistent response to a field includes them, and this spectrum doesn't.

The search for the band edges of F1-3 (P1) left out the spectrum's 2×3×3 mesh, which has a higher valence top. These are VASP's levels there in r²SCAN+rVV10.

```
 k-point     2 :       0.5000    0.0000    0.0000
  band No.  band energies     occupation
    130       1.1447      2.00000
    131       1.8672      2.00000
    132       4.7871      0.00000
    133       4.7932      0.00000
```

With them the gap is 4.6697 − 1.8672 = 2.802 eV and not 2.884, so HSE06's gap or the shift may be off by about as much.

The search for the band edges of F1-7 (P1) left out the spectrum's 2×3×3 mesh, which has a higher valence top. These are VASP's levels there in r²SCAN+rVV10.

```
 k-point     2 :       0.5000    0.0000    0.0000
  band No.  band energies     occupation
    130       1.1756      2.00000
    131       1.9147      2.00000
    132       4.7565      0.00000
    133       4.7907      0.00000
```

With them the gap is 4.5861 − 1.9147 = 2.671 eV and not 2.754, so HSE06's gap or the shift may be off by about as much.

```

mean electronic permittivity of F1-3 (P1) after the shift: 3.90 + 0.14 = 4.04, not 3.90 (4% more)
mean index at 589 nm: 2.091, not 2.057 (2% more)
local fields are still left out, and the other values, tables and pictures keep the first bands
wall time: 937 s on 16 CPU cores (AMD EPYC)
```

Further known sources of error: the limited number of empty bands; a numerical error that none of the above covers.

## Carrier masses

The bands are VASP's, in r²SCAN, with a Hubbard U where the polymorph has one.

### Carrier masses of Sn4B6Pb5O18 (F1)

The values are means over the orderings F1-1 (15%), F1-3 (69%) and F1-7 (16%), by the shares that they stand for at 300 K. Each is treated as a perfect crystal, so the scattering by disorder among them is left out.

### Ordering F1-1

#### The bands

The cell, in Å, is the one relaxed in r²SCAN+rVV10, with 33 atoms. Tensors below are in its Cartesian frame, directions in square brackets are the nearest short multiples of its vectors, within 8°, and k-points are fractions of its reciprocal vectors.

```
    0.0000     0.0000     8.2533
    8.7256     0.0000     0.0000
   -4.3628     7.5566     0.0000
```

The density was found in r²SCAN without spin–orbit coupling, in VASP, with plane waves to 500 eV on a 3×4×4 mesh. rVV10, which serves the forces, is left out.

VASP printed these iterations, with the energy, its change and the residuals:

```
       N       E                     dE             d eps       ncg     rms          rms(c)
DAV:   1    -0.594608941248E+03   -0.59461E+03   -0.60959E+00  5296   0.277E+01    0.207E+00
DAV:   2    -0.594668617817E+03   -0.59677E-01   -0.92848E-01  6480   0.801E+00    0.118E+00
DAV:   3    -0.594681656267E+03   -0.13038E-01   -0.20881E-01  6448   0.555E+00    0.573E-01
DAV:   4    -0.594683762240E+03   -0.21060E-02   -0.36725E-02  6480   0.203E+00    0.419E-01
DAV:   5    -0.594684219649E+03   -0.45741E-03   -0.78709E-03  5784   0.788E-01    0.220E-01
DAV:   6    -0.594683825328E+03    0.39432E-03   -0.44270E-03  5864   0.690E-01    0.408E-02
DAV:   7    -0.594683800987E+03    0.24341E-04   -0.73990E-04  4720   0.382E-01    0.195E-02
DAV:   8    -0.594683737746E+03    0.63241E-04   -0.22754E-04  3224   0.128E-01    0.204E-02
DAV:   9    -0.594683735082E+03    0.26640E-05   -0.29108E-05  2576   0.934E-02
   1 F= -.59468374E+03 E0= -.59468374E+03  d E =-.124895E-47
```

Transport needs the bands' slopes within a few kT of each edge, which a uniform mesh smooths over where a valley is narrow. So the levels were found on a 6×6×6 mesh, and its spacing was then halved, up to three times, wherever a band bends sharply near an edge. That gave 155 distinct k-points, 44 of them on the uniform mesh. 6 valence and 6 conduction bands come within 1.2 eV of the edges, and BoltzTraP2 fitted each by a Fourier series that reaches 91 Å in real space. The density, the levels and the fit took 6449 s on 16 CPUs (Intel Xeon @ 2.80GHz).

These are the levels in eV that VASP returned at those k-points, beginning with the nearest to either edge. V1 is the highest valence level and C1 the lowest conduction level.

| k | V3 | V2 | V1 | C1 | C2 | C3 |
| --- | --- | --- | --- | --- | --- | --- |
| (0.5, 0, 0.5) | 1.1846 | 1.4570 | 1.7166 | 4.6814 | 5.2347 | 5.3556 |
| (0.5, 0, 0) | 1.1449 | 1.1449 | 1.8529 | 4.8908 | 4.8908 | 5.5908 |
| (0.5, 0, 0.083) | 1.1502 | 1.1596 | 1.8471 | 4.8933 | 4.9022 | 5.4914 |
| (0.417, 0, 0.5) | 1.2036 | 1.4537 | 1.7128 | 4.6969 | 5.2487 | 5.3708 |
| (0.5, 0.083, 0.083) | 1.1639 | 1.1862 | 1.8356 | 4.8965 | 4.9178 | 5.4050 |
| (0.5, 0.083, 0.5) | 1.2084 | 1.4463 | 1.7165 | 4.7005 | 5.1975 | 5.3219 |
| (0.5, 0, 0.417) | 1.1838 | 1.4287 | 1.7333 | 4.7014 | 5.1970 | 5.3351 |
| (0.417, 0, 0) | 1.1120 | 1.1604 | 1.8322 | 4.8551 | 4.9171 | 5.5763 |
| (0.5, 0, 0.167) | 1.1620 | 1.2068 | 1.8300 | 4.8789 | 4.9432 | 5.3789 |
| (0.417, 0.5, −0.417) | 1.2509 | 1.4529 | 1.7249 | 4.7062 | 5.1994 | 5.3244 |
| (0.417, 0, 0.083) | 1.1276 | 1.1691 | 1.8276 | 4.8676 | 4.9184 | 5.4884 |
| (0.417, 0, −0.083) | 1.1248 | 1.1727 | 1.8274 | 4.8610 | 4.9267 | 5.4808 |
| (0.5, 0.083, 0.417) | 1.2096 | 1.4459 | 1.7165 | 4.7076 | 5.1314 | 5.3254 |
| (0.417, 0, 0.417) | 1.2050 | 1.4183 | 1.7311 | 4.7140 | 5.2240 | 5.3275 |
| (0.417, 0.167, −0.083) | 1.1654 | 1.1946 | 1.8190 | 4.8832 | 4.9188 | 5.4204 |
| (0.417, 0.5, −0.083) | 1.2480 | 1.4604 | 1.7214 | 4.7155 | 5.1244 | 5.3304 |
| (0.417, 0.083, 0.083) | 1.1359 | 1.1913 | 1.8169 | 4.8739 | 4.9400 | 5.3960 |
| (0.417, 0, −0.417) | 1.1982 | 1.4339 | 1.7245 | 4.7176 | 5.1936 | 5.3515 |
| (0.417, 0, 0.167) | 1.1683 | 1.1963 | 1.8139 | 4.8939 | 4.9170 | 5.4037 |
| (0.5, 0.083, 0.167) | 1.1848 | 1.2414 | 1.8133 | 4.8929 | 4.9257 | 5.3620 |
| (0.5, 0.083, −0.25) | 1.1827 | 1.2429 | 1.8133 | 4.8575 | 4.9784 | 5.3223 |
| (0.417, 0, −0.167) | 1.1499 | 1.2184 | 1.8124 | 4.8592 | 4.9637 | 5.3681 |
| (0.417, 0.083, 0.5) | 1.1858 | 1.4342 | 1.6999 | 4.7247 | 5.2222 | 5.3424 |
| (0.417, 0.083, 0.417) | 1.1902 | 1.4256 | 1.7036 | 4.7297 | 5.1634 | 5.3420 |
| (0.417, 0.25, −0.167) | 1.2117 | 1.2435 | 1.8027 | 4.8646 | 4.9515 | 5.3637 |
| (0.5, 0, 0.25) | 1.1734 | 1.2805 | 1.8027 | 4.8261 | 5.0171 | 5.3134 |
| (0.5, 0.083, −0.417) | 1.2044 | 1.3955 | 1.7455 | 4.7321 | 5.1694 | 5.2976 |
| (0.417, 0.25, −0.083) | 1.1958 | 1.2625 | 1.8011 | 4.8758 | 4.9354 | 5.3722 |
| (0.417, 0.417, −0.333) | 1.2468 | 1.3992 | 1.7502 | 4.7355 | 5.1635 | 5.3082 |
| (0.417, 0.083, 0.167) | 1.1671 | 1.2248 | 1.7969 | 4.9095 | 4.9178 | 5.3696 |
| (0.417, 0.083, −0.25) | 1.1531 | 1.2423 | 1.7953 | 4.8542 | 5.0002 | 5.3093 |
| (0.333, 0, 0.5) | 1.2433 | 1.4438 | 1.7016 | 4.7400 | 5.2887 | 5.4107 |
| (0.333, 0.5, −0.417) | 1.2914 | 1.4539 | 1.7232 | 4.7414 | 5.2241 | 5.3389 |
| (0.417, 0, 0.25) | 1.1915 | 1.2654 | 1.7919 | 4.8371 | 4.9972 | 5.3538 |
| (0.417, 0, −0.25) | 1.1720 | 1.2922 | 1.7878 | 4.8253 | 5.0301 | 5.3047 |
| (0.5, 0.167, 0.167) | 1.2231 | 1.2890 | 1.7864 | 4.8626 | 4.9405 | 5.3578 |
| (0.417, −0.417, −0.417) | 1.3042 | 1.4688 | 1.7172 | 4.7491 | 5.0719 | 5.1878 |
| (0.5, 0.167, 0.417) | 1.2648 | 1.4448 | 1.6990 | 4.7504 | 5.0820 | 5.1894 |
| (0.333, 0.5, −0.083) | 1.2850 | 1.4668 | 1.7174 | 4.7507 | 5.1453 | 5.3514 |
| (0.417, 0.333, −0.167) | 1.2484 | 1.3156 | 1.7829 | 4.8595 | 4.9321 | 5.3758 |
| (0.5, 0.083, −0.333) | 1.1964 | 1.3200 | 1.7819 | 4.7921 | 5.0751 | 5.2718 |
| (0.5, 0.083, 0.25) | 1.1997 | 1.3182 | 1.7818 | 4.8262 | 4.9724 | 5.3820 |
| (0.417, 0.5, −0.333) | 1.3009 | 1.4394 | 1.7319 | 4.7534 | 5.0645 | 5.2584 |
| (0.333, 0, 0.417) | 1.2455 | 1.4044 | 1.7178 | 4.7542 | 5.2515 | 5.3430 |
| (0.417, 0.083, −0.417) | 1.1794 | 1.3884 | 1.7272 | 4.7546 | 5.1868 | 5.3018 |
| (0.417, 0.333, −0.25) | 1.2343 | 1.3228 | 1.7791 | 4.7952 | 5.0513 | 5.3108 |
| (0.5, 0, 0.333) | 1.1807 | 1.3614 | 1.7680 | 4.7558 | 5.1134 | 5.2958 |
| (0.5, 0.167, 0.5) | 1.2605 | 1.4178 | 1.7163 | 4.7569 | 5.0675 | 5.2646 |
| (0.333, 0, −0.417) | 1.2320 | 1.4323 | 1.7062 | 4.7574 | 5.2165 | 5.3713 |
| (0.417, 0.333, −0.083) | 1.2204 | 1.3435 | 1.7748 | 4.8259 | 4.9720 | 5.3825 |
| (0.417, 0.417, −0.083) | 1.2380 | 1.4166 | 1.7440 | 4.7608 | 5.0352 | 5.3839 |
| (0.333, 0, 0) | 1.0696 | 1.1552 | 1.7712 | 4.8196 | 4.9262 | 5.5621 |
| (0.333, 0, 0.083) | 1.0942 | 1.1683 | 1.7698 | 4.8338 | 4.9280 | 5.4917 |
| (0.333, 0, −0.083) | 1.0937 | 1.1712 | 1.7694 | 4.8285 | 4.9356 | 5.4833 |
| (0.417, 0.083, 0.25) | 1.1872 | 1.2909 | 1.7681 | 4.8424 | 4.9803 | 5.3994 |
| (0.417, 0.167, 0.167) | 1.1876 | 1.2683 | 1.7681 | 4.8767 | 4.9585 | 5.3585 |
| (0.333, 0, 0.167) | 1.1564 | 1.1987 | 1.7651 | 4.8808 | 4.9143 | 5.4323 |
| (0.417, 0.083, −0.333) | 1.1690 | 1.3154 | 1.7637 | 4.8061 | 5.0955 | 5.2646 |
| (0.333, 0.25, −0.167) | 1.2202 | 1.2541 | 1.7635 | 4.8773 | 4.9263 | 5.4168 |
| (0.333, 0, −0.167) | 1.1408 | 1.2222 | 1.7623 | 4.8397 | 4.9712 | 5.3867 |
| (0.333, 0.083, 0.5) | 1.2030 | 1.4166 | 1.6781 | 4.7731 | 5.2706 | 5.3789 |
| (0.333, 0.25, −0.083) | 1.2004 | 1.2786 | 1.7605 | 4.8617 | 4.9455 | 5.3996 |
| (0.417, 0.417, −0.25) | 1.2841 | 1.3797 | 1.7584 | 4.7945 | 4.9966 | 5.3750 |
| (0.333, −0.417, −0.417) | 1.3337 | 1.4845 | 1.7261 | 4.7770 | 5.0904 | 5.2070 |
| (0.333, 0.333, −0.167) | 1.2603 | 1.3407 | 1.7566 | 4.8716 | 4.9297 | 5.4108 |
| (0.333, 0.083, 0.417) | 1.2093 | 1.4014 | 1.6847 | 4.7779 | 5.2102 | 5.3767 |
| (0.417, 0.417, −0.167) | 1.2777 | 1.3897 | 1.7559 | 4.8455 | 4.9073 | 5.3945 |
| (0.333, 0.5, −0.333) | 1.3297 | 1.4563 | 1.7356 | 4.7795 | 5.0802 | 5.2751 |
| (0.333, 0.333, −0.25) | 1.2628 | 1.3274 | 1.7546 | 4.8186 | 5.0272 | 5.3733 |
| (0.417, 0.167, 0.417) | 1.2249 | 1.4157 | 1.6750 | 4.7810 | 5.1183 | 5.2148 |
| (0.167, 0, 0) | 1.0077 | 1.0980 | 1.5463 | 4.7823 | 4.8867 | 5.6331 |
| (0.5, 0.167, 0.25) | 1.2510 | 1.3538 | 1.7516 | 4.8505 | 4.9090 | 5.4007 |
| (0.5, 0.167, −0.417) | 1.2483 | 1.3553 | 1.7516 | 4.7989 | 5.0010 | 5.3752 |
| (0.5, 0.167, 0.333) | 1.2626 | 1.4167 | 1.7162 | 4.7838 | 4.9820 | 5.2874 |
| (0.417, 0.5, −0.167) | 1.2963 | 1.4484 | 1.7285 | 4.7838 | 4.9736 | 5.2817 |
| (0.333, 0.417, −0.25) | 1.3059 | 1.4025 | 1.7481 | 4.8158 | 5.0023 | 5.3898 |
| (0.333, 0.333, −0.083) | 1.2380 | 1.3622 | 1.7469 | 4.8364 | 4.9845 | 5.3990 |
| (0.417, 0.167, 0.5) | 1.2183 | 1.3935 | 1.6916 | 4.7878 | 5.0940 | 5.2932 |
| (0.333, 0.417, −0.083) | 1.2668 | 1.4313 | 1.7290 | 4.7890 | 5.0512 | 5.3977 |
| (0.333, 0.417, −0.167) | 1.2959 | 1.4174 | 1.7438 | 4.8587 | 4.9277 | 5.4033 |
| (0.25, 0, 0) | 1.0303 | 1.1320 | 1.6737 | 4.7932 | 4.9150 | 5.5783 |
| (0.333, 0, −0.333) | 1.2115 | 1.3760 | 1.7269 | 4.7951 | 5.1233 | 5.3277 |
| (0.333, 0, 0.333) | 1.2372 | 1.3332 | 1.7392 | 4.7990 | 5.1012 | 5.3714 |
| (0.333, 0.5, −0.25) | 1.3407 | 1.4623 | 1.7371 | 4.8474 | 4.9437 | 5.2686 |
| (0.25, 0.5, −0.417) | 1.3184 | 1.4482 | 1.7111 | 4.7983 | 5.2592 | 5.3545 |
| (0.25, −0.333, −0.333) | 1.3803 | 1.5151 | 1.7353 | 4.9206 | 5.0355 | 5.0734 |
| (0.25, 0, 0.5) | 1.2805 | 1.4274 | 1.6853 | 4.8008 | 5.3472 | 5.4346 |
| (0.25, −0.417, −0.333) | 1.3701 | 1.5026 | 1.7327 | 4.8795 | 5.0459 | 5.1608 |
| (0.417, 0.167, 0.25) | 1.2201 | 1.3172 | 1.7327 | 4.8753 | 4.9317 | 5.4213 |
| (0.417, 0.5, −0.25) | 1.3228 | 1.4329 | 1.7326 | 4.8314 | 4.9201 | 5.2536 |
| (0.25, −0.417, −0.25) | 1.3688 | 1.5048 | 1.7317 | 4.8915 | 5.0164 | 5.1740 |
| (0.25, 0, −0.083) | 1.0690 | 1.1548 | 1.6767 | 4.8043 | 4.9255 | 5.5192 |
| (0.333, 0.5, −0.167) | 1.3216 | 1.4705 | 1.7300 | 4.8089 | 4.9930 | 5.2968 |
| (0.417, 0.167, −0.417) | 1.2071 | 1.3324 | 1.7300 | 4.8252 | 5.0221 | 5.3851 |
| (0.333, 0.167, 0.167) | 1.1571 | 1.2575 | 1.7298 | 4.8940 | 4.9850 | 5.3776 |
| (0.25, 0.5, −0.083) | 1.3107 | 1.4621 | 1.7050 | 4.8047 | 5.1896 | 5.3764 |
| (0.333, −0.417, −0.333) | 1.3626 | 1.4929 | 1.7293 | 4.8346 | 5.0061 | 5.1199 |
| (0.167, −0.333, −0.333) | 1.3735 | 1.5034 | 1.7285 | 4.9809 | 5.0876 | 5.1304 |
| (0.333, −0.417, −0.25) | 1.3612 | 1.4953 | 1.7283 | 4.8498 | 4.9702 | 5.1360 |
| (0.25, 0.5, −0.25) | 1.3480 | 1.4755 | 1.7279 | 4.8885 | 4.9815 | 5.3012 |
| (0.333, −0.333, −0.333) | 1.3752 | 1.5051 | 1.7265 | 4.8826 | 4.9920 | 5.0260 |
| (0.25, 0, 0.083) | 1.0668 | 1.1533 | 1.6773 | 4.8086 | 4.9197 | 5.5250 |
| (0.25, 0, −0.417) | 1.2640 | 1.4220 | 1.6816 | 4.8104 | 5.2527 | 5.3952 |
| (0.25, −0.417, −0.417) | 1.3495 | 1.4876 | 1.7238 | 4.8280 | 5.1332 | 5.2379 |
| (0.25, 0, 0.417) | 1.2815 | 1.3897 | 1.6947 | 4.8129 | 5.2557 | 5.3941 |
| (0.25, 0.417, −0.25) | 1.3134 | 1.4166 | 1.7209 | 4.8586 | 5.0121 | 5.4195 |
| (0, 0, 0) | 1.0298 | 1.0945 | 1.3071 | 4.8144 | 4.8144 | 5.7893 |
| (0.25, 0.5, −0.167) | 1.3351 | 1.4774 | 1.7199 | 4.8524 | 5.0361 | 5.3255 |
| (0.417, −0.417, −0.333) | 1.3439 | 1.4667 | 1.7132 | 4.8160 | 4.9856 | 5.0992 |
| (0.5, 0.25, 0.25) | 1.2953 | 1.3939 | 1.7161 | 4.8439 | 4.9185 | 5.2619 |
| (0.25, 0.417, −0.167) | 1.3043 | 1.4306 | 1.7158 | 4.8857 | 4.9641 | 5.4238 |
| (0.417, −0.417, −0.25) | 1.3430 | 1.4685 | 1.7125 | 4.8327 | 4.9472 | 5.1166 |
| (0.167, 0, −0.167) | 1.1288 | 1.2067 | 1.5803 | 4.8231 | 4.9416 | 5.5228 |
| (0.25, 0.333, −0.25) | 1.2716 | 1.3362 | 1.7096 | 4.8568 | 5.0086 | 5.4421 |
| (0.25, 0.333, −0.167) | 1.2623 | 1.3555 | 1.7087 | 4.8932 | 4.9353 | 5.4536 |
| (0.5, 0.25, 0.417) | 1.3157 | 1.4297 | 1.6875 | 4.8269 | 4.9912 | 5.1047 |
| (0.417, −0.333, −0.333) | 1.3605 | 1.4766 | 1.7048 | 4.8741 | 4.9677 | 4.9996 |
| (0.25, 0.417, −0.083) | 1.2862 | 1.4340 | 1.7021 | 4.8297 | 5.0852 | 5.4189 |
| (0.167, 0.5, −0.333) | 1.3415 | 1.4551 | 1.7039 | 4.8931 | 5.1328 | 5.3531 |
| (0.25, 0.083, 0.5) | 1.2409 | 1.3938 | 1.6561 | 4.8343 | 5.3264 | 5.4066 |
| (0.25, 0.333, −0.083) | 1.2477 | 1.3701 | 1.6998 | 4.8530 | 5.0056 | 5.4300 |
| (0.167, 0.5, −0.167) | 1.3354 | 1.4644 | 1.6996 | 4.9050 | 5.0917 | 5.3587 |
| (0.25, 0.25, −0.167) | 1.2135 | 1.2660 | 1.6976 | 4.8867 | 4.9144 | 5.4683 |
| (0.333, 0.167, 0.5) | 1.1954 | 1.3679 | 1.6628 | 4.8386 | 5.1401 | 5.3366 |
| (0.25, 0.25, −0.083) | 1.1994 | 1.2848 | 1.6937 | 4.8534 | 4.9534 | 5.4437 |
| (0.25, 0.083, 0.417) | 1.2484 | 1.3761 | 1.6634 | 4.8412 | 5.2567 | 5.4170 |
| (0.5, 0.25, 0.333) | 1.3162 | 1.4294 | 1.6875 | 4.8434 | 4.9533 | 5.1222 |
| (0.417, 0.25, 0.25) | 1.2604 | 1.3530 | 1.6906 | 4.8811 | 4.9425 | 5.2929 |
| (0.167, 0, 0.167) | 1.1311 | 1.1989 | 1.5845 | 4.8511 | 4.9082 | 5.5437 |
| (0, 0, 0.167) | 1.1257 | 1.1771 | 1.4174 | 4.8570 | 4.8804 | 5.6890 |
| (0.5, 0.333, 0.333) | 1.3392 | 1.4335 | 1.6745 | 4.8969 | 4.9694 | 5.0005 |
| (0.333, 0.167, 0.333) | 1.2075 | 1.3459 | 1.6695 | 4.8616 | 5.0615 | 5.3593 |
| (0, 0.333, 0.333) | 1.3221 | 1.4123 | 1.6704 | 5.1116 | 5.1689 | 5.2158 |
| (0.167, 0, −0.333) | 1.2456 | 1.3605 | 1.6361 | 4.8645 | 5.1319 | 5.4416 |
| (0.167, 0, 0.5) | 1.3023 | 1.4043 | 1.6677 | 4.8647 | 5.4064 | 5.4272 |
| (0.417, 0.25, 0.417) | 1.2808 | 1.3879 | 1.6573 | 4.8647 | 5.0237 | 5.1361 |
| (0.417, 0.25, 0.333) | 1.2836 | 1.3844 | 1.6581 | 4.8804 | 4.9872 | 5.1534 |
| (0.167, 0, 0.333) | 1.2660 | 1.3275 | 1.6499 | 4.8926 | 5.0815 | 5.4985 |
| (0, 0, 0.5) | 1.3010 | 1.3601 | 1.6493 | 4.9335 | 5.4094 | 5.4789 |
| (0, 0.167, 0.333) | 1.2960 | 1.3790 | 1.6448 | 4.9922 | 5.1730 | 5.4189 |
| (0.167, 0.333, −0.167) | 1.2562 | 1.3543 | 1.6448 | 4.9127 | 4.9510 | 5.4986 |
| (0, 0.167, 0.5) | 1.3036 | 1.3751 | 1.6446 | 4.9851 | 5.1876 | 5.4261 |
| (0.417, 0.333, 0.333) | 1.3140 | 1.3807 | 1.6414 | 4.9468 | 4.9978 | 5.0288 |
| (0.333, 0.25, 0.333) | 1.2505 | 1.3403 | 1.6298 | 4.9371 | 5.0405 | 5.2036 |
| (0.333, 0.25, 0.417) | 1.2456 | 1.3468 | 1.6284 | 4.9216 | 5.0769 | 5.1862 |
| (0.167, 0.167, 0.333) | 1.2369 | 1.3152 | 1.6261 | 4.9761 | 5.1504 | 5.4336 |
| (0.167, 0.167, 0.5) | 1.2493 | 1.3245 | 1.6202 | 4.9502 | 5.2142 | 5.4176 |
| (0, 0, 0.333) | 1.2498 | 1.3058 | 1.5820 | 4.9172 | 5.0998 | 5.5496 |
| (0.333, 0.333, 0.333) | 1.2889 | 1.3239 | 1.6123 | 5.0141 | 5.0468 | 5.0784 |
| (0.167, 0.167, 0.167) | 1.1641 | 1.2729 | 1.6119 | 4.9259 | 5.0096 | 5.4905 |
| (0.25, 0.25, 0.333) | 1.2301 | 1.3057 | 1.6105 | 5.0010 | 5.0999 | 5.2586 |
| (0.25, 0.25, 0.417) | 1.2278 | 1.3125 | 1.6090 | 4.9849 | 5.1359 | 5.2418 |
| (0.167, 0.333, 0.333) | 1.2671 | 1.2728 | 1.6022 | 5.1318 | 5.1519 | 5.1905 |
| (0.25, 0.333, 0.333) | 1.2700 | 1.2741 | 1.5963 | 5.0827 | 5.1038 | 5.1378 |
| (0, 0.167, 0.167) | 1.2207 | 1.2902 | 1.5441 | 4.9486 | 4.9704 | 5.5856 |

BoltzTraP2 returned 1.8527 eV for the valence band's top and 4.6817 eV for the conduction band's bottom. Their difference is a gap of 2.829 eV, against 2.939 eV in the run that relaxed the cell, which had rVV10 and other settings. A semilocal gap is too narrow, and a hybrid functional widens it by mixing in exact exchange. In separate runs in our DFT code, the dielectric-dependent hybrid of r²SCAN made this state's gap 1.343 eV wider than r²SCAN did, so for transport the two sides were moved that much further apart. That matters only for carriers that heat excites across it, and leaves the masses as they are.

A series can swing between its points, so 36 further k-points beside the edges were calculated and kept out of the fit:

| k | V1 calculated | V1 fitted | C1 calculated | C1 fitted |
| --- | --- | --- | --- | --- |
| (0.341, 0.012, −0.005) | 1.7779 | 1.7780 | 4.8226 | 4.8221 |
| (0.315, 0.009, 0.026) | 1.7521 | 1.7518 | 4.8144 | 4.8145 |
| (0.381, −0.032, 0.016) | 1.8101 | 1.8103 | 4.8403 | 4.8377 |
| (0.295, −0.059, 0.068) | 1.7314 | 1.7310 | 4.8125 | 4.8133 |
| (0.341, 0.012, 0.495) | 1.6998 | 1.6998 | 4.7378 | 4.7376 |
| (0.315, 0.009, −0.474) | 1.6945 | 1.6945 | 4.7569 | 4.7572 |
| (0.381, −0.032, −0.484) | 1.7141 | 1.7141 | 4.7108 | 4.7115 |
| (0.295, −0.059, −0.432) | 1.7076 | 1.7076 | 4.7685 | 4.7689 |
| (0.341, −0.488, −0.338) | 1.7344 | 1.7344 | 4.7783 | 4.7787 |
| (0.315, −0.491, −0.307) | 1.7357 | 1.7357 | 4.8123 | 4.8162 |
| (0.381, 0.468, −0.317) | 1.7419 | 1.7419 | 4.7606 | 4.7590 |
| (0.295, 0.441, −0.265) | 1.7371 | 1.7370 | 4.8276 | 4.8286 |
| (−0.493, 0.012, −0.005) | 1.8527 | 1.8527 | 4.8881 | 4.8905 |
| (0.481, 0.009, 0.026) | 1.8511 | 1.8510 | 4.8844 | 4.8888 |
| (−0.453, −0.032, 0.016) | 1.8457 | 1.8456 | 4.8722 | 4.8771 |
| (0.462, −0.059, 0.068) | 1.8453 | 1.8453 | 4.8787 | 4.8837 |
| (−0.493, 0.012, 0.162) | 1.8295 | 1.8295 | 4.8793 | 4.8803 |
| (0.481, 0.009, 0.193) | 1.8204 | 1.8204 | 4.8691 | 4.8732 |
| (−0.453, −0.032, 0.183) | 1.8231 | 1.8231 | 4.8661 | 4.8630 |
| (0.462, −0.059, 0.235) | 1.8147 | 1.8147 | 4.8590 | 4.8583 |
| (−0.493, 0.012, 0.329) | 1.7672 | 1.7671 | 4.7575 | 4.7573 |
| (0.481, 0.009, 0.359) | 1.7549 | 1.7548 | 4.7345 | 4.7350 |
| (−0.453, −0.032, 0.349) | 1.7610 | 1.7610 | 4.7589 | 4.7587 |
| (0.462, −0.059, 0.401) | 1.7518 | 1.7518 | 4.7272 | 4.7287 |
| (−0.493, 0.012, 0.495) | 1.7167 | 1.7166 | 4.6817 | 4.6818 |
| (0.481, 0.009, −0.474) | 1.7182 | 1.7182 | 4.6852 | 4.6854 |
| (−0.453, −0.032, −0.484) | 1.7122 | 1.7123 | 4.6908 | 4.6907 |
| (0.462, −0.059, −0.432) | 1.7201 | 1.7201 | 4.6979 | 4.6985 |
| (−0.493, 0.178, 0.162) | 1.7843 | 1.7843 | 4.8512 | 4.8544 |
| (0.481, 0.175, 0.193) | 1.7700 | 1.7700 | 4.8666 | 4.8600 |
| (−0.453, 0.135, 0.183) | 1.7914 | 1.7914 | 4.8826 | 4.8683 |
| (0.462, 0.108, 0.235) | 1.7757 | 1.7757 | 4.8520 | 4.8500 |
| (−0.493, 0.178, 0.495) | 1.7162 | 1.7163 | 4.7647 | 4.7661 |
| (0.481, 0.175, −0.474) | 1.7221 | 1.7221 | 4.7798 | 4.7828 |
| (−0.453, 0.135, −0.484) | 1.7305 | 1.7305 | 4.7319 | 4.7307 |
| (0.462, 0.108, −0.432) | 1.7337 | 1.7337 | 4.7477 | 4.7455 |

Over all the bands, weighted by how near each level is to its edge, the root mean square miss is 1.9 meV. The series doesn't overshoot the calculated edges.

#### Valleys and band edges

A valley is a minimum of a band's distance from the gap. Minima with a barrier of under 15 meV between them count as one valley, which is placed at a point of symmetry if it holds one, and its depth is that of its lowest point. These lie within 0.3 eV of their edge. Copies are those that symmetry makes, less any that are joined in that way, and more copies or bands hold more carriers at the same energy.

| Carriers | k | Depth (eV) | Copies | Bands |
| --- | --- | --- | --- | --- |
| holes | (0.5, 0, 0) | 0.000 | 1 | 1 |
| electrons | (0.5, 0.5, 0) | 0.000 | 3 | 1 |
| electrons | (0.167, 0, 0) | 0.101 | 2 | 1 |
| electrons | (0, 0, 0) | 0.133 | 1 | 1 |
| electrons | (0.458, −0.188, −0.25) | 0.220 | 6 | 1 |

The highest valence band is 0.55 eV wide among the calculated points, and the lowest conduction band 0.45 eV.

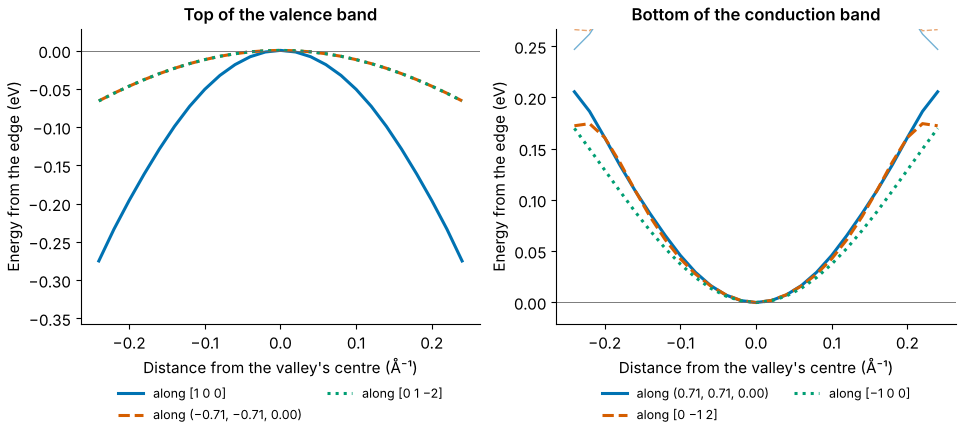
The interpolated bands of ordering F1-1 of Sn4B6Pb5O18 (F1) near each edge, in r²SCAN, along the three principal axes of that side's conductivity. Thick lines are the band at the edge, and thin ones any of the next three that come into view. The two panels have their own scales.

The band at the holes' edge, in eV from that edge, through k = (0.5, 0, 0):

| Distance (Å⁻¹) | Along [1 0 0] | Along (−0.71, −0.71, 0.00) | Along [0 1 −2] |
| --- | --- | --- | --- |
| −0.24 | −0.2750 | −0.0658 | −0.0659 |
| −0.22 | −0.2335 | −0.0558 | −0.0559 |
| −0.20 | −0.1961 | −0.0466 | −0.0466 |
| −0.18 | −0.1613 | −0.0380 | −0.0380 |
| −0.16 | −0.1288 | −0.0302 | −0.0302 |
| −0.14 | −0.0991 | −0.0232 | −0.0232 |
| −0.12 | −0.0729 | −0.0171 | −0.0171 |
| −0.10 | −0.0507 | −0.0119 | −0.0119 |
| −0.08 | −0.0325 | −0.0075 | −0.0075 |
| −0.06 | −0.0184 | −0.0042 | −0.0042 |
| −0.04 | −0.0081 | −0.0017 | −0.0017 |
| −0.02 | −0.0019 | −0.0003 | −0.0003 |
| 0.00 | 0.0002 | 0.0002 | 0.0002 |
| 0.02 | −0.0019 | −0.0003 | −0.0003 |
| 0.04 | −0.0081 | −0.0017 | −0.0017 |
| 0.06 | −0.0184 | −0.0042 | −0.0042 |
| 0.08 | −0.0325 | −0.0075 | −0.0075 |
| 0.10 | −0.0507 | −0.0119 | −0.0119 |
| 0.12 | −0.0729 | −0.0171 | −0.0171 |
| 0.14 | −0.0991 | −0.0232 | −0.0232 |
| 0.16 | −0.1288 | −0.0302 | −0.0302 |
| 0.18 | −0.1613 | −0.0380 | −0.0380 |
| 0.20 | −0.1961 | −0.0466 | −0.0466 |
| 0.22 | −0.2335 | −0.0558 | −0.0559 |
| 0.24 | −0.2750 | −0.0658 | −0.0659 |

Its rise is its mean move away from the gap at ±0.04 Å⁻¹, and a parabola has m/mₑ = 3.81 eV Å² × k² over that rise. These masses are the fitted series' at this one point, and the next section's average over all the warm carriers.

| Along | Rise (meV) | Mass (mₑ) |
| --- | --- | --- |
| [1 0 0] | 8.30 | 0.73 |
| (−0.71, −0.71, 0.00) | 1.90 | 3.2 |
| [0 1 −2] | 1.90 | 3.2 |

The band at the electrons' edge, in eV from that edge, through k = (0.5, 0.5, 0):

| Distance (Å⁻¹) | Along (0.71, 0.71, 0.00) | Along [0 −1 2] | Along [−1 0 0] |
| --- | --- | --- | --- |
| −0.24 | 0.2055 | 0.1723 | 0.1698 |
| −0.22 | 0.1864 | 0.1744 | 0.1497 |
| −0.20 | 0.1608 | 0.1608 | 0.1291 |
| −0.18 | 0.1340 | 0.1367 | 0.1086 |
| −0.16 | 0.1092 | 0.1094 | 0.0886 |
| −0.14 | 0.0865 | 0.0835 | 0.0699 |
| −0.12 | 0.0652 | 0.0611 | 0.0526 |
| −0.10 | 0.0457 | 0.0424 | 0.0372 |
| −0.08 | 0.0292 | 0.0275 | 0.0241 |
| −0.06 | 0.0163 | 0.0159 | 0.0136 |
| −0.04 | 0.0071 | 0.0073 | 0.0060 |
| −0.02 | 0.0016 | 0.0017 | 0.0013 |
| 0.00 | −0.0003 | −0.0003 | −0.0003 |
| 0.02 | 0.0016 | 0.0017 | 0.0013 |
| 0.04 | 0.0071 | 0.0073 | 0.0060 |
| 0.06 | 0.0163 | 0.0159 | 0.0136 |
| 0.08 | 0.0292 | 0.0275 | 0.0241 |
| 0.10 | 0.0457 | 0.0424 | 0.0372 |
| 0.12 | 0.0652 | 0.0611 | 0.0526 |
| 0.14 | 0.0865 | 0.0835 | 0.0699 |
| 0.16 | 0.1092 | 0.1094 | 0.0886 |
| 0.18 | 0.1340 | 0.1367 | 0.1086 |
| 0.20 | 0.1608 | 0.1608 | 0.1291 |
| 0.22 | 0.1864 | 0.1744 | 0.1497 |
| 0.24 | 0.2055 | 0.1723 | 0.1698 |

Its rises and masses are found in the same way.

| Along | Rise (meV) | Mass (mₑ) |
| --- | --- | --- |
| (0.71, 0.71, 0.00) | 7.40 | 0.82 |
| [0 −1 2] | 7.60 | 0.80 |
| [−1 0 0] | 6.30 | 0.97 |

#### Effective masses

The mass that counts for conduction averages over every valley and band that the carriers occupy. With one time τ between collisions, σ = ne²τ/m, so the calculated σ/τ and n give the tensor 1/m without any knowledge of τ.

For holes at 300 K, BoltzTraP2 returned these densities and conductivities, with σ/τ in 10¹⁶ S/(m s):

| Fermi level into the band (eV) | Holes per cm³ | xx | xy | xz | yy | yz | zz |
| --- | --- | --- | --- | --- | --- | --- | --- |
| −0.230 | 1.18×10¹⁶ | 0.0080 | 0.0000 | 0.0000 | 0.0080 | 0.0000 | 0.0330 |
| −0.210 | 2.56×10¹⁶ | 0.0173 | 0.0000 | 0.0000 | 0.0173 | 0.0000 | 0.0716 |
| −0.190 | 5.54×10¹⁶ | 0.0376 | 0.0000 | 0.0000 | 0.0376 | 0.0000 | 0.1552 |
| −0.170 | 1.20×10¹⁷ | 0.0814 | 0.0000 | 0.0000 | 0.0814 | 0.0000 | 0.3364 |
| −0.150 | 2.60×10¹⁷ | 0.1764 | 0.0000 | 0.0000 | 0.1764 | 0.0000 | 0.7287 |
| −0.130 | 5.63×10¹⁷ | 0.3820 | 0.0000 | 0.0000 | 0.3820 | 0.0000 | 1.5776 |
| −0.110 | 1.22×10¹⁸ | 0.8257 | 0.0000 | 0.0000 | 0.8257 | 0.0000 | 3.4101 |
| −0.090 | 2.63×10¹⁸ | 1.7791 | 0.0000 | 0.0000 | 1.7791 | 0.0000 | 7.3476 |
| −0.070 | 5.63×10¹⁸ | 3.8075 | 0.0000 | 0.0000 | 3.8075 | 0.0000 | 15.7253 |
| −0.050 | 1.19×10¹⁹ | 8.0365 | 0.0000 | 0.0000 | 8.0365 | 0.0000 | 33.1936 |
| −0.030 | 2.48×10¹⁹ | 16.5149 | 0.0000 | 0.0000 | 16.5149 | 0.0000 | 68.2252 |
| −0.010 | 4.94×10¹⁹ | 32.3901 | 0.0000 | 0.0000 | 32.3901 | 0.0000 | 133.8870 |
| +0.010 | 9.30×10¹⁹ | 59.2437 | 0.0000 | 0.0000 | 59.2437 | 0.0000 | 245.3190 |

Between those rows, the 1.0×10¹⁷ holes per cm³ of a net doping of 10¹⁷ have this σ/τ, in the same unit:

```
    0.0679     0.0000     0.0000
    0.0000     0.0679     0.0000
    0.0000     0.0000     0.2802
```

Dividing by ne²/mₑ = 0.2818, also in that unit, gives 1/m in 1/mₑ:

```
    0.241     0.000     0.000
    0.000     0.241     0.000
    0.000     0.000     0.995
```

Its principal masses are 1.0 along [1 0 0], 4.2 along (0.71, 0.71, 0.00) and 4.2 along [0 −1 2]. The conductivity mass of grains side by side is their harmonic mean, 2.03 mₑ. The Fermi level lies 0.175 eV from the edge, inside the gap, where one parabolic band of free electrons would hold 2.91×10¹⁶ per cm³. The density-of-states mass is therefore (1.00×10¹⁷/2.91×10¹⁶)^(2/3) = 2.28 mₑ.

With four different tenths of the k-points left out of the fit, though never the two at the edges, the conductivity mass is 2.033, 2.032, 2.030 and 2.032. Its largest change, 0.0024 mₑ, is taken as the error from the sampling.

For electrons at 300 K, BoltzTraP2 returned these densities and conductivities, with σ/τ in 10¹⁶ S/(m s):

| Fermi level into the band (eV) | Electrons per cm³ | xx | xy | xz | yy | yz | zz |
| --- | --- | --- | --- | --- | --- | --- | --- |
| −0.230 | 1.02×10¹⁶ | 0.0311 | 0.0000 | 0.0000 | 0.0311 | 0.0000 | 0.0245 |
| −0.210 | 2.21×10¹⁶ | 0.0674 | 0.0000 | 0.0000 | 0.0674 | 0.0000 | 0.0531 |
| −0.190 | 4.79×10¹⁶ | 0.1460 | 0.0000 | 0.0000 | 0.1460 | 0.0000 | 0.1150 |
| −0.170 | 1.04×10¹⁷ | 0.3165 | 0.0000 | 0.0000 | 0.3165 | 0.0000 | 0.2493 |
| −0.150 | 2.25×10¹⁷ | 0.6856 | 0.0000 | 0.0000 | 0.6856 | 0.0000 | 0.5400 |
| −0.130 | 4.87×10¹⁷ | 1.4844 | 0.0000 | 0.0000 | 1.4844 | 0.0000 | 1.1690 |
| −0.110 | 1.05×10¹⁸ | 3.2090 | 0.0000 | 0.0000 | 3.2090 | 0.0000 | 2.5269 |
| −0.090 | 2.27×10¹⁸ | 6.9164 | 0.0000 | 0.0000 | 6.9164 | 0.0000 | 5.4447 |
| −0.070 | 4.86×10¹⁸ | 14.8118 | 0.0000 | 0.0000 | 14.8118 | 0.0000 | 11.6530 |
| −0.050 | 1.03×10¹⁹ | 31.3059 | 0.0000 | 0.0000 | 31.3059 | 0.0000 | 24.5987 |
| −0.030 | 2.13×10¹⁹ | 64.5123 | 0.0000 | 0.0000 | 64.5123 | 0.0000 | 50.5617 |
| −0.010 | 4.22×10¹⁹ | 127.2100 | 0.0000 | 0.0000 | 127.2100 | 0.0000 | 99.2154 |
| +0.010 | 7.87×10¹⁹ | 234.9200 | 0.0000 | 0.0000 | 234.9200 | 0.0000 | 181.6830 |

Between those rows, the 1.0×10¹⁷ electrons per cm³ of a net doping of 10¹⁷ have this σ/τ, in the same unit:

```
    0.3050     0.0000     0.0000
    0.0000     0.3050     0.0000
    0.0000     0.0000     0.2402
```

Dividing by ne²/mₑ = 0.2818, also in that unit, gives 1/m in 1/mₑ:

```
    1.082     0.000     0.000
    0.000     1.082     0.000
    0.000     0.000     0.852
```

Its principal masses are 0.92 along (0.71, 0.71, 0.00), 0.92 along [0 −1 2] and 1.2 along [1 0 0]. The conductivity mass of grains side by side is their harmonic mean, 0.994 mₑ. The Fermi level lies 0.171 eV from the edge, inside the gap, where one parabolic band of free electrons would hold 3.37×10¹⁶ per cm³. The density-of-states mass is therefore (1.00×10¹⁷/3.37×10¹⁶)^(2/3) = 2.07 mₑ.

With four different tenths of the k-points left out of the fit, though never the two at the edges, the conductivity mass is 0.9899, 0.9936, 0.9915 and 0.9864. Its largest change, 0.0080 mₑ, is taken as the error from the sampling. BoltzTraP2's four fits and sums, for both carriers, took 10 s on 4 CPUs (Intel Xeon @ 2.80GHz).

Hotter carriers reach further from the edge, where a band is no longer a parabola and other valleys begin:

| Carriers | T (K) | Lightest | Middle | Heaviest | Conductivity mass | Density-of-states mass |
| --- | --- | --- | --- | --- | --- | --- |
| holes | 300 | 1.01 | 4.15 | 4.15 | 2.03 | 2.28 |
| holes | 600 | 1.45 | 6.31 | 6.31 | 2.98 | 2.66 |
| holes | 900 | 1.90 | 8.17 | 8.17 | 3.90 | 2.77 |
| electrons | 300 | 0.924 | 0.924 | 1.17 | 0.994 | 2.07 |
| electrons | 600 | 1.26 | 1.26 | 1.70 | 1.38 | 2.43 |
| electrons | 900 | 1.64 | 1.64 | 2.42 | 1.84 | 2.69 |

#### The undoped crystal

A band holds carriers as N = 2(m kT/2πħ²)^(3/2) levels at its edge would, with m the density-of-states mass above. Heat then excites nᵢ = √(N_c N_v) exp(−E_g/2kT) of each kind. The gap is 2.829 + 1.343 = 4.172 eV, with the correction from the dielectric-dependent hybrid of r²SCAN, and is kept at its value for atoms at rest. Hybrids differ in how much exact exchange they mix in, and so in the gap. In the calculation of this polymorph's optics, HSE06 widens it by 3.363 − 2.859 = 0.504 eV. That would multiply nᵢ at 300 K by exp((1.343 − 0.504) eV/2kT), which is about 1.1×10⁷, and shows how uncertain nᵢ is.

| T (K) | N_c (per cm³) | N_v (per cm³) | E_g/2kT | nᵢ (per cm³) | Fermi level above the valence top (eV) |
| --- | --- | --- | --- | --- | --- |
| 300 | 7.45×10¹⁹ | 8.62×10¹⁹ | 80.69 | 7.26×10⁻¹⁶ | 2.088 |
| 600 | 2.69×10²⁰ | 3.08×10²⁰ | 40.34 | 866 | 2.089 |
| 900 | 5.75×10²⁰ | 6.00×10²⁰ | 26.90 | 1.22×10⁹ | 2.088 |

#### The Hall effect

With one kind of carrier alone, a Hall measurement gives n/r in place of the carriers' density n. With one time between collisions, the factor r is 1 for a single parabolic band, and departs from it where bands are warped or where light and heavy carriers conduct together. The sums were taken on a mesh of 63×63×63. For each carrier, S is the sum of v²(−∂f/∂E) along an axis, in 1/mₑ, and A is that of the slopes times the band's curvature in the plane of two axes, in 1/mₑ². For a field along axis 3, r₃ = A₁₂/(S₁S₂), and likewise for the others. None is given where the carriers would have to move along an axis with a mass over 3, since they would hop. A time that changes with energy would raise r. The fit and these sums took 7 s on 16 CPUs (Intel Xeon @ 2.80GHz).

For electrons, axes 1, 2 and 3 lie along [0 −1 −2], [0 −1 0] and [1 0 0].

| T (K) | Per cm³ | S₁ | S₂ | S₃ | A₂₃ | A₁₃ | A₁₂ | r₁ | r₂ | r₃ |
| --- | --- | --- | --- | --- | --- | --- | --- | --- | --- | --- |
| 300 | 10¹⁷ | 1.082 | 1.082 | 0.8525 | 0.9021 | 0.9021 | 1.092 | 0.98 | 0.98 | 0.93 |
| 300 | 10¹⁹ | 1.079 | 1.079 | 0.8483 | 0.8955 | 0.8955 | 1.085 | 0.98 | 0.98 | 0.93 |
| 300 | 10²⁰ | 1.053 | 1.053 | 0.8102 | 0.8383 | 0.8383 | 1.022 | 0.98 | 0.98 | 0.92 |
| 600 | 10¹⁷ | 0.7908 | 0.7908 | 0.5891 | 0.5175 | 0.5175 | 0.5966 | 1.11 | 1.11 | 0.95 |
| 600 | 10¹⁹ | 0.7879 | 0.7879 | 0.5865 | 0.5136 | 0.5136 | 0.5916 | 1.11 | 1.11 | 0.95 |
| 600 | 10²⁰ | 0.7615 | 0.7615 | 0.5630 | 0.4795 | 0.4795 | 0.5473 | 1.12 | 1.12 | 0.94 |
| 900 | 10¹⁷ | 0.6099 | 0.6099 | 0.4135 | 0.3093 | 0.3093 | 0.2984 | 1.23 | 1.23 | 0.80 |
| 900 | 10¹⁹ | 0.6084 | 0.6084 | 0.4121 | 0.3075 | 0.3075 | 0.2959 | 1.23 | 1.23 | 0.80 |
| 900 | 10²⁰ | 0.5950 | 0.5950 | 0.3997 | 0.2919 | 0.2919 | 0.2741 | 1.23 | 1.23 | 0.77 |

### Ordering F1-3

#### The bands

The cell, in Å, is the one relaxed in r²SCAN+rVV10, with 33 atoms. Tensors below are in its Cartesian frame, directions in square brackets are the nearest short multiples of its vectors, within 8°, and k-points are fractions of its reciprocal vectors.

```
    8.2262    -0.0038     0.0032
    0.0041     8.7239    -0.0004
    0.0045     4.3597     7.5543
```

The density was found in r²SCAN without spin–orbit coupling, in VASP, with plane waves to 500 eV on a 3×4×4 mesh. rVV10, which serves the forces, is left out.

VASP printed these iterations, with the energy, its change and the residuals:

```
       N       E                     dE             d eps       ncg     rms          rms(c)
DAV:   1    -0.594539715070E+03   -0.59454E+03   -0.63009E+00 12728   0.290E+01    0.214E+00
DAV:   2    -0.594646130361E+03   -0.10642E+00   -0.12947E+00 16744   0.931E+00    0.132E+00
DAV:   3    -0.594657782687E+03   -0.11652E-01   -0.15748E-01 16544   0.578E+00    0.690E-01
DAV:   4    -0.594668194707E+03   -0.10412E-01   -0.59568E-02 16360   0.226E+00    0.224E-01
DAV:   5    -0.594668331213E+03   -0.13651E-03   -0.94214E-03 16616   0.140E+00    0.156E-01
DAV:   6    -0.594668211104E+03    0.12011E-03   -0.36012E-03 13072   0.485E-01    0.655E-02
DAV:   7    -0.594668331417E+03   -0.12031E-03   -0.78736E-04 12272   0.368E-01    0.270E-02
DAV:   8    -0.594668192735E+03    0.13868E-03   -0.17275E-04  7432   0.244E-01    0.128E-02
DAV:   9    -0.594668189447E+03    0.32888E-05   -0.55760E-05  6736   0.149E-01
   1 F= -.59466819E+03 E0= -.59466819E+03  d E =-.638680-119
```

Transport needs the bands' slopes within a few kT of each edge, which a uniform mesh smooths over where a valley is narrow. So the levels were found on a 6×6×6 mesh, and its spacing was then halved, up to three times, wherever a band bends sharply near an edge. That gave 379 distinct k-points, 112 of them on the uniform mesh. 6 valence and 6 conduction bands come within 1.2 eV of the edges, and BoltzTraP2 fitted each by a Fourier series that reaches 91 Å in real space. The density, the levels and the fit took 12900 s on 16 CPUs (AMD EPYC).

These are the levels in eV that VASP returned at the 160 k-points that come nearest to either edge, with the nearest first. V1 is the highest valence level and C1 the lowest conduction level.

| k | V3 | V2 | V1 | C1 | C2 | C3 |
| --- | --- | --- | --- | --- | --- | --- |
| (0.5, 0.5, 0.5) | 1.2085 | 1.4807 | 1.7453 | 4.7089 | 5.2546 | 5.3748 |
| (0.5, 0, 0) | 1.1646 | 1.1660 | 1.8840 | 4.9007 | 4.9066 | 5.6275 |
| (0.5, 0.5, 0) | 1.2065 | 1.4839 | 1.7475 | 4.7098 | 5.2560 | 5.3712 |
| (0.5, 0, 0.5) | 1.2101 | 1.4831 | 1.7444 | 4.7123 | 5.2517 | 5.3772 |
| (0.5, 0.083, 0) | 1.1710 | 1.1806 | 1.8781 | 4.9058 | 4.9168 | 5.5264 |
| (0.5, 0.083, 0.083) | 1.1704 | 1.1808 | 1.8780 | 4.9071 | 4.9151 | 5.5267 |
| (0.5, 0, 0.083) | 1.1713 | 1.1801 | 1.8779 | 4.9054 | 4.9170 | 5.5272 |
| (0.417, 0.5, 0.5) | 1.2279 | 1.4778 | 1.7414 | 4.7244 | 5.2682 | 5.3899 |
| (0.417, 0.5, 0) | 1.2264 | 1.4810 | 1.7436 | 4.7250 | 5.2698 | 5.3866 |
| (0.5, 0.083, −0.083) | 1.1862 | 1.2076 | 1.8664 | 4.9101 | 4.9348 | 5.4379 |
| (0.5, 0.167, 0.083) | 1.1856 | 1.2077 | 1.8664 | 4.9124 | 4.9318 | 5.4368 |
| (0.5, 0.083, 0.167) | 1.1847 | 1.2084 | 1.8660 | 4.9116 | 4.9323 | 5.4376 |
| (0.5, 0.5, 0.417) | 1.2331 | 1.4701 | 1.7454 | 4.7276 | 5.2198 | 5.3423 |
| (0.417, 0, 0.5) | 1.2296 | 1.4801 | 1.7406 | 4.7277 | 5.2658 | 5.3922 |
| (0.5, 0.417, −0.083) | 1.2309 | 1.4733 | 1.7472 | 4.7283 | 5.2197 | 5.3427 |
| (0.5, 0.417, 0.417) | 1.2076 | 1.4524 | 1.7621 | 4.7285 | 5.2157 | 5.3528 |
| (0.5, 0.417, 0) | 1.2057 | 1.4556 | 1.7640 | 4.7294 | 5.2167 | 5.3523 |
| (0.417, 0, 0) | 1.1314 | 1.1814 | 1.8633 | 4.8673 | 4.9304 | 5.6130 |
| (0.5, 0.083, 0.5) | 1.2337 | 1.4727 | 1.7443 | 4.7306 | 5.2186 | 5.3427 |
| (0.5, 0, 0.417) | 1.2091 | 1.4545 | 1.7613 | 4.7317 | 5.2135 | 5.3571 |
| (0.5, 0.167, 0) | 1.1832 | 1.2300 | 1.8608 | 4.8963 | 4.9577 | 5.4102 |
| (0.5, 0, 0.167) | 1.1842 | 1.2288 | 1.8603 | 4.8966 | 4.9573 | 5.4111 |
| (0.5, 0.167, 0.167) | 1.1833 | 1.2287 | 1.8603 | 4.8964 | 4.9562 | 5.4112 |
| (0.417, 0.5, −0.417) | 1.2760 | 1.4776 | 1.7537 | 4.7334 | 5.2213 | 5.3446 |
| (0.417, 0, 0.083) | 1.1479 | 1.1902 | 1.8589 | 4.8797 | 4.9330 | 5.5241 |
| (0.417, 0.417, −0.083) | 1.2745 | 1.4804 | 1.7553 | 4.7342 | 5.2215 | 5.3458 |
| (0.417, −0.083, 0) | 1.1449 | 1.1941 | 1.8587 | 4.8739 | 4.9403 | 5.5161 |
| (0.417, 0.083, 0.083) | 1.1446 | 1.1942 | 1.8585 | 4.8739 | 4.9403 | 5.5168 |
| (0.417, 0.083, 0) | 1.1481 | 1.1906 | 1.8584 | 4.8801 | 4.9331 | 5.5226 |
| (0.417, −0.083, −0.083) | 1.1475 | 1.1906 | 1.8584 | 4.8804 | 4.9322 | 5.5227 |
| (0.5, 0.417, 0.5) | 1.2341 | 1.4700 | 1.7451 | 4.7349 | 5.1512 | 5.3460 |
| (0.417, 0, −0.083) | 1.1451 | 1.1943 | 1.8579 | 4.8741 | 4.9405 | 5.5163 |
| (0.5, 0.5, 0.083) | 1.2321 | 1.4729 | 1.7472 | 4.7358 | 5.1517 | 5.3447 |
| (0.417, 0.083, 0.5) | 1.2766 | 1.4795 | 1.7531 | 4.7365 | 5.2206 | 5.3447 |
| (0.5, 0.083, −0.417) | 1.2353 | 1.4720 | 1.7445 | 4.7383 | 5.1492 | 5.3490 |
| (0.417, −0.417, −0.417) | 1.2294 | 1.4424 | 1.7597 | 4.7414 | 5.2412 | 5.3462 |
| (0.417, 0.417, 0) | 1.2280 | 1.4456 | 1.7616 | 4.7421 | 5.2432 | 5.3456 |
| (0.417, 0.417, 0.5) | 1.2727 | 1.4851 | 1.7502 | 4.7427 | 5.1439 | 5.3518 |
| (0.417, 0.083, 0.167) | 1.1866 | 1.2168 | 1.8500 | 4.8966 | 4.9348 | 5.4533 |
| (0.417, −0.167, −0.083) | 1.1871 | 1.2167 | 1.8500 | 4.8979 | 4.9334 | 5.4518 |
| (0.417, 0.5, −0.083) | 1.2714 | 1.4877 | 1.7521 | 4.7435 | 5.1442 | 5.3504 |
| (0.417, 0.083, −0.083) | 1.1885 | 1.2166 | 1.8492 | 4.8968 | 4.9361 | 5.4524 |
| (0.417, 0.417, 0.417) | 1.2222 | 1.4578 | 1.7536 | 4.7444 | 5.2116 | 5.3696 |
| (0.417, −0.083, 0.083) | 1.1569 | 1.2131 | 1.8484 | 4.8874 | 4.9562 | 5.4288 |
| (0.417, 0, 0.417) | 1.2308 | 1.4438 | 1.7600 | 4.7446 | 5.2385 | 5.3498 |
| (0.417, −0.417, 0) | 1.2209 | 1.4609 | 1.7556 | 4.7449 | 5.2127 | 5.3691 |
| (0.417, 0.167, 0.083) | 1.1568 | 1.2132 | 1.8477 | 4.8881 | 4.9556 | 5.4275 |
| (0.417, 0.083, −0.417) | 1.2740 | 1.4872 | 1.7491 | 4.7460 | 5.1427 | 5.3543 |
| (0.417, −0.083, −0.167) | 1.1559 | 1.2138 | 1.8469 | 4.8882 | 4.9549 | 5.4282 |
| (0.417, 0, −0.417) | 1.2240 | 1.4604 | 1.7520 | 4.7475 | 5.2106 | 5.3741 |
| (0.417, 0, 0.167) | 1.1914 | 1.2174 | 1.8451 | 4.9104 | 4.9322 | 5.4345 |
| (0.417, 0.167, 0) | 1.1907 | 1.2191 | 1.8445 | 4.9101 | 4.9334 | 5.4328 |
| (0.417, −0.167, −0.167) | 1.1897 | 1.2185 | 1.8441 | 4.9130 | 4.9285 | 5.4336 |
| (0.417, −0.167, 0) | 1.1712 | 1.2415 | 1.8439 | 4.8751 | 4.9781 | 5.4005 |
| (0.5, 0.167, −0.083) | 1.2049 | 1.2671 | 1.8439 | 4.8772 | 4.9959 | 5.3513 |
| (0.5, 0.25, 0.083) | 1.2070 | 1.2652 | 1.8439 | 4.9137 | 4.9424 | 5.3865 |
| (0.5, 0.25, 0.167) | 1.2059 | 1.2651 | 1.8436 | 4.8775 | 4.9938 | 5.3507 |
| (0.5, 0.083, −0.167) | 1.2088 | 1.2640 | 1.8435 | 4.9126 | 4.9443 | 5.3887 |
| (0.417, 0.167, 0.167) | 1.1710 | 1.2406 | 1.8432 | 4.8751 | 4.9775 | 5.4015 |
| (0.5, 0.083, 0.25) | 1.2047 | 1.2665 | 1.8430 | 4.8779 | 4.9942 | 5.3503 |
| (0.5, 0.167, 0.25) | 1.2066 | 1.2645 | 1.8430 | 4.9122 | 4.9428 | 5.3875 |
| (0.417, 0, −0.167) | 1.1721 | 1.2413 | 1.8421 | 4.8757 | 4.9782 | 5.4010 |
| (0.417, 0.5, 0.417) | 1.2099 | 1.4579 | 1.7287 | 4.7518 | 5.2446 | 5.3614 |
| (0.417, −0.417, 0.083) | 1.2082 | 1.4612 | 1.7309 | 4.7519 | 5.2444 | 5.3632 |
| (0.417, −0.083, 0.5) | 1.2112 | 1.4608 | 1.7273 | 4.7546 | 5.2438 | 5.3619 |
| (0.417, −0.417, 0.5) | 1.2143 | 1.4497 | 1.7318 | 4.7573 | 5.1831 | 5.3614 |
| (0.417, 0.5, 0.083) | 1.2127 | 1.4527 | 1.7342 | 4.7577 | 5.1840 | 5.3605 |
| (0.5, 0.417, 0.333) | 1.2289 | 1.4190 | 1.7747 | 4.7581 | 5.1940 | 5.3104 |
| (0.5, 0.333, −0.083) | 1.2269 | 1.4223 | 1.7760 | 4.7587 | 5.1938 | 5.3146 |
| (0.417, 0.083, 0.25) | 1.2345 | 1.2671 | 1.8334 | 4.8857 | 4.9664 | 5.3912 |
| (0.5, 0.25, 0) | 1.1949 | 1.3058 | 1.8334 | 4.8491 | 5.0321 | 5.3418 |
| (0.417, −0.25, −0.167) | 1.2357 | 1.2660 | 1.8332 | 4.8857 | 4.9654 | 5.3918 |
| (0.417, 0.167, −0.083) | 1.2355 | 1.2679 | 1.8328 | 4.8852 | 4.9685 | 5.3924 |
| (0.417, −0.083, 0.417) | 1.2162 | 1.4513 | 1.7321 | 4.7604 | 5.1803 | 5.3654 |
| (0.5, 0.25, 0.25) | 1.1958 | 1.3033 | 1.8324 | 4.8484 | 5.0305 | 5.3430 |
| (0.417, −0.25, −0.083) | 1.2185 | 1.2868 | 1.8322 | 4.8948 | 4.9524 | 5.3979 |
| (0.5, 0, 0.25) | 1.1968 | 1.3042 | 1.8322 | 4.8502 | 5.0311 | 5.3424 |
| (0.417, 0.167, 0.25) | 1.2180 | 1.2859 | 1.8316 | 4.8934 | 4.9534 | 5.3990 |
| (0.417, −0.417, −0.333) | 1.2718 | 1.4234 | 1.7794 | 4.7619 | 5.1849 | 5.3242 |
| (0.417, 0.083, −0.167) | 1.2204 | 1.2863 | 1.8306 | 4.8946 | 4.9544 | 5.3998 |
| (0.417, 0.333, −0.083) | 1.2704 | 1.4265 | 1.7803 | 4.7626 | 5.1861 | 5.3275 |
| (0.417, −0.083, 0.167) | 1.1907 | 1.2468 | 1.8281 | 4.9245 | 4.9402 | 5.3953 |
| (0.417, 0.25, 0.083) | 1.1899 | 1.2480 | 1.8274 | 4.9268 | 4.9382 | 5.3927 |
| (0.417, −0.167, 0.083) | 1.1745 | 1.2663 | 1.8267 | 4.8720 | 5.0178 | 5.3382 |
| (0.417, −0.167, −0.25) | 1.1881 | 1.2482 | 1.8261 | 4.9290 | 4.9343 | 5.3941 |
| (0.333, 0.5, 0) | 1.2677 | 1.4720 | 1.7325 | 4.7672 | 5.3095 | 5.4267 |
| (0.417, 0.25, 0.167) | 1.1753 | 1.2646 | 1.8257 | 4.8726 | 5.0166 | 5.3373 |
| (0.333, 0.5, 0.5) | 1.2682 | 1.4690 | 1.7302 | 4.7676 | 5.3072 | 5.4275 |
| (0.333, 0.5, −0.417) | 1.3166 | 1.4798 | 1.7520 | 4.7686 | 5.2452 | 5.3556 |
| (0.417, −0.083, −0.25) | 1.1745 | 1.2663 | 1.8242 | 4.8730 | 5.0165 | 5.3377 |
| (0.333, 0.417, −0.083) | 1.3161 | 1.4824 | 1.7534 | 4.7689 | 5.2456 | 5.3597 |
| (0.417, 0, 0.25) | 1.2158 | 1.2883 | 1.8225 | 4.8620 | 5.0102 | 5.3816 |
| (0.333, 0, 0.5) | 1.2703 | 1.4709 | 1.7298 | 4.7705 | 5.3057 | 5.4306 |
| (0.417, 0.25, 0) | 1.2142 | 1.2908 | 1.8222 | 4.8610 | 5.0120 | 5.3812 |
| (0.333, 0.083, 0.5) | 1.3175 | 1.4811 | 1.7520 | 4.7715 | 5.2459 | 5.3549 |
| (0.417, −0.25, −0.25) | 1.2148 | 1.2882 | 1.8214 | 4.8604 | 5.0097 | 5.3824 |
| (0.417, −0.25, 0) | 1.1940 | 1.3174 | 1.8192 | 4.8463 | 5.0453 | 5.3333 |
| (0.417, 0.25, 0.25) | 1.1944 | 1.3152 | 1.8181 | 4.8461 | 5.0441 | 5.3345 |
| (0.417, 0.417, −0.417) | 1.3292 | 1.4945 | 1.7460 | 4.7756 | 5.0936 | 5.2116 |
| (0.5, 0.333, 0.167) | 1.2473 | 1.3126 | 1.8166 | 4.8846 | 4.9634 | 5.3754 |
| (0.417, 0, −0.25) | 1.1959 | 1.3167 | 1.8166 | 4.8477 | 5.0450 | 5.3342 |
| (0.5, 0.167, −0.167) | 1.2475 | 1.3135 | 1.8165 | 4.8838 | 4.9656 | 5.3785 |
| (0.417, 0.417, −0.167) | 1.3281 | 1.4964 | 1.7473 | 4.7766 | 5.0932 | 5.2121 |
| (0.5, 0.417, −0.417) | 1.2902 | 1.4694 | 1.7277 | 4.7771 | 5.1039 | 5.2127 |
| (0.5, 0.167, 0.333) | 1.2457 | 1.3138 | 1.8154 | 4.8843 | 4.9638 | 5.3748 |
| (0.333, 0.417, 0.5) | 1.3098 | 1.4927 | 1.7464 | 4.7776 | 5.1643 | 5.3724 |
| (0.5, 0.417, −0.167) | 1.2882 | 1.4718 | 1.7294 | 4.7778 | 5.1035 | 5.2134 |
| (0.333, 0.5, −0.083) | 1.3094 | 1.4950 | 1.7482 | 4.7779 | 5.1649 | 5.3714 |
| (0.417, 0.5, −0.333) | 1.3261 | 1.4648 | 1.7612 | 4.7795 | 5.0900 | 5.2771 |
| (0.417, −0.333, −0.167) | 1.2723 | 1.3404 | 1.8134 | 4.8824 | 4.9524 | 5.3952 |
| (0.417, 0.167, 0.333) | 1.2714 | 1.3407 | 1.8129 | 4.8814 | 4.9539 | 5.3937 |
| (0.417, −0.333, 0.083) | 1.2015 | 1.4152 | 1.7583 | 4.7801 | 5.2111 | 5.3183 |
| (0.417, 0.333, −0.167) | 1.3250 | 1.4672 | 1.7617 | 4.7802 | 5.0906 | 5.2797 |
| (0.417, 0.417, 0.333) | 1.2032 | 1.4117 | 1.7565 | 4.7803 | 5.2118 | 5.3136 |
| (0.417, 0.167, −0.167) | 1.2734 | 1.3410 | 1.8123 | 4.8816 | 4.9558 | 5.3983 |
| (0.5, 0.333, 0.083) | 1.2221 | 1.3440 | 1.8123 | 4.8521 | 4.9910 | 5.4013 |
| (0.333, 0.083, −0.417) | 1.3114 | 1.4947 | 1.7452 | 4.7808 | 5.1639 | 5.3751 |
| (0.5, 0.333, 0.25) | 1.2204 | 1.3429 | 1.8116 | 4.8159 | 5.0928 | 5.2955 |
| (0.5, 0.333, 0.333) | 1.2039 | 1.3848 | 1.7972 | 4.7815 | 5.1279 | 5.3214 |
| (0.333, 0.417, 0) | 1.2701 | 1.4326 | 1.7481 | 4.7817 | 5.2679 | 5.3645 |
| (0.333, −0.417, −0.417) | 1.2706 | 1.4294 | 1.7462 | 4.7818 | 5.2643 | 5.3654 |
| (0.5, 0.333, 0) | 1.2025 | 1.3879 | 1.7987 | 4.7824 | 5.1296 | 5.3205 |
| (0.5, 0.5, 0.333) | 1.2860 | 1.4419 | 1.7455 | 4.7829 | 5.0935 | 5.2834 |
| (0.5, 0.333, −0.167) | 1.2838 | 1.4448 | 1.7465 | 4.7832 | 5.0937 | 5.2861 |
| (0.333, −0.417, 0) | 1.2562 | 1.4600 | 1.7377 | 4.7832 | 5.2345 | 5.3895 |
| (0.333, 0.417, 0.417) | 1.2563 | 1.4570 | 1.7355 | 4.7837 | 5.2328 | 5.3903 |
| (0.417, 0.083, 0.333) | 1.2583 | 1.3476 | 1.8091 | 4.8214 | 5.0678 | 5.3336 |
| (0.417, 0.25, −0.083) | 1.2579 | 1.3492 | 1.8091 | 4.8202 | 5.0697 | 5.3367 |
| (0.417, −0.333, −0.25) | 1.2590 | 1.3463 | 1.8089 | 4.8197 | 5.0670 | 5.3361 |
| (0.5, 0, 0.333) | 1.2052 | 1.3864 | 1.7968 | 4.7843 | 5.1278 | 5.3220 |
| (0.333, 0, 0.417) | 1.2723 | 1.4302 | 1.7475 | 4.7847 | 5.2628 | 5.3667 |
| (0.5, 0.167, 0.5) | 1.2849 | 1.4446 | 1.7440 | 4.7849 | 5.0938 | 5.2816 |
| (0.333, 0, −0.417) | 1.2587 | 1.4599 | 1.7335 | 4.7864 | 5.2328 | 5.3947 |
| (0.417, −0.333, −0.083) | 1.2433 | 1.3695 | 1.8058 | 4.8502 | 4.9909 | 5.4021 |
| (0.417, 0.25, 0.333) | 1.2437 | 1.3676 | 1.8046 | 4.8490 | 4.9914 | 5.4026 |
| (0.417, 0.083, −0.25) | 1.2458 | 1.3688 | 1.8035 | 4.8518 | 4.9913 | 5.4060 |
| (0.333, 0, 0) | 1.0884 | 1.1768 | 1.8029 | 4.8314 | 4.9395 | 5.5987 |
| (0.333, 0, 0.083) | 1.1141 | 1.1903 | 1.8020 | 4.8454 | 4.9425 | 5.5269 |
| (0.333, −0.083, 0) | 1.1139 | 1.1932 | 1.8015 | 4.8406 | 4.9492 | 5.5185 |
| (0.333, 0.083, 0.083) | 1.1130 | 1.1935 | 1.8012 | 4.8407 | 4.9493 | 5.5190 |
| (0.333, 0.083, 0) | 1.1149 | 1.1907 | 1.8009 | 4.8459 | 4.9428 | 5.5255 |
| (0.333, −0.083, −0.083) | 1.1140 | 1.1903 | 1.8009 | 4.8458 | 4.9420 | 5.5261 |
| (0.333, 0, −0.083) | 1.1143 | 1.1935 | 1.8000 | 4.8409 | 4.9494 | 5.5189 |
| (0.167, 0, 0) | 1.0281 | 1.1213 | 1.5795 | 4.7935 | 4.8996 | 5.6701 |
| (0.417, 0.333, 0.083) | 1.2101 | 1.3166 | 1.7984 | 4.8687 | 4.9983 | 5.4185 |
| (0.417, 0.333, 0.167) | 1.2120 | 1.2912 | 1.7983 | 4.8973 | 4.9827 | 5.3750 |
| (0.333, 0, 0.167) | 1.1791 | 1.2212 | 1.7975 | 4.8927 | 4.9332 | 5.4620 |
| (0.333, 0.167, 0) | 1.1806 | 1.2218 | 1.7957 | 4.8933 | 4.9338 | 5.4596 |
| (0.333, −0.167, −0.167) | 1.1784 | 1.2215 | 1.7955 | 4.8943 | 4.9308 | 5.4609 |
| (0.333, 0.083, 0.25) | 1.2427 | 1.2786 | 1.7953 | 4.8970 | 4.9414 | 5.4434 |
| (0.333, −0.167, 0) | 1.1631 | 1.2458 | 1.7947 | 4.8539 | 4.9855 | 5.4192 |
| (0.333, −0.25, −0.167) | 1.2443 | 1.2777 | 1.7942 | 4.8985 | 4.9389 | 5.4433 |
| (0.333, −0.417, 0.083) | 1.2270 | 1.4443 | 1.7094 | 4.7990 | 5.2926 | 5.4002 |
| (0.333, 0.167, 0.167) | 1.1618 | 1.2454 | 1.7939 | 4.8542 | 4.9852 | 5.4201 |
| (0.417, 0.333, 0.25) | 1.1923 | 1.3383 | 1.7937 | 4.8289 | 5.1139 | 5.2874 |
| (0.333, 0.167, −0.083) | 1.2455 | 1.2789 | 1.7933 | 4.8964 | 4.9438 | 5.4440 |
| (0.333, 0.5, 0.417) | 1.2273 | 1.4409 | 1.7069 | 4.8002 | 5.2926 | 5.3948 |
| (0.333, −0.25, −0.083) | 1.2237 | 1.3034 | 1.7922 | 4.8784 | 4.9624 | 5.4259 |
| (0.333, 0.167, 0.25) | 1.2225 | 1.3028 | 1.7920 | 4.8776 | 4.9633 | 5.4274 |
| (0.333, 0, −0.167) | 1.1639 | 1.2460 | 1.7919 | 4.8548 | 4.9858 | 5.4200 |

BoltzTraP2 returned 1.8838 eV for the valence band's top and 4.7092 eV for the conduction band's bottom. Their difference is a gap of 2.825 eV, against 2.926 eV in the run that relaxed the cell, which had rVV10 and other settings. A semilocal gap is too narrow, and a hybrid functional widens it by mixing in exact exchange. In separate runs in our DFT code, the dielectric-dependent hybrid of r²SCAN made this state's gap 1.342 eV wider than r²SCAN did, so for transport the two sides were moved that much further apart. That matters only for carriers that heat excites across it, and leaves the masses as they are.

A series can swing between its points, so 40 further k-points beside the edges were calculated and kept out of the fit:

| k | V1 calculated | V1 fitted | C1 calculated | C1 fitted |
| --- | --- | --- | --- | --- |
| (0.341, −0.488, −0.005) | 1.7340 | 1.7341 | 4.7628 | 4.7628 |
| (0.315, −0.491, 0.026) | 1.7224 | 1.7224 | 4.7862 | 4.7860 |
| (0.381, 0.468, 0.016) | 1.7423 | 1.7423 | 4.7471 | 4.7467 |
| (0.295, 0.441, 0.068) | 1.7225 | 1.7222 | 4.8402 | 4.8416 |
| (0.341, −0.488, 0.495) | 1.7276 | 1.7275 | 4.7666 | 4.7664 |
| (0.315, −0.491, −0.474) | 1.7333 | 1.7333 | 4.7775 | 4.7777 |
| (0.381, 0.468, −0.484) | 1.7447 | 1.7446 | 4.7399 | 4.7395 |
| (0.295, 0.441, −0.432) | 1.7511 | 1.7511 | 4.8048 | 4.8056 |
| (−0.493, 0.012, −0.005) | 1.8836 | 1.8837 | 4.8997 | 4.9006 |
| (0.481, 0.009, 0.026) | 1.8825 | 1.8825 | 4.8961 | 4.8989 |
| (−0.453, −0.032, 0.016) | 1.8758 | 1.8757 | 4.8862 | 4.8898 |
| (0.462, −0.059, 0.068) | 1.8698 | 1.8698 | 4.8986 | 4.8999 |
| (−0.493, 0.012, 0.162) | 1.8628 | 1.8628 | 4.8964 | 4.8960 |
| (0.481, 0.009, 0.193) | 1.8535 | 1.8535 | 4.8899 | 4.8909 |
| (−0.453, −0.032, 0.183) | 1.8448 | 1.8447 | 4.8831 | 4.8874 |
| (0.462, −0.059, 0.235) | 1.8221 | 1.8221 | 4.8676 | 4.8782 |
| (−0.493, 0.012, 0.495) | 1.7443 | 1.7444 | 4.7131 | 4.7130 |
| (0.481, 0.009, −0.474) | 1.7454 | 1.7454 | 4.7148 | 4.7148 |
| (−0.453, −0.032, −0.484) | 1.7487 | 1.7487 | 4.7193 | 4.7194 |
| (0.462, −0.059, −0.432) | 1.7582 | 1.7579 | 4.7474 | 4.7482 |
| (−0.493, 0.178, −0.005) | 1.8566 | 1.8566 | 4.8886 | 4.8883 |
| (0.481, 0.175, 0.026) | 1.8607 | 1.8606 | 4.9086 | 4.9096 |
| (−0.453, 0.135, 0.016) | 1.8646 | 1.8646 | 4.8920 | 4.8944 |
| (0.462, 0.108, 0.068) | 1.8722 | 1.8722 | 4.8943 | 4.8974 |
| (−0.493, 0.178, 0.162) | 1.8592 | 1.8592 | 4.8944 | 4.8939 |
| (0.481, 0.175, 0.193) | 1.8542 | 1.8542 | 4.8895 | 4.8911 |
| (−0.453, 0.135, 0.183) | 1.8549 | 1.8549 | 4.9213 | 4.9174 |
| (0.462, 0.108, 0.235) | 1.8474 | 1.8474 | 4.9037 | 4.9014 |
| (−0.493, 0.178, −0.171) | 1.8093 | 1.8093 | 4.8771 | 4.8764 |
| (0.481, 0.175, −0.141) | 1.8237 | 1.8237 | 4.8715 | 4.8765 |
| (−0.453, 0.135, −0.15) | 1.8274 | 1.8274 | 4.9032 | 4.9073 |
| (0.462, 0.108, −0.099) | 1.8545 | 1.8545 | 4.9103 | 4.9067 |
| (−0.493, −0.488, −0.005) | 1.7480 | 1.7480 | 4.7106 | 4.7106 |
| (0.481, −0.491, 0.026) | 1.7461 | 1.7461 | 4.7130 | 4.7131 |
| (−0.453, 0.468, 0.016) | 1.7502 | 1.7503 | 4.7202 | 4.7201 |
| (0.462, 0.441, 0.068) | 1.7610 | 1.7609 | 4.7576 | 4.7607 |
| (−0.493, −0.488, 0.495) | 1.7453 | 1.7453 | 4.7097 | 4.7096 |
| (0.481, −0.491, −0.474) | 1.7465 | 1.7465 | 4.7105 | 4.7106 |
| (−0.453, 0.468, −0.484) | 1.7391 | 1.7391 | 4.7230 | 4.7226 |
| (0.462, 0.441, −0.432) | 1.7419 | 1.7419 | 4.7456 | 4.7441 |

Over all the bands, weighted by how near each level is to its edge, the root mean square miss is 1.4 meV. The series doesn't overshoot the calculated edges.

#### Valleys and band edges

A valley is a minimum of a band's distance from the gap. Minima with a barrier of under 15 meV between them count as one valley, which is placed at a point of symmetry if it holds one, and its depth is that of its lowest point. These lie within 0.3 eV of their edge. Copies are those that symmetry makes, less any that are joined in that way, and more copies or bands hold more carriers at the same energy.

| Carriers | k | Depth (eV) | Copies | Bands |
| --- | --- | --- | --- | --- |
| holes | (0.5, 0, 0) | 0.000 | 1 | 1 |
| electrons | (0.5, 0.5, 0.5) | 0.000 | 1 | 1 |
| electrons | (0.5, 0.5, 0) | 0.001 | 1 | 1 |
| electrons | (0.5, 0, 0.5) | 0.003 | 1 | 1 |
| electrons | (0.167, 0, 0) | 0.085 | 2 | 1 |
| electrons | (0, 0, 0) | 0.121 | 1 | 1 |
| electrons | (0.458, −0.438, −0.188) | 0.215 | 2 | 1 |
| electrons | (0.438, 0.188, −0.25) | 0.219 | 2 | 1 |

The highest valence band is 0.54 eV wide among the calculated points, and the lowest conduction band 0.45 eV.

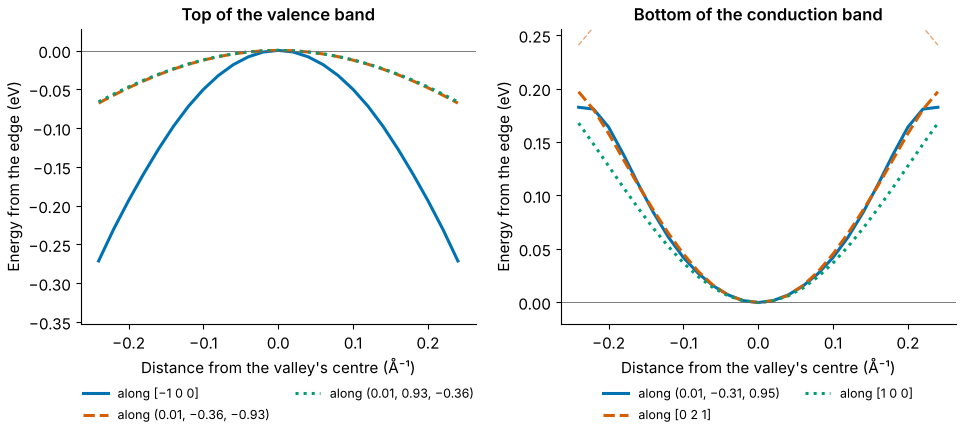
The interpolated bands of ordering F1-3 of Sn4B6Pb5O18 (F1) near each edge, in r²SCAN, along the three principal axes of that side's conductivity. Thick lines are the band at the edge, and thin ones any of the next three that come into view. The two panels have their own scales.

The band at the holes' edge, in eV from that edge, through k = (0.5, 0, 0):

| Distance (Å⁻¹) | Along [−1 0 0] | Along (0.01, −0.36, −0.93) | Along (0.01, 0.93, −0.36) |
| --- | --- | --- | --- |
| −0.24 | −0.2713 | −0.0678 | −0.0661 |
| −0.22 | −0.2305 | −0.0576 | −0.0562 |
| −0.20 | −0.1935 | −0.0480 | −0.0469 |
| −0.18 | −0.1592 | −0.0392 | −0.0383 |
| −0.16 | −0.1271 | −0.0312 | −0.0305 |
| −0.14 | −0.0977 | −0.0240 | −0.0235 |
| −0.12 | −0.0719 | −0.0177 | −0.0173 |
| −0.10 | −0.0501 | −0.0124 | −0.0120 |
| −0.08 | −0.0322 | −0.0079 | −0.0076 |
| −0.06 | −0.0182 | −0.0044 | −0.0042 |
| −0.04 | −0.0081 | −0.0019 | −0.0018 |
| −0.02 | −0.0019 | −0.0003 | −0.0003 |
| 0.00 | 0.0002 | 0.0002 | 0.0002 |
| 0.02 | −0.0019 | −0.0003 | −0.0003 |
| 0.04 | −0.0081 | −0.0019 | −0.0018 |
| 0.06 | −0.0182 | −0.0044 | −0.0042 |
| 0.08 | −0.0322 | −0.0079 | −0.0076 |
| 0.10 | −0.0501 | −0.0124 | −0.0120 |
| 0.12 | −0.0719 | −0.0177 | −0.0173 |
| 0.14 | −0.0977 | −0.0240 | −0.0235 |
| 0.16 | −0.1271 | −0.0312 | −0.0305 |
| 0.18 | −0.1592 | −0.0392 | −0.0383 |
| 0.20 | −0.1935 | −0.0480 | −0.0469 |
| 0.22 | −0.2305 | −0.0576 | −0.0562 |
| 0.24 | −0.2713 | −0.0678 | −0.0661 |

Its rise is its mean move away from the gap at ±0.04 Å⁻¹, and a parabola has m/mₑ = 3.81 eV Å² × k² over that rise. These masses are the fitted series' at this one point, and the next section's average over all the warm carriers.

| Along | Rise (meV) | Mass (mₑ) |
| --- | --- | --- |
| [−1 0 0] | 8.30 | 0.73 |
| (0.01, −0.36, −0.93) | 2.10 | 2.9 |
| (0.01, 0.93, −0.36) | 2.00 | 3.0 |

The band at the electrons' edge, in eV from that edge, through k = (0.5, 0.5, 0.5):

| Distance (Å⁻¹) | Along (0.01, −0.31, 0.95) | Along [0 2 1] | Along [1 0 0] |
| --- | --- | --- | --- |
| −0.24 | 0.1825 | 0.1970 | 0.1677 |
| −0.22 | 0.1808 | 0.1803 | 0.1479 |
| −0.20 | 0.1640 | 0.1580 | 0.1276 |
| −0.18 | 0.1382 | 0.1335 | 0.1073 |
| −0.16 | 0.1102 | 0.1092 | 0.0877 |
| −0.14 | 0.0839 | 0.0861 | 0.0691 |
| −0.12 | 0.0609 | 0.0645 | 0.0521 |
| −0.10 | 0.0419 | 0.0452 | 0.0368 |
| −0.08 | 0.0269 | 0.0287 | 0.0238 |
| −0.06 | 0.0153 | 0.0157 | 0.0134 |
| −0.04 | 0.0068 | 0.0065 | 0.0059 |
| −0.02 | 0.0015 | 0.0014 | 0.0013 |
| 0.00 | −0.0003 | −0.0003 | −0.0003 |
| 0.02 | 0.0015 | 0.0014 | 0.0013 |
| 0.04 | 0.0068 | 0.0065 | 0.0059 |
| 0.06 | 0.0153 | 0.0157 | 0.0134 |
| 0.08 | 0.0269 | 0.0287 | 0.0238 |
| 0.10 | 0.0419 | 0.0452 | 0.0368 |
| 0.12 | 0.0609 | 0.0645 | 0.0521 |
| 0.14 | 0.0839 | 0.0861 | 0.0691 |
| 0.16 | 0.1102 | 0.1092 | 0.0877 |
| 0.18 | 0.1382 | 0.1335 | 0.1073 |
| 0.20 | 0.1640 | 0.1580 | 0.1276 |
| 0.22 | 0.1808 | 0.1803 | 0.1479 |
| 0.24 | 0.1825 | 0.1970 | 0.1677 |

Its rises and masses are found in the same way.

| Along | Rise (meV) | Mass (mₑ) |
| --- | --- | --- |
| (0.01, −0.31, 0.95) | 7.10 | 0.86 |
| [0 2 1] | 6.80 | 0.90 |
| [1 0 0] | 6.20 | 0.98 |

#### Effective masses

The mass that counts for conduction averages over every valley and band that the carriers occupy. With one time τ between collisions, σ = ne²τ/m, so the calculated σ/τ and n give the tensor 1/m without any knowledge of τ.

For holes at 300 K, BoltzTraP2 returned these densities and conductivities, with σ/τ in 10¹⁶ S/(m s):

| Fermi level into the band (eV) | Holes per cm³ | xx | xy | xz | yy | yz | zz |
| --- | --- | --- | --- | --- | --- | --- | --- |
| −0.230 | 1.16×10¹⁶ | 0.0321 | −0.0001 | 0.0003 | 0.0079 | 0.0001 | 0.0081 |
| −0.210 | 2.51×10¹⁶ | 0.0695 | −0.0001 | 0.0007 | 0.0172 | 0.0001 | 0.0175 |
| −0.190 | 5.43×10¹⁶ | 0.1507 | −0.0003 | 0.0015 | 0.0373 | 0.0003 | 0.0380 |
| −0.170 | 1.18×10¹⁷ | 0.3265 | −0.0007 | 0.0033 | 0.0809 | 0.0007 | 0.0824 |
| −0.150 | 2.55×10¹⁷ | 0.7073 | −0.0015 | 0.0072 | 0.1752 | 0.0015 | 0.1785 |
| −0.130 | 5.52×10¹⁷ | 1.5312 | −0.0033 | 0.0156 | 0.3792 | 0.0032 | 0.3863 |
| −0.110 | 1.19×10¹⁸ | 3.3098 | −0.0071 | 0.0337 | 0.8196 | 0.0068 | 0.8351 |
| −0.090 | 2.57×10¹⁸ | 7.1316 | −0.0152 | 0.0727 | 1.7661 | 0.0147 | 1.7994 |
| −0.070 | 5.52×10¹⁸ | 15.2636 | −0.0326 | 0.1555 | 3.7798 | 0.0313 | 3.8512 |
| −0.050 | 1.17×10¹⁹ | 32.2213 | −0.0691 | 0.3283 | 7.9783 | 0.0655 | 8.1296 |
| −0.030 | 2.43×10¹⁹ | 66.2355 | −0.1428 | 0.6746 | 16.3965 | 0.1325 | 16.7094 |
| −0.010 | 4.84×10¹⁹ | 130.0130 | −0.2833 | 1.3224 | 32.1613 | 0.2520 | 32.7831 |
| +0.010 | 9.13×10¹⁹ | 238.3060 | −0.5303 | 2.4160 | 58.8331 | 0.4360 | 59.9980 |

Between those rows, the 1.0×10¹⁷ holes per cm³ of a net doping of 10¹⁷ have this σ/τ, in the same unit:

```
    0.2775    -0.0006     0.0028
   -0.0006     0.0687     0.0006
    0.0028     0.0006     0.0700
```

Dividing by ne²/mₑ = 0.2818, also in that unit, gives 1/m in 1/mₑ:

```
    0.985    -0.002     0.010
   -0.002     0.244     0.002
    0.010     0.002     0.248
```

Its principal masses are 1.0 along [1 0 0], 4.0 along (−0.01, 0.36, 0.93) and 4.1 along (0.01, 0.93, −0.36). The conductivity mass of grains side by side is their harmonic mean, 2.03 mₑ. The Fermi level lies 0.174 eV from the edge, inside the gap, where one parabolic band of free electrons would hold 2.97×10¹⁶ per cm³. The density-of-states mass is therefore (1.00×10¹⁷/2.97×10¹⁶)^(2/3) = 2.25 mₑ.

With four different tenths of the k-points left out of the fit, though never the two at the edges, the conductivity mass is 2.032, 2.029, 2.030 and 2.031. Its largest change, 0.0019 mₑ, is taken as the error from the sampling.

For electrons at 300 K, BoltzTraP2 returned these densities and conductivities, with σ/τ in 10¹⁶ S/(m s):

| Fermi level into the band (eV) | Electrons per cm³ | xx | xy | xz | yy | yz | zz |
| --- | --- | --- | --- | --- | --- | --- | --- |
| −0.230 | 1.02×10¹⁶ | 0.0237 | −0.0001 | 0.0000 | 0.0303 | −0.0001 | 0.0306 |
| −0.210 | 2.21×10¹⁶ | 0.0513 | −0.0002 | 0.0001 | 0.0656 | −0.0002 | 0.0663 |
| −0.190 | 4.79×10¹⁶ | 0.1112 | −0.0005 | 0.0002 | 0.1422 | −0.0005 | 0.1436 |
| −0.170 | 1.04×10¹⁷ | 0.2410 | −0.0011 | 0.0004 | 0.3082 | −0.0011 | 0.3112 |
| −0.150 | 2.25×10¹⁷ | 0.5222 | −0.0024 | 0.0008 | 0.6677 | −0.0025 | 0.6743 |
| −0.130 | 4.87×10¹⁷ | 1.1305 | −0.0052 | 0.0017 | 1.4456 | −0.0053 | 1.4599 |
| −0.110 | 1.05×10¹⁸ | 2.4440 | −0.0111 | 0.0035 | 3.1256 | −0.0114 | 3.1566 |
| −0.090 | 2.27×10¹⁸ | 5.2676 | −0.0237 | 0.0074 | 6.7380 | −0.0243 | 6.8055 |
| −0.070 | 4.87×10¹⁸ | 11.2801 | −0.0492 | 0.0146 | 14.4358 | −0.0509 | 14.5828 |
| −0.050 | 1.03×10¹⁹ | 23.8378 | −0.0978 | 0.0259 | 30.5367 | −0.1022 | 30.8589 |
| −0.030 | 2.14×10¹⁹ | 49.0998 | −0.1779 | 0.0347 | 63.0200 | −0.1877 | 63.7347 |
| −0.010 | 4.26×10¹⁹ | 96.6881 | −0.2766 | 0.0120 | 124.5340 | −0.2814 | 126.1520 |
| +0.010 | 8.02×10¹⁹ | 177.9790 | −0.3373 | −0.0973 | 230.4970 | −0.2158 | 234.2230 |

Between those rows, the 1.0×10¹⁷ electrons per cm³ of a net doping of 10¹⁷ have this σ/τ, in the same unit:

```
    0.2323    -0.0011     0.0003
   -0.0011     0.2971    -0.0011
    0.0003    -0.0011     0.3000
```

Dividing by ne²/mₑ = 0.2818, also in that unit, gives 1/m in 1/mₑ:

```
    0.825    -0.004     0.001
   -0.004     1.054    -0.004
    0.001    -0.004     1.065
```

Its principal masses are 0.94 along (0.01, −0.32, 0.95), 0.95 along [0 2 1] and 1.2 along [1 0 0]. The conductivity mass of grains side by side is their harmonic mean, 1.02 mₑ. The Fermi level lies 0.171 eV from the edge, inside the gap, where one parabolic band of free electrons would hold 3.37×10¹⁶ per cm³. The density-of-states mass is therefore (1.00×10¹⁷/3.37×10¹⁶)^(2/3) = 2.07 mₑ.

With four different tenths of the k-points left out of the fit, though never the two at the edges, the conductivity mass is 1.008, 1.015, 1.017 and 1.010. Its largest change, 0.011 mₑ, is taken as the error from the sampling. BoltzTraP2's four fits and sums, for both carriers, took 10 s on 4 CPUs (AMD EPYC).

Hotter carriers reach further from the edge, where a band is no longer a parabola and other valleys begin:

| Carriers | T (K) | Lightest | Middle | Heaviest | Conductivity mass | Density-of-states mass |
| --- | --- | --- | --- | --- | --- | --- |
| holes | 300 | 1.02 | 4.01 | 4.11 | 2.03 | 2.25 |
| holes | 600 | 1.46 | 6.14 | 6.25 | 2.98 | 2.64 |
| holes | 900 | 1.92 | 8.00 | 8.15 | 3.90 | 2.75 |
| electrons | 300 | 0.938 | 0.950 | 1.21 | 1.02 | 2.07 |
| electrons | 600 | 1.33 | 1.38 | 1.81 | 1.48 | 2.53 |
| electrons | 900 | 1.72 | 1.80 | 2.59 | 1.97 | 2.80 |

#### The undoped crystal

A band holds carriers as N = 2(m kT/2πħ²)^(3/2) levels at its edge would, with m the density-of-states mass above. Heat then excites nᵢ = √(N_c N_v) exp(−E_g/2kT) of each kind. The gap is 2.825 + 1.342 = 4.167 eV, with the correction from the dielectric-dependent hybrid of r²SCAN, and is kept at its value for atoms at rest. Hybrids differ in how much exact exchange they mix in, and so in the gap. In the calculation of this polymorph's optics, HSE06 widens it by 3.363 − 2.859 = 0.504 eV. That would multiply nᵢ at 300 K by exp((1.342 − 0.504) eV/2kT), which is about 1.1×10⁷, and shows how uncertain nᵢ is.

| T (K) | N_c (per cm³) | N_v (per cm³) | E_g/2kT | nᵢ (per cm³) | Fermi level above the valence top (eV) |
| --- | --- | --- | --- | --- | --- |
| 300 | 7.45×10¹⁹ | 8.45×10¹⁹ | 80.60 | 7.85×10⁻¹⁶ | 2.085 |
| 600 | 2.85×10²⁰ | 3.04×10²⁰ | 40.30 | 926 | 2.085 |
| 900 | 6.12×10²⁰ | 5.94×10²⁰ | 26.87 | 1.29×10⁹ | 2.083 |

#### The Hall effect

With one kind of carrier alone, a Hall measurement gives n/r in place of the carriers' density n. With one time between collisions, the factor r is 1 for a single parabolic band, and departs from it where bands are warped or where light and heavy carriers conduct together. The sums were taken on a mesh of 63×63×63. For each carrier, S is the sum of v²(−∂f/∂E) along an axis, in 1/mₑ, and A is that of the slopes times the band's curvature in the plane of two axes, in 1/mₑ². For a field along axis 3, r₃ = A₁₂/(S₁S₂), and likewise for the others. None is given where the carriers would have to move along an axis with a mass over 3, since they would hop. A time that changes with energy would raise r. The fit and these sums took 8 s on 16 CPUs (Intel Xeon).

For electrons, axes 1, 2 and 3 lie along (0.01, −0.32, 0.95), [0 2 1] and [1 0 0].

| T (K) | Per cm³ | S₁ | S₂ | S₃ | A₂₃ | A₁₃ | A₁₂ | r₁ | r₂ | r₃ |
| --- | --- | --- | --- | --- | --- | --- | --- | --- | --- | --- |
| 300 | 10¹⁷ | 1.066 | 1.053 | 0.8243 | 0.8610 | 0.8641 | 1.024 | 0.99 | 0.98 | 0.91 |
| 300 | 10¹⁹ | 1.062 | 1.049 | 0.8198 | 0.8538 | 0.8572 | 1.015 | 0.99 | 0.98 | 0.91 |
| 300 | 10²⁰ | 1.028 | 1.013 | 0.7790 | 0.7886 | 0.7942 | 0.9374 | 1.00 | 0.99 | 0.90 |
| 600 | 10¹⁷ | 0.7460 | 0.7335 | 0.5515 | 0.4568 | 0.4619 | 0.4935 | 1.13 | 1.12 | 0.90 |
| 600 | 10¹⁹ | 0.7431 | 0.7306 | 0.5490 | 0.4532 | 0.4583 | 0.4887 | 1.13 | 1.12 | 0.90 |
| 600 | 10²⁰ | 0.7176 | 0.7052 | 0.5275 | 0.4215 | 0.4268 | 0.4471 | 1.13 | 1.13 | 0.88 |
| 900 | 10¹⁷ | 0.5741 | 0.5640 | 0.3869 | 0.2656 | 0.2696 | 0.2256 | 1.22 | 1.21 | 0.70 |
| 900 | 10¹⁹ | 0.5727 | 0.5626 | 0.3856 | 0.2641 | 0.2681 | 0.2235 | 1.22 | 1.21 | 0.69 |
| 900 | 10²⁰ | 0.5607 | 0.5507 | 0.3746 | 0.2504 | 0.2543 | 0.2047 | 1.21 | 1.21 | 0.66 |

### Ordering F1-7

#### The bands

The cell, in Å, is the one relaxed in r²SCAN+rVV10, with 33 atoms. Tensors below are in its Cartesian frame, directions in square brackets are the nearest short multiples of its vectors, within 8°, and k-points are fractions of its reciprocal vectors.

```
    8.2046     0.0010     0.0015
    0.0225     8.7218    -0.0024
    0.0496     4.3450     7.5697
```

The density was found in r²SCAN without spin–orbit coupling, in VASP, with plane waves to 500 eV on a 3×4×4 mesh. rVV10, which serves the forces, is left out.

VASP printed these iterations, with the energy, its change and the residuals:

```
       N       E                     dE             d eps       ncg     rms          rms(c)
DAV:   1    -0.594539136443E+03   -0.59454E+03   -0.65802E+00 14256   0.303E+01    0.221E+00
DAV:   2    -0.594594491441E+03   -0.55355E-01   -0.76480E-01 16744   0.810E+00    0.118E+00
DAV:   3    -0.594608823234E+03   -0.14332E-01   -0.14550E-01 16608   0.517E+00    0.459E-01
DAV:   4    -0.594613888177E+03   -0.50649E-02   -0.31819E-02 16744   0.152E+00    0.307E-01
DAV:   5    -0.594614446796E+03   -0.55862E-03   -0.58463E-03 15448   0.735E-01    0.174E-01
DAV:   6    -0.594614279551E+03    0.16725E-03   -0.28827E-03 13744   0.635E-01    0.424E-02
DAV:   7    -0.594614265202E+03    0.14349E-04   -0.62209E-04 11464   0.321E-01    0.181E-02
DAV:   8    -0.594614205838E+03    0.59364E-04   -0.16054E-04  7552   0.149E-01    0.114E-02
DAV:   9    -0.594614189358E+03    0.16480E-04   -0.41048E-05  6592   0.149E-01    0.450E-03
DAV:  10    -0.594614166583E+03    0.22775E-04   -0.33496E-05  6208   0.101E-01    0.317E-03
DAV:  11    -0.594614165759E+03    0.82352E-06   -0.26357E-05  6152   0.111E-01
   1 F= -.59461417E+03 E0= -.59461417E+03  d E =-.170893E-68
```

Transport needs the bands' slopes within a few kT of each edge, which a uniform mesh smooths over where a valley is narrow. So the levels were found on a 6×6×6 mesh, and its spacing was then halved, up to three times, wherever a band bends sharply near an edge. That gave 300 distinct k-points, 112 of them on the uniform mesh. 6 valence and 6 conduction bands come within 1.2 eV of the edges, and BoltzTraP2 fitted each by a Fourier series that reaches 91 Å in real space. The density, the levels and the fit took 9776 s on 16 CPUs (Intel Xeon).

These are the levels in eV that VASP returned at the 160 k-points that come nearest to either edge, with the nearest first. V1 is the highest valence level and C1 the lowest conduction level.

| k | V3 | V2 | V1 | C1 | C2 | C3 |
| --- | --- | --- | --- | --- | --- | --- |
| (0.5, 0.5, 0) | 1.2433 | 1.4734 | 1.8010 | 4.6315 | 5.3077 | 5.3436 |
| (0.5, 0, 0) | 1.1509 | 1.1975 | 1.9316 | 4.8696 | 4.9062 | 5.6137 |
| (0.5, 0.083, 0) | 1.1714 | 1.2041 | 1.9256 | 4.8656 | 4.9199 | 5.5659 |
| (0.5, 0, 0.083) | 1.1018 | 1.2539 | 1.9252 | 4.8809 | 4.9126 | 5.4851 |
| (0.5, 0.083, 0.083) | 1.1068 | 1.2543 | 1.9234 | 4.8787 | 4.9155 | 5.4895 |
| (0.417, 0.5, 0) | 1.2625 | 1.4687 | 1.7976 | 4.6460 | 5.3136 | 5.3666 |
| (0.5, 0.083, −0.083) | 1.1384 | 1.2705 | 1.9150 | 4.8813 | 4.9213 | 5.4444 |
| (0.5, 0.417, 0) | 1.2427 | 1.4477 | 1.8153 | 4.6513 | 5.2331 | 5.4429 |
| (0.5, 0.5, 0.083) | 1.2633 | 1.4707 | 1.7973 | 4.6516 | 5.2821 | 5.3232 |
| (0.417, 0, 0) | 1.1429 | 1.1903 | 1.9110 | 4.8467 | 4.9187 | 5.6070 |
| (0.5, 0.167, 0.083) | 1.1413 | 1.2747 | 1.9099 | 4.8631 | 4.9451 | 5.4595 |
| (0.5, 0.083, 0.167) | 1.0483 | 1.3225 | 1.9087 | 4.9034 | 4.9274 | 5.3718 |
| (0.5, 0.167, 0) | 1.2174 | 1.2282 | 1.9080 | 4.8379 | 4.9658 | 5.5026 |
| (0.417, −0.083, 0) | 1.1693 | 1.2010 | 1.9079 | 4.8390 | 4.9395 | 5.5710 |
| (0.5, 0, 0.167) | 1.0576 | 1.3312 | 1.9063 | 4.8963 | 4.9358 | 5.3610 |
| (0.417, 0, 0.083) | 1.1153 | 1.2411 | 1.9060 | 4.8558 | 4.9262 | 5.4989 |
| (0.417, −0.083, −0.083) | 1.0910 | 1.2550 | 1.9054 | 4.8544 | 4.9324 | 5.4896 |
| (0.417, 0.5, 0.083) | 1.2931 | 1.4834 | 1.8036 | 4.6582 | 5.2745 | 5.3386 |
| (0.417, 0, −0.083) | 1.0781 | 1.2535 | 1.9049 | 4.8612 | 4.9243 | 5.4718 |
| (0.5, 0.417, −0.083) | 1.2679 | 1.4656 | 1.8002 | 4.6584 | 5.1664 | 5.3918 |
| (0.417, 0.083, 0) | 1.1599 | 1.1977 | 1.9042 | 4.8634 | 4.9098 | 5.5295 |
| (0.417, 0.083, 0.083) | 1.1092 | 1.2438 | 1.9022 | 4.8610 | 4.9213 | 5.4885 |
| (0.417, −0.083, 0.083) | 1.1561 | 1.2686 | 1.9005 | 4.8564 | 4.9344 | 5.4741 |
| (0.417, 0.417, 0) | 1.2574 | 1.4395 | 1.8106 | 4.6631 | 5.2613 | 5.4492 |
| (0.5, 0.167, 0.167) | 1.0651 | 1.3344 | 1.8994 | 4.9029 | 4.9307 | 5.3730 |
| (0.417, −0.417, 0) | 1.2627 | 1.4477 | 1.8101 | 4.6663 | 5.2234 | 5.4633 |
| (0.417, −0.417, 0.083) | 1.2989 | 1.4815 | 1.8062 | 4.6669 | 5.1541 | 5.4008 |
| (0.417, −0.167, −0.083) | 1.1361 | 1.2688 | 1.8948 | 4.8439 | 4.9675 | 5.4439 |
| (0.417, −0.167, 0) | 1.2214 | 1.2297 | 1.8942 | 4.8216 | 4.9840 | 5.4665 |
| (0.417, 0.083, −0.083) | 1.1180 | 1.2615 | 1.8939 | 4.8799 | 4.9200 | 5.4233 |
| (0.5, 0.167, −0.083) | 1.2013 | 1.2988 | 1.8934 | 4.8469 | 4.9502 | 5.4433 |
| (0.417, −0.083, −0.167) | 1.0539 | 1.3298 | 1.8927 | 4.8859 | 4.9349 | 5.3782 |
| (0.5, 0.083, −0.167) | 1.1197 | 1.3528 | 1.8920 | 4.8863 | 4.9396 | 5.3495 |
| (0.417, 0, 0.167) | 1.0990 | 1.3186 | 1.8910 | 4.8977 | 4.9202 | 5.3953 |
| (0.417, 0.167, 0.083) | 1.1364 | 1.2785 | 1.8904 | 4.8696 | 4.9209 | 5.4704 |
| (0.417, 0.5, −0.083) | 1.2564 | 1.4504 | 1.7838 | 4.6730 | 5.3107 | 5.3407 |
| (0.417, 0.083, 0.167) | 1.0699 | 1.3073 | 1.8891 | 4.8792 | 4.9454 | 5.3807 |
| (0.417, 0.167, 0) | 1.2018 | 1.2290 | 1.8887 | 4.8507 | 4.9393 | 5.4961 |
| (0.417, 0, −0.167) | 1.0322 | 1.3349 | 1.8873 | 4.8754 | 4.9579 | 5.3460 |
| (0.417, −0.167, −0.167) | 1.0685 | 1.3347 | 1.8862 | 4.8942 | 4.9337 | 5.3853 |
| (0.5, 0.25, 0.083) | 1.1893 | 1.3132 | 1.8862 | 4.8128 | 5.0172 | 5.4003 |
| (0.417, 0.417, −0.083) | 1.2590 | 1.4405 | 1.7868 | 4.6779 | 5.2015 | 5.4127 |
| (0.417, −0.167, 0.083) | 1.2169 | 1.3130 | 1.8847 | 4.8335 | 4.9563 | 5.4646 |
| (0.417, −0.083, 0.167) | 1.1607 | 1.3532 | 1.8835 | 4.8939 | 4.9134 | 5.3961 |
| (0.5, 0.083, 0.25) | 1.0664 | 1.3939 | 1.8824 | 4.9154 | 4.9456 | 5.3077 |
| (0.5, 0.25, 0) | 1.2315 | 1.3040 | 1.8807 | 4.7770 | 5.0443 | 5.4256 |
| (0.5, 0.417, 0.083) | 1.2520 | 1.4303 | 1.8210 | 4.6831 | 5.2689 | 5.3210 |
| (0.417, 0.167, 0.167) | 1.0818 | 1.3308 | 1.8796 | 4.8794 | 4.9472 | 5.3763 |
| (0.5, 0.25, 0.167) | 1.1218 | 1.3620 | 1.8795 | 4.8830 | 4.9449 | 5.3931 |
| (0.333, 0.5, 0) | 1.3021 | 1.4565 | 1.7874 | 4.6857 | 5.3402 | 5.4194 |
| (0.5, 0.167, 0.25) | 1.0770 | 1.3960 | 1.8771 | 4.8946 | 4.9800 | 5.2911 |
| (0.5, 0, 0.25) | 1.0506 | 1.4114 | 1.8762 | 4.8590 | 5.0096 | 5.2905 |
| (0.417, 0.417, 0.083) | 1.2736 | 1.4450 | 1.8220 | 4.6875 | 5.2489 | 5.3522 |
| (0.417, 0.167, −0.083) | 1.1907 | 1.2757 | 1.8735 | 4.8617 | 4.9422 | 5.4338 |
| (0.417, −0.25, −0.083) | 1.1921 | 1.2979 | 1.8730 | 4.8104 | 5.0404 | 5.3718 |
| (0.333, 0.5, 0.083) | 1.3216 | 1.4902 | 1.8011 | 4.6917 | 5.2919 | 5.3639 |
| (0.417, 0.083, −0.167) | 1.0788 | 1.3450 | 1.8708 | 4.8808 | 4.9616 | 5.3297 |
| (0.417, −0.25, 0) | 1.2429 | 1.3072 | 1.8704 | 4.7771 | 5.0540 | 5.4070 |
| (0.417, −0.083, −0.25) | 1.0948 | 1.4086 | 1.8696 | 4.8981 | 4.9571 | 5.3094 |
| (0.417, −0.167, −0.25) | 1.1104 | 1.4071 | 1.8682 | 4.9075 | 4.9498 | 5.3177 |
| (0.417, −0.25, −0.167) | 1.1042 | 1.3492 | 1.8676 | 4.8764 | 4.9654 | 5.3872 |
| (0.5, 0.167, −0.167) | 1.2026 | 1.3789 | 1.8665 | 4.8853 | 4.8994 | 5.4120 |
| (0.417, 0.25, 0) | 1.2292 | 1.2976 | 1.8659 | 4.7868 | 5.0255 | 5.4810 |
| (0.417, −0.167, 0.167) | 1.2360 | 1.3953 | 1.8659 | 4.8748 | 4.8978 | 5.4388 |
| (0.417, 0.25, 0.167) | 1.1378 | 1.3755 | 1.8638 | 4.8840 | 4.9295 | 5.4103 |
| (0.333, 0.417, 0) | 1.2892 | 1.4290 | 1.7958 | 4.7001 | 5.2874 | 5.4760 |
| (0.333, −0.417, 0.083) | 1.3306 | 1.4874 | 1.8037 | 4.7003 | 5.1685 | 5.4319 |
| (0.5, 0.25, −0.083) | 1.2492 | 1.3492 | 1.8627 | 4.7754 | 5.0018 | 5.5072 |
| (0.5, 0.25, 0.25) | 1.0751 | 1.4189 | 1.8612 | 4.8786 | 4.9858 | 5.3190 |
| (0.333, −0.417, 0) | 1.3019 | 1.4384 | 1.7958 | 4.7029 | 5.2377 | 5.5023 |
| (0.417, −0.417, −0.083) | 1.2498 | 1.4118 | 1.8077 | 4.7029 | 5.2868 | 5.3170 |
| (0.5, 0.333, −0.083) | 1.2659 | 1.4163 | 1.8277 | 4.7035 | 5.0730 | 5.5112 |
| (0.417, −0.25, 0.083) | 1.2667 | 1.3724 | 1.8596 | 4.7764 | 4.9974 | 5.5100 |
| (0.5, 0.417, −0.167) | 1.3080 | 1.4853 | 1.7773 | 4.7042 | 5.1236 | 5.2391 |
| (0.417, 0, −0.25) | 1.0606 | 1.4188 | 1.8586 | 4.8569 | 5.0276 | 5.2719 |
| (0.5, 0.083, −0.25) | 1.1215 | 1.4360 | 1.8581 | 4.8297 | 5.0242 | 5.3033 |
| (0.5, 0.333, 0) | 1.2396 | 1.3838 | 1.8471 | 4.7054 | 5.1421 | 5.4127 |
| (0.417, −0.417, 0.167) | 1.3338 | 1.5153 | 1.7939 | 4.7058 | 5.1083 | 5.2383 |
| (0.417, −0.083, 0.25) | 1.1797 | 1.4362 | 1.8572 | 4.8321 | 5.0036 | 5.3460 |
| (0.5, 0.333, 0.083) | 1.2292 | 1.3691 | 1.8547 | 4.7435 | 5.1317 | 5.3329 |
| (0.417, −0.25, −0.25) | 1.1079 | 1.4166 | 1.8539 | 4.8929 | 4.9692 | 5.3424 |
| (0.417, 0.5, 0.167) | 1.3138 | 1.5062 | 1.7988 | 4.7105 | 5.1449 | 5.2617 |
| (0.5, 0.5, 0.167) | 1.2914 | 1.4749 | 1.7866 | 4.7109 | 5.1488 | 5.2725 |
| (0.333, −0.083, 0) | 1.1539 | 1.1918 | 1.8518 | 4.8079 | 4.9456 | 5.5632 |
| (0.5, 0.333, 0.167) | 1.1925 | 1.3975 | 1.8508 | 4.8180 | 5.0045 | 5.3990 |
| (0.333, 0, 0) | 1.1212 | 1.1704 | 1.8502 | 4.8118 | 4.9244 | 5.6035 |
| (0.333, −0.083, −0.083) | 1.0685 | 1.2471 | 1.8490 | 4.8213 | 4.9401 | 5.4994 |
| (0.333, 0, 0.083) | 1.1178 | 1.2177 | 1.8489 | 4.8219 | 4.9324 | 5.5207 |
| (0.417, 0.333, 0) | 1.2468 | 1.3752 | 1.8379 | 4.7148 | 5.1436 | 5.4377 |
| (0.333, −0.167, 0) | 1.2187 | 1.2295 | 1.8475 | 4.8044 | 4.9886 | 5.4721 |
| (0.333, −0.167, 0.083) | 1.2318 | 1.3165 | 1.8468 | 4.8216 | 4.9631 | 5.4930 |
| (0.417, −0.333, 0) | 1.2568 | 1.3866 | 1.8395 | 4.7165 | 5.1386 | 5.4157 |
| (0.333, 0.5, −0.083) | 1.2878 | 1.4229 | 1.7649 | 4.7168 | 5.3570 | 5.3900 |
| (0.333, 0.417, 0.083) | 1.2917 | 1.4580 | 1.8098 | 4.7169 | 5.2221 | 5.4066 |
| (0.333, 0, −0.083) | 1.0507 | 1.2403 | 1.8462 | 4.8284 | 4.9311 | 5.4763 |
| (0.333, 0.083, 0) | 1.1364 | 1.1823 | 1.8453 | 4.8342 | 4.9116 | 5.5215 |
| (0.417, 0.25, −0.083) | 1.2466 | 1.3144 | 1.8452 | 4.7893 | 5.0116 | 5.5151 |
| (0.333, −0.083, 0.167) | 1.1910 | 1.3475 | 1.8451 | 4.8861 | 4.9082 | 5.4549 |
| (0.5, 0.167, 0.333) | 1.1289 | 1.4579 | 1.8443 | 4.9015 | 4.9694 | 5.2976 |
| (0.417, 0.167, −0.167) | 1.1715 | 1.3563 | 1.8442 | 4.9026 | 4.9125 | 5.4039 |
| (0.333, 0.083, 0.083) | 1.0998 | 1.2246 | 1.8439 | 4.8281 | 4.9257 | 5.5028 |
| (0.417, 0.333, −0.083) | 1.2586 | 1.3858 | 1.8129 | 4.7197 | 5.0998 | 5.5366 |
| (0.333, 0, 0.167) | 1.1266 | 1.3007 | 1.8423 | 4.8683 | 4.9290 | 5.4385 |
| (0.417, −0.333, −0.083) | 1.2324 | 1.3499 | 1.8420 | 4.7559 | 5.1536 | 5.3149 |
| (0.333, 0.417, −0.083) | 1.2862 | 1.4099 | 1.7671 | 4.7214 | 5.2485 | 5.4638 |
| (0.333, −0.167, 0.167) | 1.2623 | 1.4035 | 1.8412 | 4.8704 | 4.9106 | 5.4831 |
| (0.417, −0.25, 0.167) | 1.2977 | 1.4418 | 1.8398 | 4.8044 | 4.9310 | 5.4940 |
| (0.333, −0.167, −0.167) | 1.0873 | 1.3328 | 1.8397 | 4.8661 | 4.9468 | 5.4104 |
| (0.417, −0.167, 0.25) | 1.2576 | 1.4744 | 1.8381 | 4.8314 | 4.9468 | 5.4447 |
| (0.5, 0, 0.5) | 1.0635 | 1.5891 | 1.7740 | 4.7252 | 5.2462 | 5.3308 |
| (0.333, 0.167, 0) | 1.1729 | 1.2345 | 1.8377 | 4.8573 | 4.9136 | 5.4922 |
| (0.5, 0, 0.333) | 1.0593 | 1.4904 | 1.8370 | 4.7959 | 5.1184 | 5.2583 |
| (0.417, 0.083, −0.25) | 1.0615 | 1.4306 | 1.8358 | 4.8437 | 5.0432 | 5.2894 |
| (0.333, −0.25, 0.083) | 1.2870 | 1.3832 | 1.8353 | 4.7872 | 5.0051 | 5.5250 |
| (0.333, 0, −0.167) | 1.0633 | 1.3283 | 1.8348 | 4.8528 | 4.9660 | 5.3626 |
| (0.417, 0.417, −0.167) | 1.2878 | 1.4471 | 1.7547 | 4.7302 | 5.1627 | 5.2670 |
| (0.5, 0.25, −0.167) | 1.2714 | 1.4126 | 1.8326 | 4.8043 | 4.9401 | 5.5026 |
| (0.333, −0.083, 0.25) | 1.2251 | 1.4320 | 1.8323 | 4.8544 | 4.9827 | 5.4105 |
| (0.333, −0.25, 0.167) | 1.3198 | 1.4595 | 1.8297 | 4.8195 | 4.9447 | 5.5093 |
| (0.333, −0.417, 0.167) | 1.3530 | 1.5343 | 1.8021 | 4.7341 | 5.1206 | 5.2595 |
| (0.5, 0.167, −0.25) | 1.2122 | 1.4598 | 1.8289 | 4.8371 | 4.9510 | 5.4305 |
| (0.333, 0.167, 0.167) | 1.0909 | 1.3230 | 1.8286 | 4.8542 | 4.9532 | 5.4046 |
| (0.333, −0.167, 0.25) | 1.2931 | 1.4824 | 1.8279 | 4.8516 | 4.9508 | 5.4759 |
| (0.333, 0.167, −0.083) | 1.1811 | 1.2548 | 1.8261 | 4.8767 | 4.9319 | 5.4410 |
| (0.5, 0.333, −0.167) | 1.3044 | 1.4565 | 1.7976 | 4.7371 | 5.0151 | 5.3517 |
| (0.417, 0.5, −0.167) | 1.2728 | 1.4388 | 1.7664 | 4.7371 | 5.1749 | 5.3067 |
| (0.333, 0.5, 0.167) | 1.3286 | 1.5291 | 1.8009 | 4.7373 | 5.1560 | 5.2753 |
| (0.25, 0.5, 0) | 1.3328 | 1.4438 | 1.7713 | 4.7411 | 5.3847 | 5.4807 |
| (0.417, 0, 0.5) | 1.1204 | 1.5857 | 1.7679 | 4.7411 | 5.2583 | 5.3431 |
| (0.333, 0.083, −0.167) | 1.0630 | 1.3311 | 1.8213 | 4.8748 | 4.9745 | 5.3441 |
| (0.333, −0.333, 0) | 1.2888 | 1.3806 | 1.8158 | 4.7419 | 5.1428 | 5.4378 |
| (0.5, 0.083, −0.417) | 1.1300 | 1.5739 | 1.7775 | 4.7433 | 5.1813 | 5.3232 |
| (0.417, 0.417, 0.167) | 1.2703 | 1.4707 | 1.8194 | 4.7518 | 5.0689 | 5.4025 |
| (0.25, 0.5, 0.083) | 1.3339 | 1.4927 | 1.7893 | 4.7443 | 5.3311 | 5.3694 |
| (0.5, 0, 0.417) | 1.0632 | 1.5581 | 1.7957 | 4.7443 | 5.2313 | 5.2637 |
| (0.333, 0.333, 0) | 1.2619 | 1.3710 | 1.8121 | 4.7452 | 5.1342 | 5.4948 |
| (0.5, 0.417, 0.167) | 1.2531 | 1.4378 | 1.8169 | 4.7529 | 5.0784 | 5.4062 |
| (0.333, 0.333, 0.167) | 1.2152 | 1.4456 | 1.8151 | 4.8337 | 4.9736 | 5.4642 |
| (0.417, −0.083, 0.417) | 1.1970 | 1.5747 | 1.7877 | 4.7488 | 5.1825 | 5.3254 |
| (0.333, −0.333, 0.167) | 1.3506 | 1.5079 | 1.8140 | 4.7652 | 5.0152 | 5.3641 |
| (0.333, −0.167, −0.333) | 1.1958 | 1.4921 | 1.8134 | 4.9203 | 4.9430 | 5.3424 |
| (0.5, 0.083, 0.5) | 1.1285 | 1.5833 | 1.7712 | 4.7500 | 5.1664 | 5.2736 |
| (0.5, 0.5, 0.5) | 1.1378 | 1.6542 | 1.6938 | 4.7509 | 5.2242 | 5.2890 |
| (0.25, −0.417, 0) | 1.3363 | 1.4232 | 1.7737 | 4.7515 | 5.2672 | 5.5385 |
| (0.5, 0.333, 0.333) | 1.1117 | 1.5056 | 1.8106 | 4.8195 | 5.0707 | 5.3132 |
| (0.417, 0.25, −0.167) | 1.2504 | 1.3749 | 1.8099 | 4.8235 | 4.9671 | 5.5339 |
| (0.25, 0.417, 0) | 1.3071 | 1.4274 | 1.7719 | 4.7536 | 5.2935 | 5.5130 |
| (0.333, 0.25, −0.083) | 1.2658 | 1.2723 | 1.8083 | 4.8181 | 5.0182 | 5.5261 |
| (0.333, 0.417, 0.167) | 1.2801 | 1.4965 | 1.8073 | 4.7740 | 5.0658 | 5.4118 |
| (0.333, 0, 0.333) | 1.1892 | 1.4613 | 1.8068 | 4.8385 | 5.0826 | 5.3684 |
| (0.417, 0, 0.417) | 1.1276 | 1.5464 | 1.7939 | 4.7570 | 5.2436 | 5.2779 |
| (0.333, −0.167, 0.333) | 1.3097 | 1.5507 | 1.8060 | 4.8184 | 5.0382 | 5.3155 |
| (0.417, −0.083, 0.5) | 1.1885 | 1.5932 | 1.7752 | 4.7580 | 5.1576 | 5.2789 |
| (0.333, −0.333, −0.167) | 1.1708 | 1.3572 | 1.8048 | 4.8451 | 5.0526 | 5.3944 |
| (0.417, 0.417, 0.25) | 1.2387 | 1.5139 | 1.8035 | 4.8552 | 4.9265 | 5.3981 |
| (0.5, 0.417, 0.25) | 1.2126 | 1.4825 | 1.8034 | 4.8583 | 4.9293 | 5.4096 |
| (0.417, 0.167, −0.25) | 1.1657 | 1.4401 | 1.8026 | 4.8647 | 4.9686 | 5.4300 |
| (0.25, −0.25, 0.167) | 1.3308 | 1.4652 | 1.8018 | 4.8433 | 4.9786 | 5.5434 |
| (0.333, 0.167, −0.167) | 1.1538 | 1.3330 | 1.8008 | 4.9197 | 4.9350 | 5.4138 |
| (0.417, −0.417, −0.167) | 1.2372 | 1.4039 | 1.8007 | 4.7749 | 5.1015 | 5.4112 |

BoltzTraP2 returned 1.9314 eV for the valence band's top and 4.6318 eV for the conduction band's bottom. Their difference is a gap of 2.700 eV, against 2.805 eV in the run that relaxed the cell, which had rVV10 and other settings. A semilocal gap is too narrow, and a hybrid functional widens it by mixing in exact exchange. In separate runs in our DFT code, the dielectric-dependent hybrid of r²SCAN made this state's gap 1.333 eV wider than r²SCAN did, so for transport the two sides were moved that much further apart. That matters only for carriers that heat excites across it, and leaves the masses as they are.

A series can swing between its points, so 40 further k-points beside the edges were calculated and kept out of the fit:

| k | V1 calculated | V1 fitted | C1 calculated | C1 fitted |
| --- | --- | --- | --- | --- |
| (0.326, −0.495, −0.012) | 1.7834 | 1.7834 | 4.6925 | 4.6927 |
| (0.352, 0.474, −0.009) | 1.7894 | 1.7894 | 4.6770 | 4.6770 |
| (0.286, 0.484, 0.032) | 1.7870 | 1.7871 | 4.7140 | 4.7138 |
| (0.371, 0.432, 0.059) | 1.8114 | 1.8114 | 4.6838 | 4.6841 |
| (0.493, 0.005, −0.012) | 1.9312 | 1.9312 | 4.8699 | 4.8698 |
| (−0.481, −0.026, −0.009) | 1.9299 | 1.9299 | 4.8693 | 4.8689 |
| (0.453, −0.016, 0.032) | 1.9239 | 1.9239 | 4.8596 | 4.8602 |
| (−0.462, −0.068, 0.059) | 1.9169 | 1.9170 | 4.8786 | 4.8795 |
| (0.493, 0.005, 0.155) | 1.9101 | 1.9101 | 4.8989 | 4.8976 |
| (−0.481, −0.026, 0.158) | 1.9042 | 1.9042 | 4.8899 | 4.8894 |
| (0.453, −0.016, 0.199) | 1.8909 | 1.8910 | 4.8888 | 4.8942 |
| (−0.462, −0.068, 0.226) | 1.8666 | 1.8666 | 4.8523 | 4.8518 |
| (0.493, 0.005, 0.488) | 1.7746 | 1.7747 | 4.7260 | 4.7260 |
| (−0.481, −0.026, 0.491) | 1.7721 | 1.7721 | 4.7284 | 4.7281 |
| (0.453, −0.016, −0.468) | 1.7762 | 1.7761 | 4.7358 | 4.7353 |
| (−0.462, −0.068, −0.441) | 1.7888 | 1.7877 | 4.7712 | 4.7740 |
| (0.493, 0.171, −0.012) | 1.9050 | 1.9050 | 4.8355 | 4.8353 |
| (−0.481, 0.14, −0.009) | 1.9137 | 1.9136 | 4.8459 | 4.8467 |
| (0.453, 0.15, 0.032) | 1.9072 | 1.9072 | 4.8587 | 4.8583 |
| (−0.462, 0.099, 0.059) | 1.9204 | 1.9203 | 4.8617 | 4.8615 |
| (0.493, 0.171, 0.155) | 1.9003 | 1.9003 | 4.9000 | 4.8998 |
| (−0.481, 0.14, 0.158) | 1.9051 | 1.9051 | 4.9024 | 4.9024 |
| (0.453, 0.15, 0.199) | 1.8872 | 1.8873 | 4.8893 | 4.8906 |
| (−0.462, 0.099, 0.226) | 1.8890 | 1.8889 | 4.9181 | 4.9102 |
| (0.493, 0.171, −0.178) | 1.8589 | 1.8588 | 4.8854 | 4.8825 |
| (−0.481, 0.14, −0.175) | 1.8740 | 1.8739 | 4.8837 | 4.8880 |
| (0.453, 0.15, −0.135) | 1.8748 | 1.8748 | 4.8893 | 4.8879 |
| (−0.462, 0.099, −0.108) | 1.9049 | 1.9049 | 4.8806 | 4.8776 |
| (0.493, 0.338, −0.012) | 1.8428 | 1.8429 | 4.6991 | 4.6987 |
| (−0.481, 0.307, −0.009) | 1.8565 | 1.8564 | 4.7257 | 4.7246 |
| (0.453, 0.317, 0.032) | 1.8553 | 1.8553 | 4.7307 | 4.7318 |
| (−0.462, 0.265, 0.059) | 1.8779 | 1.8779 | 4.7861 | 4.7854 |
| (0.493, −0.495, −0.012) | 1.8010 | 1.8009 | 4.6323 | 4.6322 |
| (−0.481, 0.474, −0.009) | 1.8021 | 1.8021 | 4.6340 | 4.6339 |
| (0.453, 0.484, 0.032) | 1.8032 | 1.8032 | 4.6389 | 4.6383 |
| (−0.462, 0.432, 0.059) | 1.8111 | 1.8111 | 4.6677 | 4.6680 |
| (0.493, −0.495, 0.155) | 1.7887 | 1.7887 | 4.6978 | 4.6988 |
| (−0.481, 0.474, 0.158) | 1.7925 | 1.7924 | 4.7160 | 4.7163 |
| (0.453, 0.484, 0.199) | 1.7938 | 1.7936 | 4.7453 | 4.7424 |
| (−0.462, 0.432, 0.226) | 1.7962 | 1.7964 | 4.8216 | 4.8262 |

Over all the bands, weighted by how near each level is to its edge, the root mean square miss is 1.1 meV. The series doesn't overshoot the calculated edges.

#### Valleys and band edges

A valley is a minimum of a band's distance from the gap. Minima with a barrier of under 15 meV between them count as one valley, which is placed at a point of symmetry if it holds one, and its depth is that of its lowest point. These lie within 0.3 eV of their edge. Copies are those that symmetry makes, less any that are joined in that way, and more copies or bands hold more carriers at the same energy.

| Carriers | k | Depth (eV) | Copies | Bands |
| --- | --- | --- | --- | --- |
| holes | (0.5, 0, 0) | 0.000 | 1 | 1 |
| holes | (0.5, 0.5, 0.5) | 0.277 | 1 | 1 |
| electrons | (0.5, 0.5, 0) | 0.000 | 1 | 1 |
| electrons | (0.5, 0, 0.5) | 0.094 | 1 | 1 |
| electrons | (0.5, 0.5, 0.5) | 0.119 | 1 | 1 |
| electrons | (0.167, −0.042, 0) | 0.138 | 2 | 1 |
| electrons | (0, 0, 0) | 0.182 | 1 | 1 |

The highest valence band is 0.55 eV wide among the calculated points, and the lowest conduction band 0.46 eV.

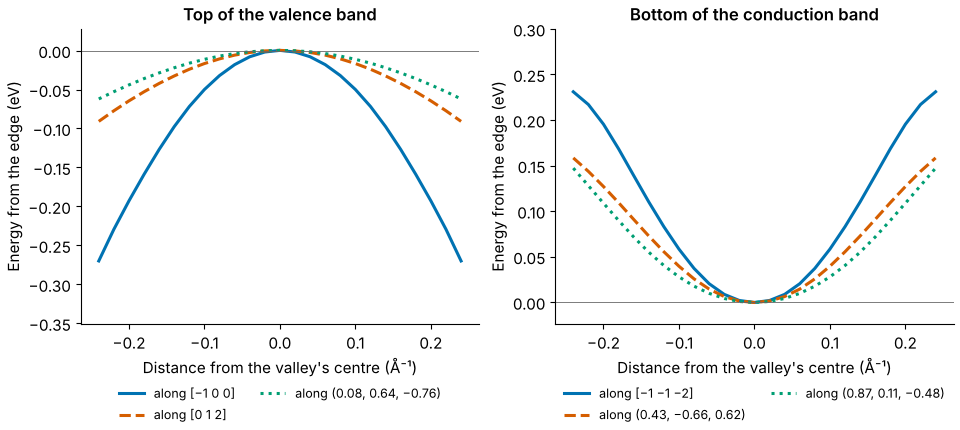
The interpolated bands of ordering F1-7 of Sn4B6Pb5O18 (F1) near each edge, in r²SCAN, along the three principal axes of that side's conductivity. Thick lines are the band at the edge, and thin ones any of the next three that come into view. The two panels have their own scales.

The band at the holes' edge, in eV from that edge, through k = (0.5, 0, 0):

| Distance (Å⁻¹) | Along [−1 0 0] | Along [0 1 2] | Along (0.08, 0.64, −0.76) |
| --- | --- | --- | --- |
| −0.24 | −0.2700 | −0.0909 | −0.0621 |
| −0.22 | −0.2294 | −0.0773 | −0.0528 |
| −0.20 | −0.1929 | −0.0646 | −0.0441 |
| −0.18 | −0.1589 | −0.0529 | −0.0360 |
| −0.16 | −0.1269 | −0.0422 | −0.0287 |
| −0.14 | −0.0976 | −0.0326 | −0.0221 |
| −0.12 | −0.0718 | −0.0240 | −0.0162 |
| −0.10 | −0.0500 | −0.0167 | −0.0113 |
| −0.08 | −0.0321 | −0.0107 | −0.0071 |
| −0.06 | −0.0181 | −0.0059 | −0.0039 |
| −0.04 | −0.0080 | −0.0025 | −0.0016 |
| −0.02 | −0.0019 | −0.0005 | −0.0003 |
| 0.00 | 0.0002 | 0.0002 | 0.0002 |
| 0.02 | −0.0019 | −0.0005 | −0.0003 |
| 0.04 | −0.0080 | −0.0025 | −0.0016 |
| 0.06 | −0.0181 | −0.0059 | −0.0039 |
| 0.08 | −0.0321 | −0.0107 | −0.0071 |
| 0.10 | −0.0500 | −0.0167 | −0.0113 |
| 0.12 | −0.0718 | −0.0240 | −0.0162 |
| 0.14 | −0.0976 | −0.0326 | −0.0221 |
| 0.16 | −0.1269 | −0.0422 | −0.0287 |
| 0.18 | −0.1589 | −0.0529 | −0.0360 |
| 0.20 | −0.1929 | −0.0646 | −0.0441 |
| 0.22 | −0.2294 | −0.0773 | −0.0528 |
| 0.24 | −0.2700 | −0.0909 | −0.0621 |

Its rise is its mean move away from the gap at ±0.04 Å⁻¹, and a parabola has m/mₑ = 3.81 eV Å² × k² over that rise. These masses are the fitted series' at this one point, and the next section's average over all the warm carriers.

| Along | Rise (meV) | Mass (mₑ) |
| --- | --- | --- |
| [−1 0 0] | 8.20 | 0.74 |
| [0 1 2] | 2.70 | 2.3 |
| (0.08, 0.64, −0.76) | 1.80 | 3.4 |

The band at the electrons' edge, in eV from that edge, through k = (0.5, 0.5, 0):

| Distance (Å⁻¹) | Along [−1 −1 −2] | Along (0.43, −0.66, 0.62) | Along (0.87, 0.11, −0.48) |
| --- | --- | --- | --- |
| −0.24 | 0.2310 | 0.1584 | 0.1472 |
| −0.22 | 0.2170 | 0.1436 | 0.1279 |
| −0.20 | 0.1954 | 0.1270 | 0.1087 |
| −0.18 | 0.1684 | 0.1093 | 0.0898 |
| −0.16 | 0.1391 | 0.0909 | 0.0716 |
| −0.14 | 0.1101 | 0.0727 | 0.0549 |
| −0.12 | 0.0829 | 0.0554 | 0.0403 |
| −0.10 | 0.0583 | 0.0395 | 0.0278 |
| −0.08 | 0.0371 | 0.0256 | 0.0176 |
| −0.06 | 0.0203 | 0.0144 | 0.0097 |
| −0.04 | 0.0086 | 0.0062 | 0.0041 |
| −0.02 | 0.0019 | 0.0013 | 0.0008 |
| 0.00 | −0.0003 | −0.0003 | −0.0003 |
| 0.02 | 0.0019 | 0.0013 | 0.0008 |
| 0.04 | 0.0086 | 0.0062 | 0.0041 |
| 0.06 | 0.0203 | 0.0144 | 0.0097 |
| 0.08 | 0.0371 | 0.0256 | 0.0176 |
| 0.10 | 0.0583 | 0.0395 | 0.0278 |
| 0.12 | 0.0829 | 0.0554 | 0.0403 |
| 0.14 | 0.1101 | 0.0727 | 0.0549 |
| 0.16 | 0.1391 | 0.0909 | 0.0716 |
| 0.18 | 0.1684 | 0.1093 | 0.0898 |
| 0.20 | 0.1954 | 0.1270 | 0.1087 |
| 0.22 | 0.2170 | 0.1436 | 0.1279 |
| 0.24 | 0.2310 | 0.1584 | 0.1472 |

Its rises and masses are found in the same way.

| Along | Rise (meV) | Mass (mₑ) |
| --- | --- | --- |
| [−1 −1 −2] | 8.90 | 0.68 |
| (0.43, −0.66, 0.62) | 6.50 | 0.94 |
| (0.87, 0.11, −0.48) | 4.40 | 1.4 |

#### Effective masses

The mass that counts for conduction averages over every valley and band that the carriers occupy. With one time τ between collisions, σ = ne²τ/m, so the calculated σ/τ and n give the tensor 1/m without any knowledge of τ.

For holes at 300 K, BoltzTraP2 returned these densities and conductivities, with σ/τ in 10¹⁶ S/(m s):

| Fermi level into the band (eV) | Holes per cm³ | xx | xy | xz | yy | yz | zz |
| --- | --- | --- | --- | --- | --- | --- | --- |
| −0.220 | 1.45×10¹⁶ | 0.0421 | −0.0020 | 0.0016 | 0.0129 | 0.0027 | 0.0119 |
| −0.200 | 3.15×10¹⁶ | 0.0913 | −0.0044 | 0.0035 | 0.0280 | 0.0060 | 0.0258 |
| −0.180 | 6.82×10¹⁶ | 0.1979 | −0.0095 | 0.0076 | 0.0606 | 0.0129 | 0.0559 |
| −0.160 | 1.48×10¹⁷ | 0.4289 | −0.0206 | 0.0165 | 0.1313 | 0.0280 | 0.1210 |
| −0.140 | 3.20×10¹⁷ | 0.9288 | −0.0446 | 0.0358 | 0.2844 | 0.0606 | 0.2621 |
| −0.120 | 6.93×10¹⁷ | 2.0096 | −0.0964 | 0.0775 | 0.6153 | 0.1312 | 0.5671 |
| −0.100 | 1.50×10¹⁸ | 4.3383 | −0.2082 | 0.1676 | 1.3284 | 0.2834 | 1.2245 |
| −0.080 | 3.22×10¹⁸ | 9.3221 | −0.4474 | 0.3614 | 2.8545 | 0.6097 | 2.6320 |
| −0.060 | 6.87×10¹⁸ | 19.8382 | −0.9527 | 0.7747 | 6.0749 | 1.3012 | 5.6048 |
| −0.040 | 1.44×10¹⁹ | 41.4091 | −1.9907 | 1.6411 | 12.6810 | 2.7321 | 11.7147 |
| −0.020 | 2.93×10¹⁹ | 83.4095 | −4.0190 | 3.4010 | 25.5443 | 5.5679 | 23.6581 |
| 0.000 | 5.67×10¹⁹ | 158.6060 | −7.6753 | 6.7962 | 48.5696 | 10.8172 | 45.1935 |

Between those rows, the 1.0×10¹⁷ holes per cm³ of a net doping of 10¹⁷ have this σ/τ, in the same unit:

```
    0.2903    -0.0139     0.0112
   -0.0139     0.0889     0.0189
    0.0112     0.0189     0.0819
```

Dividing by ne²/mₑ = 0.2818, also in that unit, gives 1/m in 1/mₑ:

```
    1.030    -0.049     0.040
   -0.049     0.315     0.067
    0.040     0.067     0.291
```

Its principal masses are 0.97 along [1 0 0], 2.7 along [0 1 2] and 4.3 along (−0.08, −0.64, 0.76). The conductivity mass of grains side by side is their harmonic mean, 1.83 mₑ. The Fermi level lies 0.170 eV from the edge, inside the gap, where one parabolic band of free electrons would hold 3.48×10¹⁶ per cm³. The density-of-states mass is therefore (1.00×10¹⁷/3.48×10¹⁶)^(2/3) = 2.02 mₑ.

With four different tenths of the k-points left out of the fit, though never the two at the edges, the conductivity mass is 1.833, 1.833, 1.833 and 1.832. Its largest change, 0.0015 mₑ, is taken as the error from the sampling.

For electrons at 300 K, BoltzTraP2 returned these densities and conductivities, with σ/τ in 10¹⁶ S/(m s):

| Fermi level into the band (eV) | Electrons per cm³ | xx | xy | xz | yy | yz | zz |
| --- | --- | --- | --- | --- | --- | --- | --- |
| −0.200 | 1.13×10¹⁶ | 0.0246 | 0.0025 | 0.0054 | 0.0377 | 0.0079 | 0.0334 |
| −0.180 | 2.44×10¹⁶ | 0.0534 | 0.0054 | 0.0118 | 0.0817 | 0.0171 | 0.0724 |
| −0.160 | 5.29×10¹⁶ | 0.1157 | 0.0116 | 0.0255 | 0.1771 | 0.0371 | 0.1568 |
| −0.140 | 1.15×10¹⁷ | 0.2506 | 0.0251 | 0.0553 | 0.3836 | 0.0804 | 0.3396 |
| −0.120 | 2.48×10¹⁷ | 0.5423 | 0.0544 | 0.1196 | 0.8300 | 0.1740 | 0.7348 |
| −0.100 | 5.36×10¹⁷ | 1.1706 | 0.1174 | 0.2581 | 1.7920 | 0.3758 | 1.5868 |
| −0.080 | 1.15×10¹⁸ | 2.5155 | 0.2526 | 0.5538 | 3.8514 | 0.8086 | 3.4118 |
| −0.060 | 2.46×10¹⁸ | 5.3535 | 0.5391 | 1.1754 | 8.2002 | 1.7252 | 7.2702 |
| −0.040 | 5.15×10¹⁸ | 11.1765 | 1.1316 | 2.4400 | 17.1348 | 3.6201 | 15.2171 |
| −0.020 | 1.05×10¹⁹ | 22.5265 | 2.3047 | 4.8631 | 34.5924 | 7.3663 | 30.8229 |
| 0.000 | 2.03×10¹⁹ | 42.9220 | 4.4691 | 9.0766 | 66.0885 | 14.2601 | 59.2495 |
| +0.020 | 3.67×10¹⁹ | 75.9379 | 8.1105 | 15.5009 | 117.3600 | 25.8076 | 106.3440 |
| +0.040 | 6.22×10¹⁹ | 124.1640 | 13.6725 | 23.9442 | 192.7370 | 43.3818 | 177.7490 |
| +0.060 | 9.92×10¹⁹ | 189.5660 | 21.5072 | 33.4625 | 295.5300 | 68.2412 | 280.0950 |

Between those rows, the 1.0×10¹⁷ electrons per cm³ of a net doping of 10¹⁷ have this σ/τ, in the same unit:

```
    0.2187     0.0219     0.0483
    0.0219     0.3347     0.0701
    0.0483     0.0701     0.2963
```

Dividing by ne²/mₑ = 0.2818, also in that unit, gives 1/m in 1/mₑ:

```
    0.776     0.078     0.171
    0.078     1.188     0.249
    0.171     0.249     1.051
```

Its principal masses are 0.70 along [1 1 2], 1.1 along (−0.43, 0.66, −0.62) and 1.4 along (0.87, 0.11, −0.48). The conductivity mass of grains side by side is their harmonic mean, 0.995 mₑ. The Fermi level lies 0.144 eV from the edge, inside the gap, where one parabolic band of free electrons would hold 9.72×10¹⁶ per cm³. The density-of-states mass is therefore (1.00×10¹⁷/9.72×10¹⁶)^(2/3) = 1.02 mₑ.

With four different tenths of the k-points left out of the fit, though never the two at the edges, the conductivity mass is 0.9970, 1.000, 0.9958 and 0.9958. Its largest change, 0.0052 mₑ, is taken as the error from the sampling. BoltzTraP2's four fits and sums, for both carriers, took 14 s on 4 CPUs (AMD EPYC).

Hotter carriers reach further from the edge, where a band is no longer a parabola and other valleys begin:

| Carriers | T (K) | Lightest | Middle | Heaviest | Conductivity mass | Density-of-states mass |
| --- | --- | --- | --- | --- | --- | --- |
| holes | 300 | 0.966 | 2.69 | 4.35 | 1.83 | 2.02 |
| holes | 600 | 1.31 | 3.51 | 6.46 | 2.49 | 2.33 |
| holes | 900 | 1.69 | 4.31 | 8.33 | 3.18 | 2.47 |
| electrons | 300 | 0.704 | 1.11 | 1.45 | 0.995 | 1.02 |
| electrons | 600 | 0.957 | 1.60 | 1.96 | 1.38 | 1.40 |
| electrons | 900 | 1.25 | 2.13 | 2.77 | 1.84 | 1.78 |

#### The undoped crystal

A band holds carriers as N = 2(m kT/2πħ²)^(3/2) levels at its edge would, with m the density-of-states mass above. Heat then excites nᵢ = √(N_c N_v) exp(−E_g/2kT) of each kind. The gap is 2.700 + 1.333 = 4.033 eV, with the correction from the dielectric-dependent hybrid of r²SCAN, and is kept at its value for atoms at rest. Hybrids differ in how much exact exchange they mix in, and so in the gap. In the calculation of this polymorph's optics, HSE06 widens it by 3.363 − 2.859 = 0.504 eV. That would multiply nᵢ at 300 K by exp((1.333 − 0.504) eV/2kT), which is about 9.2×10⁶, and shows how uncertain nᵢ is.

| T (K) | N_c (per cm³) | N_v (per cm³) | E_g/2kT | nᵢ (per cm³) | Fermi level above the valence top (eV) |
| --- | --- | --- | --- | --- | --- |
| 300 | 2.58×10¹⁹ | 7.21×10¹⁹ | 78.01 | 5.70×10⁻¹⁵ | 2.030 |
| 600 | 1.18×10²⁰ | 2.52×10²⁰ | 39.00 | 1980 | 2.036 |
| 900 | 3.10×10²⁰ | 5.08×10²⁰ | 26.00 | 2.02×10⁹ | 2.036 |

#### The Hall effect

With one kind of carrier alone, a Hall measurement gives n/r in place of the carriers' density n. With one time between collisions, the factor r is 1 for a single parabolic band, and departs from it where bands are warped or where light and heavy carriers conduct together. The sums were taken on a mesh of 63×63×63. For each carrier, S is the sum of v²(−∂f/∂E) along an axis, in 1/mₑ, and A is that of the slopes times the band's curvature in the plane of two axes, in 1/mₑ². For a field along axis 3, r₃ = A₁₂/(S₁S₂), and likewise for the others. None is given where the carriers would have to move along an axis with a mass over 3, since they would hop. A time that changes with energy would raise r. The fit and these sums took 7 s on 16 CPUs (AMD EPYC).

For holes, axes 1, 2 and 3 lie along [−1 0 0], [0 1 2] and (0.08, 0.64, −0.76).

| T (K) | Per cm³ | S₁ | S₂ | S₃ | A₂₃ | A₁₃ | A₁₂ | r₃ |
| --- | --- | --- | --- | --- | --- | --- | --- | --- |
| 300 | 10¹⁷ | 1.035 | 0.3712 | 0.2299 | 0.08354 | 0.2289 | 0.3736 | 0.97 |
| 300 | 10¹⁹ | 1.028 | 0.3695 | 0.2281 | 0.08232 | 0.2249 | 0.3686 | 0.97 |
| 300 | 10²⁰ | 0.9710 | 0.3549 | 0.2121 | 0.07192 | 0.1920 | 0.3277 | 0.95 |
| 600 | 10¹⁷ | 0.7645 | 0.2850 | 0.1551 | 0.03722 | 0.09487 | 0.1936 | 0.89 |
| 600 | 10¹⁹ | 0.7615 | 0.2840 | 0.1543 | 0.03671 | 0.09338 | 0.1916 | 0.89 |
| 600 | 10²⁰ | 0.7354 | 0.2756 | 0.1471 | 0.03227 | 0.08064 | 0.1744 | 0.86 |
| 900 | 10¹⁷ | 0.5921 | 0.2323 | 0.1203 | 0.01707 | 0.03266 | 0.1025 | 0.75 |
| 900 | 10¹⁹ | 0.5904 | 0.2318 | 0.1200 | 0.01684 | 0.03199 | 0.1016 | 0.74 |
| 900 | 10²⁰ | 0.5755 | 0.2271 | 0.1166 | 0.01490 | 0.02612 | 0.09314 | 0.71 |

For electrons, axes 1, 2 and 3 lie along [−1 −1 −2], (0.43, −0.66, 0.62) and (0.87, 0.11, −0.48).

| T (K) | Per cm³ | S₁ | S₂ | S₃ | A₂₃ | A₁₃ | A₁₂ | r₁ | r₂ | r₃ |
| --- | --- | --- | --- | --- | --- | --- | --- | --- | --- | --- |
| 300 | 10¹⁷ | 1.421 | 0.9039 | 0.6899 | 0.6376 | 0.9753 | 1.279 | 1.02 | 0.99 | 1.00 |
| 300 | 10¹⁹ | 1.408 | 0.8887 | 0.6841 | 0.6228 | 0.9571 | 1.243 | 1.02 | 0.99 | 0.99 |
| 300 | 10²⁰ | 1.302 | 0.7868 | 0.6464 | 0.5312 | 0.8208 | 0.9869 | 1.05 | 0.98 | 0.96 |
| 600 | 10¹⁷ | 1.031 | 0.6132 | 0.5371 | 0.3853 | 0.5483 | 0.6214 | 1.18 | 1.00 | 0.98 |
| 600 | 10¹⁹ | 1.024 | 0.6080 | 0.5344 | 0.3808 | 0.5406 | 0.6095 | 1.18 | 1.00 | 0.98 |
| 600 | 10²⁰ | 0.9677 | 0.5675 | 0.5122 | 0.3459 | 0.4800 | 0.5188 | 1.20 | 0.98 | 0.95 |
| 900 | 10¹⁷ | 0.7687 | 0.4519 | 0.4071 | 0.2362 | 0.2947 | 0.2925 | 1.30 | 0.97 | 0.84 |
| 900 | 10¹⁹ | 0.7659 | 0.4500 | 0.4058 | 0.2346 | 0.2919 | 0.2887 | 1.31 | 0.97 | 0.84 |
| 900 | 10²⁰ | 0.7421 | 0.4348 | 0.3947 | 0.2208 | 0.2682 | 0.2571 | 1.31 | 0.95 | 0.80 |

### The polymorph's means

Each ordering counts by the share that it stands for at 300 K, among those that have the value.

| Ordering | Share | Holes' mass | Electrons' mass |
| --- | --- | --- | --- |
| F1-1 | 0.145 | 2.03 | 0.994 |
| F1-3 | 0.690 | 2.03 | 1.02 |
| F1-7 | 0.164 | 1.83 | 0.995 |
| Mean | 1.000 | 2.00 | 1.01 |

#### Limits

A mass's error bar is its largest change when a tenth of the k-points is left out of the fit. That covers the sampling alone, and not the functional or the model. Along (0.71, 0.71, 0.00) and [0 −1 2] the holes' mass is over 3, so their motion that way would be by hopping, and band transport's values along it aren't to be believed. Spin–orbit coupling is left out of F1-1, F1-3 and F1-7, though heavy elements make up much of a band edge in the run that relaxed the cell, so that side's mass is uncertain. No Boltzmann mobility of F1-1 is given. It would need the static permittivity and the elastic constants of this cell from DFT. Whether the crystal can be doped is a question for its defects.

## Thermoelectric transport

The bands are VASP's, in r²SCAN, with a Hubbard U where the polymorph has one.

### Thermoelectric transport in Sn4B6Pb5O18 (F1)

The values are means over the orderings F1-1 (15%), F1-3 (69%) and F1-7 (16%), by the shares that they stand for at 300 K. Each is treated as a perfect crystal, so the scattering by disorder among them is left out. The bands, and any rates of scattering, are those of the calculation of the carriers.

### Ordering F1-1

#### From the bands alone

The Seebeck coefficient S is the mean entropy that a carrier takes with it, over its charge. It depends on how the time between collisions changes with energy, and not on its size, so with few carriers, all of one kind, the bands nearly settle it. Rigid bands are filled to each doping. Two simple models show how much it hangs on the scattering: one time for all carriers, and a rate in proportion to the density of states, as sound waves give. σ/τ is the conductivity for each second of that one time. A mean S is tr(σS)/tr σ, in which each direction counts by its conductivity, so off-diagonal terms can put it outside the three entries shown. The second model's rate can turn the sign of S, which is that model's doing and no prediction. Where heat excites about as many carriers as the doping gives, electrons and holes cancel in S, which then hangs on the gap and on the ratio of their times.

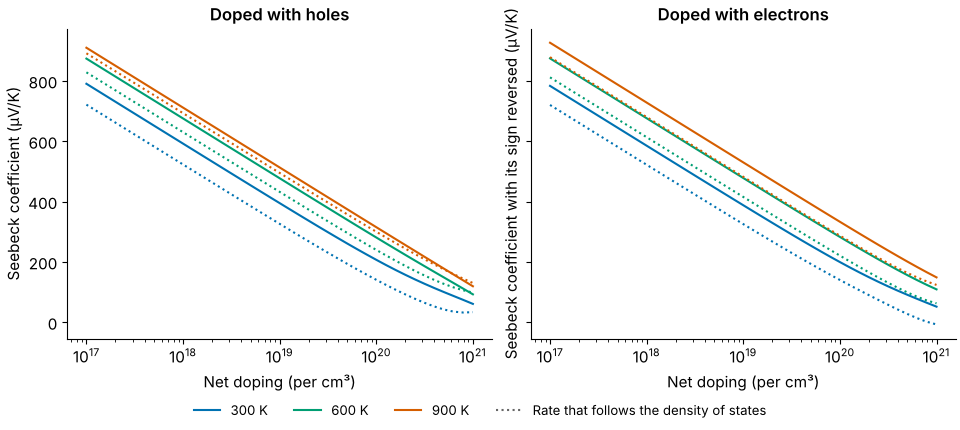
The Seebeck coefficient of ordering F1-1 of Sn4B6Pb5O18 (F1) from its bands alone, for grains side by side. Solid lines give every carrier the same time between collisions, and dotted ones a rate of scattering in proportion to the density of states.

With holes, BoltzTraP2's sums give the following, with S in μV/K:

| T (K) | Net doping per cm³ | Fermi level into the band (eV) | S xx | S yy | S zz | Mean S | Mean S in the second model | σ/τ (S/(m s)) |
| --- | --- | --- | --- | --- | --- | --- | --- | --- |
| 300 | 10¹⁷ | −0.175 | +788 | +788 | +792 | +790 | +721 | 1.39×10¹⁵ |
| 300 | 3×10¹⁷ | −0.146 | +693 | +693 | +697 | +696 | +627 | 4.16×10¹⁵ |
| 300 | 10¹⁸ | −0.115 | +589 | +589 | +593 | +592 | +523 | 1.39×10¹⁶ |
| 300 | 3×10¹⁸ | −0.087 | +495 | +495 | +499 | +498 | +429 | 4.15×10¹⁶ |
| 300 | 10¹⁹ | −0.055 | +392 | +392 | +396 | +395 | +326 | 1.38×10¹⁷ |
| 300 | 3×10¹⁹ | −0.025 | +299 | +299 | +304 | +303 | +235 | 4.07×10¹⁷ |
| 300 | 10²⁰ | +0.012 | +203 | +203 | +209 | +207 | +141 | 1.30×10¹⁸ |
| 300 | 3×10²⁰ | +0.055 | +124 | +124 | +134 | +131 | +67 | 3.45×10¹⁸ |
| 300 | 10²¹ | +0.119 | +51 | +51 | +65 | +61 | +33 | 8.29×10¹⁸ |
| 600 | 10¹⁷ | −0.415 | +871 | +871 | +875 | +874 | +828 | 9.47×10¹⁴ |
| 600 | 3×10¹⁷ | −0.359 | +776 | +776 | +781 | +779 | +734 | 2.84×10¹⁵ |
| 600 | 10¹⁸ | −0.296 | +672 | +672 | +677 | +675 | +630 | 9.47×10¹⁵ |
| 600 | 3×10¹⁸ | −0.239 | +578 | +578 | +582 | +581 | +535 | 2.84×10¹⁶ |
| 600 | 10¹⁹ | −0.177 | +474 | +474 | +479 | +477 | +432 | 9.43×10¹⁶ |
| 600 | 3×10¹⁹ | −0.119 | +380 | +380 | +385 | +383 | +339 | 2.81×10¹⁷ |
| 600 | 10²⁰ | −0.054 | +278 | +278 | +282 | +281 | +240 | 9.09×10¹⁷ |
| 600 | 3×10²⁰ | +0.012 | +188 | +188 | +191 | +190 | +158 | 2.52×10¹⁸ |
| 600 | 10²¹ | +0.103 | +96 | +96 | +91 | +92 | +98 | 6.64×10¹⁸ |
| 900 | 10¹⁷ | −0.675 | +920 | +920 | +905 | +910 | +891 | 7.23×10¹⁴ |
| 900 | 3×10¹⁷ | −0.589 | +825 | +825 | +811 | +815 | +797 | 2.17×10¹⁵ |
| 900 | 10¹⁸ | −0.496 | +721 | +721 | +707 | +711 | +693 | 7.23×10¹⁵ |
| 900 | 3×10¹⁸ | −0.411 | +627 | +627 | +612 | +617 | +598 | 2.17×10¹⁶ |
| 900 | 10¹⁹ | −0.317 | +523 | +523 | +508 | +513 | +495 | 7.21×10¹⁶ |
| 900 | 3×10¹⁹ | −0.231 | +429 | +429 | +414 | +418 | +401 | 2.15×10¹⁷ |
| 900 | 10²⁰ | −0.135 | +326 | +326 | +310 | +315 | +300 | 7.03×10¹⁷ |
| 900 | 3×10²⁰ | −0.042 | +234 | +234 | +215 | +221 | +213 | 2.00×10¹⁸ |
| 900 | 10²¹ | +0.080 | +143 | +143 | +108 | +119 | +130 | 5.55×10¹⁸ |

With four different tenths of the k-points left out of the fit, the mean S at 300 K and 10¹⁹ holes per cm³ is +394.7, +394.7, +394.7 and +394.8.

With electrons, BoltzTraP2's sums give the following, with S in μV/K:

| T (K) | Net doping per cm³ | Fermi level into the band (eV) | S xx | S yy | S zz | Mean S | Mean S in the second model | σ/τ (S/(m s)) |
| --- | --- | --- | --- | --- | --- | --- | --- | --- |
| 300 | 10¹⁷ | −0.171 | −785 | −785 | −779 | −783 | −720 | 2.83×10¹⁵ |
| 300 | 3×10¹⁷ | −0.143 | −691 | −691 | −684 | −689 | −625 | 8.50×10¹⁵ |
| 300 | 10¹⁸ | −0.111 | −587 | −587 | −580 | −585 | −522 | 2.83×10¹⁶ |
| 300 | 3×10¹⁸ | −0.083 | −493 | −493 | −486 | −491 | −428 | 8.49×10¹⁶ |
| 300 | 10¹⁹ | −0.051 | −390 | −390 | −383 | −388 | −325 | 2.82×10¹⁷ |
| 300 | 3×10¹⁹ | −0.020 | −297 | −297 | −291 | −295 | −234 | 8.42×10¹⁷ |
| 300 | 10²⁰ | +0.018 | −201 | −201 | −195 | −199 | −140 | 2.74×10¹⁸ |
| 300 | 3×10²⁰ | +0.065 | −123 | −123 | −120 | −122 | −61 | 7.59×10¹⁸ |
| 300 | 10²¹ | +0.134 | −49 | −49 | −57 | −52 | +7 | 1.80×10¹⁹ |
| 600 | 10¹⁷ | −0.408 | −878 | −878 | −866 | −874 | −812 | 2.04×10¹⁵ |
| 600 | 3×10¹⁷ | −0.352 | −783 | −783 | −771 | −780 | −717 | 6.12×10¹⁵ |
| 600 | 10¹⁸ | −0.289 | −679 | −679 | −668 | −676 | −613 | 2.04×10¹⁶ |
| 600 | 3×10¹⁸ | −0.232 | −585 | −585 | −573 | −581 | −519 | 6.11×10¹⁶ |
| 600 | 10¹⁹ | −0.170 | −481 | −481 | −469 | −478 | −415 | 2.03×10¹⁷ |
| 600 | 3×10¹⁹ | −0.112 | −387 | −387 | −375 | −384 | −321 | 6.04×10¹⁷ |
| 600 | 10²⁰ | −0.046 | −286 | −286 | −274 | −283 | −221 | 1.96×10¹⁸ |
| 600 | 3×10²⁰ | +0.020 | −198 | −198 | −184 | −194 | −134 | 5.44×10¹⁸ |
| 600 | 10²¹ | +0.109 | −115 | −115 | −91 | −109 | −63 | 1.42×10¹⁹ |
| 900 | 10¹⁷ | −0.671 | −934 | −934 | −905 | −926 | −879 | 1.53×10¹⁵ |
| 900 | 3×10¹⁷ | −0.586 | −839 | −839 | −810 | −832 | −784 | 4.60×10¹⁵ |
| 900 | 10¹⁸ | −0.493 | −735 | −735 | −706 | −728 | −680 | 1.53×10¹⁶ |
| 900 | 3×10¹⁸ | −0.408 | −641 | −641 | −611 | −633 | −586 | 4.60×10¹⁶ |
| 900 | 10¹⁹ | −0.314 | −537 | −537 | −508 | −530 | −482 | 1.53×10¹⁷ |
| 900 | 3×10¹⁹ | −0.228 | −443 | −443 | −413 | −435 | −388 | 4.57×10¹⁷ |
| 900 | 10²⁰ | −0.132 | −341 | −341 | −310 | −333 | −287 | 1.49×10¹⁸ |
| 900 | 3×10²⁰ | −0.040 | −250 | −250 | −216 | −242 | −200 | 4.25×10¹⁸ |
| 900 | 10²¹ | +0.076 | −159 | −159 | −114 | −149 | −124 | 1.21×10¹⁹ |

With four different tenths of the k-points left out of the fit, the mean S at 300 K and 10¹⁹ electrons per cm³ is −387.8, −388.6, −387.5 and −386.0.

### Ordering F1-3

#### From the bands alone

The Seebeck coefficient S is the mean entropy that a carrier takes with it, over its charge. It depends on how the time between collisions changes with energy, and not on its size, so with few carriers, all of one kind, the bands nearly settle it. Rigid bands are filled to each doping. Two simple models show how much it hangs on the scattering: one time for all carriers, and a rate in proportion to the density of states, as sound waves give. σ/τ is the conductivity for each second of that one time. A mean S is tr(σS)/tr σ, in which each direction counts by its conductivity, so off-diagonal terms can put it outside the three entries shown. The second model's rate can turn the sign of S, which is that model's doing and no prediction. Where heat excites about as many carriers as the doping gives, electrons and holes cancel in S, which then hangs on the gap and on the ratio of their times.

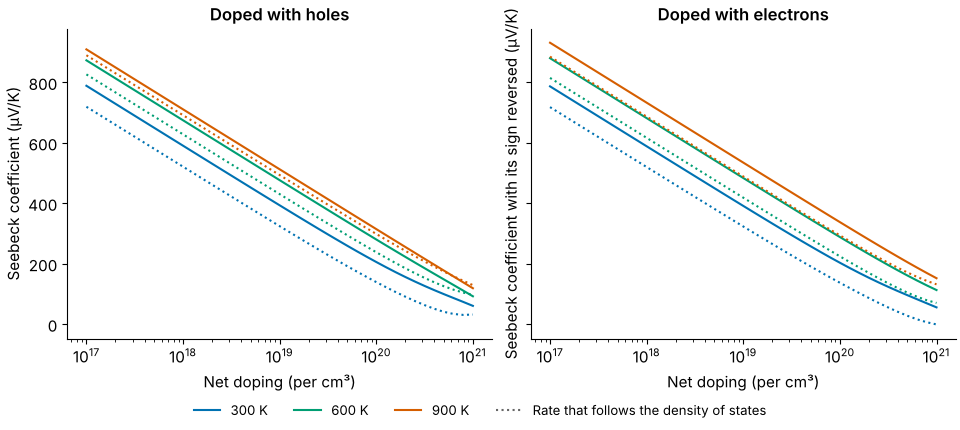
The Seebeck coefficient of ordering F1-3 of Sn4B6Pb5O18 (F1) from its bands alone, for grains side by side. Solid lines give every carrier the same time between collisions, and dotted ones a rate of scattering in proportion to the density of states.

With holes, BoltzTraP2's sums give the following, with S in μV/K:

| T (K) | Net doping per cm³ | Fermi level into the band (eV) | S xx | S yy | S zz | Mean S | Mean S in the second model | σ/τ (S/(m s)) |
| --- | --- | --- | --- | --- | --- | --- | --- | --- |
| 300 | 10¹⁷ | −0.174 | +790 | +786 | +786 | +789 | +720 | 1.39×10¹⁵ |
| 300 | 3×10¹⁷ | −0.146 | +696 | +691 | +692 | +694 | +625 | 4.16×10¹⁵ |
| 300 | 10¹⁸ | −0.115 | +592 | +588 | +588 | +591 | +521 | 1.39×10¹⁶ |
| 300 | 3×10¹⁸ | −0.086 | +498 | +493 | +494 | +496 | +427 | 4.15×10¹⁶ |
| 300 | 10¹⁹ | −0.054 | +395 | +390 | +391 | +394 | +324 | 1.38×10¹⁷ |
| 300 | 3×10¹⁹ | −0.024 | +303 | +298 | +298 | +301 | +233 | 4.08×10¹⁷ |
| 300 | 10²⁰ | +0.013 | +208 | +201 | +202 | +206 | +139 | 1.30×10¹⁸ |
| 300 | 3×10²⁰ | +0.056 | +133 | +123 | +123 | +130 | +66 | 3.44×10¹⁸ |
| 300 | 10²¹ | +0.120 | +65 | +50 | +49 | +61 | +32 | 8.27×10¹⁸ |
| 600 | 10¹⁷ | −0.415 | +875 | +869 | +869 | +873 | +827 | 9.47×10¹⁴ |
| 600 | 3×10¹⁷ | −0.358 | +780 | +775 | +774 | +779 | +732 | 2.84×10¹⁵ |
| 600 | 10¹⁸ | −0.295 | +677 | +671 | +671 | +675 | +628 | 9.46×10¹⁵ |
| 600 | 3×10¹⁸ | −0.239 | +582 | +576 | +576 | +580 | +534 | 2.84×10¹⁶ |
| 600 | 10¹⁹ | −0.176 | +479 | +473 | +472 | +477 | +431 | 9.43×10¹⁶ |
| 600 | 3×10¹⁹ | −0.118 | +384 | +379 | +378 | +382 | +337 | 2.80×10¹⁷ |
| 600 | 10²⁰ | −0.053 | +282 | +277 | +276 | +280 | +238 | 9.08×10¹⁷ |
| 600 | 3×10²⁰ | +0.013 | +191 | +187 | +186 | +190 | +157 | 2.52×10¹⁸ |
| 600 | 10²¹ | +0.104 | +91 | +95 | +94 | +92 | +97 | 6.62×10¹⁸ |
| 900 | 10¹⁷ | −0.674 | +905 | +919 | +918 | +909 | +890 | 7.22×10¹⁴ |
| 900 | 3×10¹⁷ | −0.589 | +811 | +824 | +823 | +815 | +795 | 2.17×10¹⁵ |
| 900 | 10¹⁸ | −0.495 | +707 | +720 | +720 | +711 | +692 | 7.22×10¹⁵ |
| 900 | 3×10¹⁸ | −0.410 | +612 | +626 | +625 | +616 | +597 | 2.16×10¹⁶ |
| 900 | 10¹⁹ | −0.316 | +508 | +522 | +521 | +513 | +494 | 7.20×10¹⁶ |
| 900 | 3×10¹⁹ | −0.230 | +414 | +428 | +427 | +418 | +400 | 2.15×10¹⁷ |
| 900 | 10²⁰ | −0.134 | +310 | +325 | +324 | +315 | +299 | 7.02×10¹⁷ |
| 900 | 3×10²⁰ | −0.041 | +215 | +233 | +233 | +221 | +211 | 1.99×10¹⁸ |
| 900 | 10²¹ | +0.081 | +108 | +142 | +141 | +119 | +129 | 5.53×10¹⁸ |

With four different tenths of the k-points left out of the fit, the mean S at 300 K and 10¹⁹ holes per cm³ is +393.5, +393.5, +393.6 and +393.4.

With electrons, BoltzTraP2's sums give the following, with S in μV/K:

| T (K) | Net doping per cm³ | Fermi level into the band (eV) | S xx | S yy | S zz | Mean S | Mean S in the second model | σ/τ (S/(m s)) |
| --- | --- | --- | --- | --- | --- | --- | --- | --- |
| 300 | 10¹⁷ | −0.171 | −783 | −787 | −790 | −787 | −718 | 2.76×10¹⁵ |
| 300 | 3×10¹⁷ | −0.143 | −689 | −692 | −695 | −692 | −624 | 8.29×10¹⁵ |
| 300 | 10¹⁸ | −0.111 | −585 | −589 | −592 | −589 | −520 | 2.76×10¹⁶ |
| 300 | 3×10¹⁸ | −0.083 | −491 | −494 | −497 | −494 | −426 | 8.28×10¹⁶ |
| 300 | 10¹⁹ | −0.051 | −388 | −391 | −395 | −391 | −323 | 2.75×10¹⁷ |
| 300 | 3×10¹⁹ | −0.020 | −296 | −299 | −302 | −299 | −232 | 8.19×10¹⁷ |
| 300 | 10²⁰ | +0.018 | −201 | −203 | −206 | −203 | −137 | 2.65×10¹⁸ |
| 300 | 3×10²⁰ | +0.062 | −127 | −125 | −129 | −127 | −59 | 7.22×10¹⁸ |
| 300 | 10²¹ | +0.128 | −62 | −53 | −54 | −56 | +1 | 1.71×10¹⁹ |
| 600 | 10¹⁷ | −0.411 | −872 | −882 | −884 | −880 | −815 | 1.91×10¹⁵ |
| 600 | 3×10¹⁷ | −0.355 | −778 | −787 | −790 | −786 | −720 | 5.72×10¹⁵ |
| 600 | 10¹⁸ | −0.292 | −674 | −684 | −686 | −682 | −617 | 1.91×10¹⁶ |
| 600 | 3×10¹⁸ | −0.235 | −579 | −589 | −591 | −587 | −522 | 5.72×10¹⁶ |
| 600 | 10¹⁹ | −0.173 | −476 | −486 | −488 | −484 | −419 | 1.90×10¹⁷ |
| 600 | 3×10¹⁹ | −0.115 | −382 | −392 | −394 | −390 | −325 | 5.65×10¹⁷ |
| 600 | 10²⁰ | −0.050 | −280 | −290 | −293 | −288 | −225 | 1.83×10¹⁸ |
| 600 | 3×10²⁰ | +0.016 | −190 | −203 | −204 | −200 | −139 | 5.08×10¹⁸ |
| 600 | 10²¹ | +0.102 | −95 | −119 | −120 | −113 | −70 | 1.34×10¹⁹ |
| 900 | 10¹⁷ | −0.676 | −910 | −939 | −939 | −931 | −885 | 1.43×10¹⁵ |
| 900 | 3×10¹⁷ | −0.591 | −815 | −844 | −844 | −837 | −791 | 4.30×10¹⁵ |
| 900 | 10¹⁸ | −0.498 | −711 | −740 | −741 | −733 | −687 | 1.43×10¹⁶ |
| 900 | 3×10¹⁸ | −0.412 | −617 | −646 | −646 | −638 | −592 | 4.29×10¹⁶ |
| 900 | 10¹⁹ | −0.319 | −513 | −542 | −542 | −535 | −489 | 1.43×10¹⁷ |
| 900 | 3×10¹⁹ | −0.233 | −418 | −448 | −448 | −440 | −395 | 4.26×10¹⁷ |
| 900 | 10²⁰ | −0.137 | −315 | −345 | −346 | −338 | −294 | 1.40×10¹⁸ |
| 900 | 3×10²⁰ | −0.045 | −221 | −255 | −255 | −246 | −207 | 3.99×10¹⁸ |
| 900 | 10²¹ | +0.070 | −118 | −163 | −162 | −152 | −132 | 1.14×10¹⁹ |

With four different tenths of the k-points left out of the fit, the mean S at 300 K and 10¹⁹ electrons per cm³ is −390.3, −391.0, −390.8 and −390.0.

### Ordering F1-7

#### From the bands alone

The Seebeck coefficient S is the mean entropy that a carrier takes with it, over its charge. It depends on how the time between collisions changes with energy, and not on its size, so with few carriers, all of one kind, the bands nearly settle it. Rigid bands are filled to each doping. Two simple models show how much it hangs on the scattering: one time for all carriers, and a rate in proportion to the density of states, as sound waves give. σ/τ is the conductivity for each second of that one time. A mean S is tr(σS)/tr σ, in which each direction counts by its conductivity, so off-diagonal terms can put it outside the three entries shown. The second model's rate can turn the sign of S, which is that model's doing and no prediction. Where heat excites about as many carriers as the doping gives, electrons and holes cancel in S, which then hangs on the gap and on the ratio of their times.

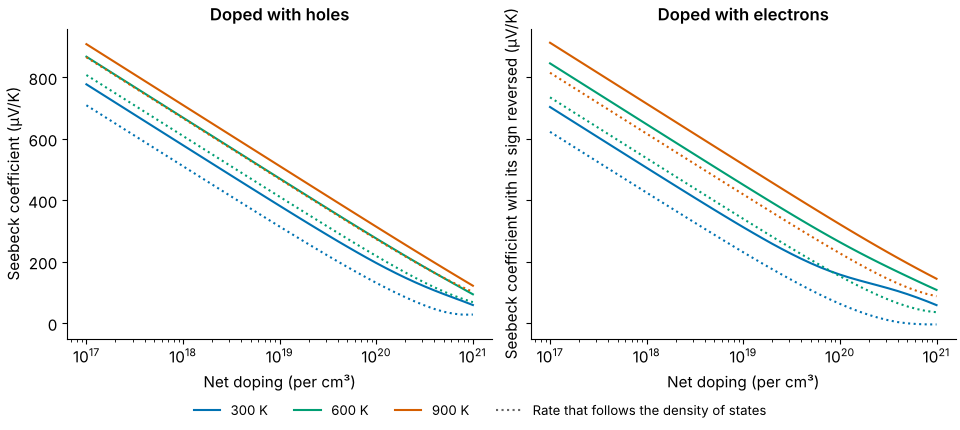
The Seebeck coefficient of ordering F1-7 of Sn4B6Pb5O18 (F1) from its bands alone, for grains side by side. Solid lines give every carrier the same time between collisions, and dotted ones a rate of scattering in proportion to the density of states.

With holes, BoltzTraP2's sums give the following, with S in μV/K:

| T (K) | Net doping per cm³ | Fermi level into the band (eV) | S xx | S yy | S zz | Mean S | Mean S in the second model | σ/τ (S/(m s)) |
| --- | --- | --- | --- | --- | --- | --- | --- | --- |
| 300 | 10¹⁷ | −0.170 | +777 | +774 | +779 | +778 | +710 | 1.54×10¹⁵ |
| 300 | 3×10¹⁷ | −0.142 | +682 | +680 | +685 | +683 | +615 | 4.61×10¹⁵ |
| 300 | 10¹⁸ | −0.110 | +578 | +576 | +581 | +579 | +511 | 1.54×10¹⁶ |
| 300 | 3×10¹⁸ | −0.082 | +484 | +482 | +487 | +485 | +417 | 4.60×10¹⁶ |
| 300 | 10¹⁹ | −0.050 | +381 | +379 | +384 | +382 | +315 | 1.53×10¹⁷ |
| 300 | 3×10¹⁹ | −0.019 | +290 | +287 | +292 | +291 | +224 | 4.52×10¹⁷ |
| 300 | 10²⁰ | +0.019 | +195 | +192 | +197 | +196 | +132 | 1.44×10¹⁸ |
| 300 | 3×10²⁰ | +0.065 | +123 | +117 | +120 | +123 | +61 | 3.88×10¹⁸ |
| 300 | 10²¹ | +0.137 | +62 | +64 | +42 | +59 | +28 | 9.72×10¹⁸ |
| 600 | 10¹⁷ | −0.405 | +867 | +869 | +863 | +868 | +808 | 1.13×10¹⁵ |
| 600 | 3×10¹⁷ | −0.348 | +772 | +774 | +769 | +773 | +713 | 3.39×10¹⁵ |
| 600 | 10¹⁸ | −0.286 | +668 | +671 | +665 | +669 | +610 | 1.13×10¹⁶ |
| 600 | 3×10¹⁸ | −0.229 | +574 | +576 | +570 | +575 | +515 | 3.39×10¹⁶ |
| 600 | 10¹⁹ | −0.166 | +470 | +473 | +467 | +471 | +412 | 1.13×10¹⁷ |
| 600 | 3×10¹⁹ | −0.108 | +376 | +379 | +373 | +377 | +318 | 3.35×10¹⁷ |
| 600 | 10²⁰ | −0.042 | +275 | +278 | +271 | +276 | +219 | 1.09×10¹⁸ |
| 600 | 3×10²⁰ | +0.025 | +186 | +191 | +181 | +187 | +136 | 3.03×10¹⁸ |
| 600 | 10²¹ | +0.121 | +91 | +106 | +93 | +94 | +69 | 8.13×10¹⁸ |
| 900 | 10¹⁷ | −0.662 | +902 | +918 | +918 | +908 | +866 | 8.87×10¹⁴ |
| 900 | 3×10¹⁷ | −0.577 | +807 | +823 | +823 | +814 | +771 | 2.66×10¹⁵ |
| 900 | 10¹⁸ | −0.483 | +704 | +720 | +719 | +710 | +667 | 8.87×10¹⁵ |
| 900 | 3×10¹⁸ | −0.398 | +609 | +625 | +625 | +615 | +573 | 2.66×10¹⁶ |
| 900 | 10¹⁹ | −0.304 | +505 | +521 | +521 | +512 | +469 | 8.85×10¹⁶ |
| 900 | 3×10¹⁹ | −0.218 | +411 | +427 | +427 | +417 | +375 | 2.64×10¹⁷ |
| 900 | 10²⁰ | −0.122 | +307 | +325 | +325 | +314 | +274 | 8.63×10¹⁷ |
| 900 | 3×10²⁰ | −0.028 | +214 | +233 | +234 | +221 | +186 | 2.46×10¹⁸ |
| 900 | 10²¹ | +0.096 | +109 | +139 | +148 | +122 | +102 | 6.91×10¹⁸ |

With four different tenths of the k-points left out of the fit, the mean S at 300 K and 10¹⁹ holes per cm³ is +382.5, +382.2, +382.4 and +382.1.

With electrons, BoltzTraP2's sums give the following, with S in μV/K:

| T (K) | Net doping per cm³ | Fermi level into the band (eV) | S xx | S yy | S zz | Mean S | Mean S in the second model | σ/τ (S/(m s)) |
| --- | --- | --- | --- | --- | --- | --- | --- | --- |
| 300 | 10¹⁷ | −0.144 | −699 | −699 | −715 | −704 | −623 | 2.83×10¹⁵ |
| 300 | 3×10¹⁷ | −0.115 | −604 | −604 | −620 | −609 | −529 | 8.49×10¹⁵ |
| 300 | 10¹⁸ | −0.084 | −501 | −501 | −517 | −506 | −425 | 2.83×10¹⁶ |
| 300 | 3×10¹⁸ | −0.055 | −407 | −407 | −424 | −412 | −332 | 8.47×10¹⁶ |
| 300 | 10¹⁹ | −0.021 | −307 | −307 | −324 | −313 | −231 | 2.80×10¹⁷ |
| 300 | 3×10¹⁹ | +0.013 | −224 | −223 | −242 | −229 | −145 | 8.21×10¹⁷ |
| 300 | 10²⁰ | +0.060 | −152 | −149 | −174 | −158 | −63 | 2.57×10¹⁸ |
| 300 | 3×10²⁰ | +0.115 | −112 | −103 | −130 | −116 | −12 | 6.86×10¹⁸ |
| 300 | 10²¹ | +0.185 | −61 | −50 | −63 | −59 | +4 | 1.69×10¹⁹ |
| 600 | 10¹⁷ | −0.366 | −836 | −836 | −862 | −846 | −735 | 2.05×10¹⁵ |
| 600 | 3×10¹⁷ | −0.309 | −741 | −741 | −768 | −751 | −641 | 6.15×10¹⁵ |
| 600 | 10¹⁸ | −0.247 | −638 | −638 | −664 | −648 | −537 | 2.05×10¹⁶ |
| 600 | 3×10¹⁸ | −0.190 | −543 | −543 | −570 | −553 | −443 | 6.13×10¹⁶ |
| 600 | 10¹⁹ | −0.127 | −441 | −441 | −467 | −451 | −340 | 2.03×10¹⁷ |
| 600 | 3×10¹⁹ | −0.068 | −349 | −349 | −375 | −359 | −248 | 6.02×10¹⁷ |
| 600 | 10²⁰ | 0.000 | −254 | −255 | −279 | −264 | −153 | 1.92×10¹⁸ |
| 600 | 3×10²⁰ | +0.069 | −176 | −179 | −198 | −186 | −80 | 5.23×10¹⁸ |
| 600 | 10²¹ | +0.161 | −94 | −109 | −116 | −109 | −36 | 1.37×10¹⁹ |
| 900 | 10¹⁷ | −0.624 | −893 | −912 | −926 | −913 | −815 | 1.53×10¹⁵ |
| 900 | 3×10¹⁷ | −0.538 | −799 | −818 | −831 | −818 | −721 | 4.59×10¹⁵ |
| 900 | 10¹⁸ | −0.445 | −695 | −714 | −728 | −715 | −617 | 1.53×10¹⁶ |
| 900 | 3×10¹⁸ | −0.360 | −601 | −619 | −633 | −620 | −523 | 4.58×10¹⁶ |
| 900 | 10¹⁹ | −0.266 | −497 | −516 | −530 | −517 | −419 | 1.52×10¹⁷ |
| 900 | 3×10¹⁹ | −0.180 | −403 | −422 | −436 | −423 | −326 | 4.54×10¹⁷ |
| 900 | 10²⁰ | −0.083 | −302 | −322 | −334 | −322 | −228 | 1.48×10¹⁸ |
| 900 | 3×10²⁰ | +0.010 | −212 | −237 | −245 | −234 | −147 | 4.16×10¹⁸ |
| 900 | 10²¹ | +0.129 | −116 | −154 | −154 | −145 | −88 | 1.17×10¹⁹ |

With four different tenths of the k-points left out of the fit, the mean S at 300 K and 10¹⁹ electrons per cm³ is −313.2, −315.3, −314.3 and −312.9.

#### Limits

The error bar on a Seebeck coefficient from the bands alone is its largest change when a tenth of the k-points is left out of the fit. That covers the sampling alone, and not the functional or the model. Along (0.71, 0.71, 0.00) and [0 −1 2] the holes' mass is over 3, so their motion that way would be by hopping, and band transport's values along it aren't to be believed. Spin–orbit coupling is left out of F1-1, F1-3 and F1-7, though heavy elements make up much of a band edge in the run that relaxed the cell, so that side's mass is uncertain. No power factor of F1-1 is given. It would need the static permittivity and the elastic constants of this cell from DFT. The bands are taken as rigid, and as they are at 0 K. Whether the crystal can be doped so far, or survives these temperatures, isn't decided here.
